# Simulated properties of YbTi6CoSbAuF36, polymorph S22

The nominal charges in YbTi6CoSbAuF36 are Yb +3, Ti +4, Co +3, Sb +3, Au +3 and F -1. A structure search gave the polymorphs and their orderings their names. “The learned potential” is the interatomic potential of that search. Our DFT code, like VASP, is a plane-wave DFT code. r²SCAN+EpsX is a hybrid whose share of exact exchange is set by the crystal's calculated ε∞. These logs supplement a report on the compound, whose other calculations supply the inputs that aren't derived here.

S22, an ordered state, as partly relaxed in r²SCAN+rVV10 with no U, in fractional coordinates:
P1; a 5.343, b 11.240, c 11.747, α 62.3, β 82.8, γ 83.2
Yb 0.369 0.343 0.178
Ti 0.859 0.112 0.428
Ti 0.534 0.858 0.719
Ti 0.826 0.630 0.092
Ti 0.094 0.282 0.535
Ti 0.984 0.664 0.374
Ti 0.896 0.452 0.891
Co 0.958 0.985 0.858
Sb 0.382 0.082 0.033
Au 0.424 0.600 0.625
F 0.873 0.606 0.941
F 0.804 0.284 0.444
F 0.966 0.455 0.509
F 0.929 0.180 0.694
F 0.853 0.803 0.695
F 0.085 0.366 0.034
F 0.245 0.014 0.931
F 0.504 0.164 0.126
F 0.433 0.910 0.169
F 0.053 0.105 0.098
F 0.722 0.046 0.969
F 0.390 0.249 0.887
F 0.267 0.350 0.369
F 0.645 0.669 0.454
F 0.744 0.558 0.734
F 0.425 0.851 0.584
F 0.587 0.172 0.329
F 0.152 0.531 0.131
F 0.284 0.617 0.323
F 0.903 0.312 0.864
F 0.945 0.957 0.431
F 0.218 0.945 0.752
F 0.525 0.712 0.064
F 0.671 0.930 0.821
F 0.138 0.112 0.519
F 0.983 0.789 0.014
F 0.366 0.279 0.606
F 0.823 0.614 0.264
F 0.582 0.421 0.984
F 0.065 0.207 0.278
F 0.200 0.524 0.796
F 0.683 0.457 0.176
F 0.641 0.048 0.578
F 0.953 0.833 0.267
F 0.102 0.672 0.514
F 0.429 0.703 0.840
Yb has 8 F at 2.15–2.38 Å; Ti has 6 F at 1.73–2.15 Å; Co has 6 F at 1.89–2.15 Å; Sb has 6 F at 1.86–1.95 Å; Au has 4 F at 2.05–2.14 Å.
By those neighbours, no two Yb share an anion; the Ti polyhedra share corners and edges with one another and form isolated groups; no two Co share an anion; no two Sb share an anion; no two Au share an anion. All the bonds between cations and anions together form a three-dimensional network.

A calculation below may use another cell or other axes, or relax the structure again.

## Magnetism of YbTi6CoSbAuF36, polymorph S22

These runs look for the magnetic ground state. They fix a Hubbard U, try several fillings of the open shells, and go on to compare spin orders where there are any to compare.

Starting structure, polymorph S22, from a relaxation in r²SCAN+rVV10 that didn't meet its tolerances
atoms  volume (Å³ an atom)
46     13.444

Our DFT code, linear response in r²SCAN+U, polymorph S22, in a first state, with U in = Au 4.0 eV, Co 4.0 eV, Yb 4.0 eV, cell repeated 2×1×1
Crystal: 92 atoms, lattice volume = 1236.853 Å³
Co (atom 42 and its equivalents): n₀ = 7.1449, χ₀ = -0.0381 eV⁻¹, χ = -0.0325 eV⁻¹, U = 4.559 eV
Yb (atom 44 and its equivalents): n₀ = 12.9764, χ₀ = -0.0086 eV⁻¹, χ = -0.0084 eV⁻¹, U = 3.083 eV
Au (atom 45 and its equivalents): n₀ = 9.1776, χ₀ = -0.0650 eV⁻¹, χ = -0.0600 eV⁻¹, U = 1.284 eV

Mean energy of the shell's filled levels (eV), polymorph S22, and the U at which r²SCAN+U meets HSE06: U in + (HSE06 − at U in) / (at U in + 1 − at U in)
element  measured from                      HSE06   at U in  at U in + 1  U (eV)
Yb       the mean of the filled F p levels  -0.524  -0.874   -1.415       3.35

Our DFT code, linear response in r²SCAN+U, polymorph S22, in the lowest state of the search below, with U in = Au 1.28 eV, Co 4.56 eV, Yb 3.35 eV, cell repeated 2×1×1
Crystal: 92 atoms, lattice volume = 1236.853 Å³
Co (atom 42 and its equivalents): n₀ = 7.1386, χ₀ = -0.0347 eV⁻¹, χ = -0.0301 eV⁻¹, U = 4.446 eV
Yb (atom 44 and its equivalents): n₀ = 12.9776, χ₀ = -0.0098 eV⁻¹, χ = -0.0096 eV⁻¹, U = 1.917 eV
Au (atom 45 and its equivalents): n₀ = 9.1812, χ₀ = -0.0800 eV⁻¹, χ = -0.0713 eV⁻¹, U = 1.531 eV

Mean energy of the shell's filled levels (eV), polymorph S22, and the U at which r²SCAN+U meets HSE06: U in + (HSE06 − at U in) / (at U in + 1 − at U in)
element  measured from                      HSE06   at U in  at U in + 1  U (eV)
Yb       the mean of the filled F p levels  -0.526  -0.517   -1.064       3.37

U by element, polymorph S22. The U used comes from the state before the last search, as the mean over that element's sites, and the last column is how far it moves when recalculated in that search's lowest state
element  U used (eV)  from              change (eV)
Au       1.28         linear response   0.25
Co       4.56         linear response   -0.11
Yb       3.35         matched to HSE06  0.02

Occupation-matrix control in r²SCAN+U, polymorph S22, Co with 7 electrons: 12 of 12 starts converged (the shell has 10 high-spin fillings), and the lowest 10 are listed. Heights are counted from the state that the search began with, which lies below them all
start                            above lowest (eV an ion)  gap (eV)  moments (μB)
↑ z2 xz yz x2-y2 xy, ↓ yz x2-y2  0.0026                    1.55      Co +2.58 Yb +0.99 Au +0.60
↑ z2 xz yz x2-y2 xy, ↓ x2-y2 xy  0.0105                    1.43      Co +2.58 Yb +0.99 Au +0.60
↑ z2 xz yz x2-y2 xy, ↓ z2 xy     0.0189                    1.50      Co +2.58 Yb +0.99 Au +0.60
↑ z2 xz yz x2-y2 xy, ↓ xz yz     0.0790                    1.52      Co +2.58 Yb +0.99 Au +0.60
↑ z2 xz yz x2-y2 xy, ↓ z2 x2-y2  0.0792                    1.52      Co +2.58 Yb +0.99 Au +0.60
↑ z2 xz yz x2-y2 xy, ↓ xz xy     0.2227                    1.29      Co +2.58 Yb +0.99 Au +0.60
↑ z2 xz yz x2-y2 xy, ↓ yz xy     0.2507                    1.29      Co +2.59 Yb +0.99 Au +0.60
↑ z2 xz yz x2-y2 xy, ↓ z2 yz     0.2507                    1.28      Co +2.59 Yb +0.99 Au +0.60
↑ z2 xz yz x2-y2 xy, ↓ xz x2-y2  0.7654                    0.46      Co +2.59 Yb +0.99 Au +0.60
↑ z2 xz yz x2-y2 xy, ↓ z2 xz     0.7656                    0.46      Co +2.59 Yb +0.99 Au +0.60

Occupation-matrix control in r²SCAN+U, polymorph S22, Yb with 13 electrons: 11 of 11 starts converged (its two orbital bases give 11 distinct high-spin fillings), and the lowest 10 are listed. Heights are counted from the state that the search began with, which lies below them all.

start                                                                                     above lowest (eV an ion)  gap (eV)  moments (μB)
↑ x3 y3 z3 x(y2-z2) y(z2-x2) z(x2-y2) xyz, ↓ x3 y3 z3 x(y2-z2) y(z2-x2) z(x2-y2)          0.0003                    1.53      Co +2.58 Yb +0.99 Au +0.60
↑ x3 y3 z3 x(y2-z2) y(z2-x2) z(x2-y2) xyz, ↓ x3 y3 z3 x(y2-z2) z(x2-y2) xyz               0.0260                    1.51      Co +2.58 Yb +0.99 Au +0.60
↑ z3 xz2 yz2 z(x2-y2) xyz x(x2-3y2) y(3x2-y2), ↓ z3 xz2 z(x2-y2) xyz x(x2-3y2) y(3x2-y2)  0.0260                    1.50      Co +2.58 Yb +0.99 Au +0.60
↑ x3 y3 z3 x(y2-z2) y(z2-x2) z(x2-y2) xyz, ↓ x3 y3 z3 x(y2-z2) y(z2-x2) xyz               0.0477                    1.48      Co +2.58 Yb +0.99 Au +0.60
↑ z3 xz2 yz2 z(x2-y2) xyz x(x2-3y2) y(3x2-y2), ↓ z3 yz2 z(x2-y2) xyz x(x2-3y2) y(3x2-y2)  0.0727                    1.46      Co +2.58 Yb +0.99 Au +0.60
↑ x3 y3 z3 x(y2-z2) y(z2-x2) z(x2-y2) xyz, ↓ x3 y3 z3 y(z2-x2) z(x2-y2) xyz               0.0730                    1.46      Co +2.58 Yb +0.99 Au +0.60
↑ x3 y3 z3 x(y2-z2) y(z2-x2) z(x2-y2) xyz, ↓ x3 y3 x(y2-z2) y(z2-x2) z(x2-y2) xyz         0.2052                    1.23      Co +2.58 Yb +0.99 Au +0.60
↑ x3 y3 z3 x(y2-z2) y(z2-x2) z(x2-y2) xyz, ↓ y3 z3 x(y2-z2) y(z2-x2) z(x2-y2) xyz         0.2122                    1.22      Co +2.58 Yb +0.99 Au +0.60
↑ x3 y3 z3 x(y2-z2) y(z2-x2) z(x2-y2) xyz, ↓ x3 z3 x(y2-z2) y(z2-x2) z(x2-y2) xyz         0.2183                    1.21      Co +2.58 Yb +0.99 Au +0.60
↑ z3 xz2 yz2 z(x2-y2) xyz x(x2-3y2) y(3x2-y2), ↓ z3 xz2 yz2 z(x2-y2) xyz x(x2-3y2)        0.3542                    0.87      Co +2.58 Yb +0.99 Au +0.60

Occupation-matrix control in r²SCAN+U, polymorph S22, Au with 9 electrons: 5 of 5 starts converged, and the lowest 5 end within 1 meV an ion of each other. Heights are counted from the state that the search began with, which lies below them all
above lowest (eV an ion)  gap (eV)  moments (μB)
0.0001                    1.53      Co +2.58 Yb +0.99 Au +0.60

U-ramping in r²SCAN+U, polymorph S22
share of U  E (eV)        gap (eV)
0           -82822.07907  0.056
0.1         -82821.9353   0.07
0.2         -82820.96042  0.1
0.4         -82820.72682  0.145
0.6         -82820.52631  0.687
0.8         -82820.33842  1.371
1           -82820.16024  1.781

The routes to the ground state at that U, polymorph S22. Each is named for its start, which the run is free to leave. The fillings tried have the nominal charge's count of electrons, or one within an electron of it. Where none of them beat the state that the search began with, an element's lowest filling is that state's
route                          E (eV)        gap (eV)  moments (μB)
lowest of all                  -82821.07821  1.585     Co +2.58 Yb +0.99 Au -0.60
each element's lowest filling  -82821.06329  1.529     Co +2.58 Yb +0.99 Au +0.60
Our code's search              -82821.07821  1.585     Co +2.58 Yb +0.99 Au -0.60
U-ramping                      -82820.16024  1.781     Co +0.87 Yb -0.99 Au -0.60

Unlike fillings after relaxation of the cell and atoms in r²SCAN+U+D4, polymorph S22. The spin orders are calculated on filling 1
state      atoms  volume (Å³ an atom)  space group  E (eV)        gap (eV)  moments (μB)
filling 1  46     13.908               P1           -82823.39421  1.942     Co +2.64 Yb +0.99 Au +0.61
filling 2  46     13.917               P1           -82823.37485  1.944     Co +2.64 Yb +0.99 Au +0.61
filling 3  46     13.902               P1           -82823.39431  1.942     Co +2.64 Yb -0.99 Au -0.61

The same in HSE06+D4, polymorph S22
state      E (eV)        gap (eV)  moments (μB)
filling 3  -82692.30314  2.224     Co +2.63 Yb -0.99 Au -0.63
filling 1  -82692.30332  2.23      Co +2.63 Yb +0.99 Au +0.63

The primitive cell to which the supercells and wavevectors below refer, and its spins, polymorph S22
a =   5.4490   0.0179   0.0100  (Å; length 5.449)
b =   1.3915  11.2843   0.0157  (Å; length 11.370)
c =   1.5487   5.3897  10.4182  (Å; length 11.832)
element  fractional position   moment (μB)
Co       0.9613 0.9836 0.8593  +2.64
Yb       0.3643 0.3459 0.1765  +0.99
Au       0.4227 0.6052 0.6233  +0.61

Collinear spin orders in r²SCAN+U, polymorph S22, with the occupation matrices held (which in tests changed such energies by up to about a third): the lowest 14 of 32, each against parallel spins in its own supercell (rows of the matrix on the primitive cell)
supercell    spins   above parallel (meV a primitive cell)  gap (eV)
101/010/002  uudddu  -1.187                                 2.08
101/011/002  ududud  -1.186                                 2.08
110/020/001  uuuddd  -1.186                                 2.08
200/010/001  uddduu  -1.183                                 2.08
110/020/001  uddduu  -1.179                                 2.08
101/010/002  ududud  -1.177                                 2.08
101/011/002  uudddu  -1.176                                 2.08
101/011/002  uudduu  -1.172                                 2.08
101/011/002  uuudud  -1.170                                 2.08
101/011/002  uddduu  -1.165                                 2.08
110/020/001  uudddu  -1.162                                 2.09
101/010/002  uuuddd  -1.161                                 2.08
101/010/002  uddduu  -1.153                                 2.08
101/011/002  uuuddd  -1.151                                 2.08

The order that is called the lowest from here on, polymorph S22
uudddu in 101/010/002

Orders of polymorph S22 that are left out of that ranking and of the fit
supercell    spins   above parallel (meV a primitive cell)  why
110/020/001  ududuu  284.170                                It lies far off the others' fit, as when an f shell's orbitals turn.

Heisenberg fit, E = −Σ J s·s′ over pairs of unit spins within 8.72 Å, polymorph S22: 32 orders, rms energy 0.825 meV, rms miss of an order that is left out 0.005 meV
pair   distance (Å)  pairs a cell  J (meV)  error (meV)
Au–Au  5.45–5.45     1             -0.543   0.001
Au–Co  6.27–6.27     1             -0.001   0.001
Au–Co  6.69–6.69     1             0.001    0.001
Au–Co  6.94–6.94     1             -0.000   0.001
Au–Co  7.18–7.18     1             -0.001   0.001
Au–Co  8.27–8.27     1             0.000    0.001
Au–Co  8.57–8.57     1             -0.000   0.001
Au–Yb  5.76–5.76     1             -0.007   0.001
Au–Yb  7.21–7.21     1             -0.000   0.001
Au–Yb  7.55–7.55     1             -0.000   0.001
Au–Yb  7.80–7.80     1             -0.019   0.001
Au–Yb  8.06–8.16     2             -0.000   0.001
Co–Co  5.45–5.45     1             -0.027   0.001
Co–Yb  6.64–6.64     1             0.001    0.001
Co–Yb  7.04–7.04     1             -0.005   0.001
Co–Yb  7.30–7.41     3             0.001    0.000
Co–Yb  8.08–8.08     1             -0.001   0.001
Yb–Yb  5.45–5.45     1             0.001    0.001

Our DFT code, HSE06, polymorph S22, the lowest order, run in supercell 101/010/002
Crystal: 92 atoms, lattice volume = 1279.540 Å³
Magnetization: 0.0000 μB (399.0000 up, 399.0000 down)
Absolute magnetization: 10.3259 μB (∫|ρ↑−ρ↓|, with the PAW one-centre terms)
E sigma→0 (E₀):  -165376.474773 eV

Our DFT code, HSE06, polymorph S22, a rival (ududud in 101/010/002), run in supercell 101/010/002
Crystal: 92 atoms, lattice volume = 1279.540 Å³
Magnetization: 0.0000 μB (399.0000 up, 399.0000 down)
Absolute magnetization: 10.3257 μB (∫|ρ↑−ρ↓|, with the PAW one-centre terms)
E sigma→0 (E₀):  -165376.474798 eV

That rival above the lowest order, polymorph S22. It is the closest among the orders that fit one supercell with the lowest, kept their moments before the hybrid and differ from it in the fitted pairs' alignments. The hybrid's difference is rounded to a hundredth of a meV
functional  meV a primitive cell
r²SCAN+U    0.010
HSE06       -0.010
other orders that lie below that rival in r²SCAN+U and weren't run in HSE06: 4, the nearest within 0.001 meV of the lowest

The lowest order after its own relaxation in r²SCAN+U+D4, polymorph S22. A supercell has its own k-mesh, so this energy doesn't compare with the primitive cell's
state         atoms  volume (Å³ an atom)  space group  E (eV)         gap (eV)  moments (μB)
lowest order  92     13.908               P1           -165646.79065  2.084     Co +2.64,-2.64 Yb +0.99,-0.99 Au -0.61,+0.61



Our DFT code, the run with spin–orbit coupling, polymorph S22. Fully relativistic potentials give this energy a zero of its own.
r²SCAN+U gives a shell that isn't half full too little orbital moment, in an f shell by several times, so its orbital and total moments here are unreliable
Magnetization: |M| = 0.0000 μB,  M = (-0.0000, +0.0000, -0.0000) μB
E sigma→0 (E₀):  -165508.407064 eV
--- Hubbard shell moments (per corrected site; Tr N in electrons; μ in μ_B) ---
  shell 0 (Co): Tr N=7.1224  μ_S=(+2.8419, +0.0000, -0.0001)  μ_L=(+0.1024, -0.0025, -0.0004)  μ=(+2.9443, -0.0025, -0.0006)
  shell 1 (Yb): Tr N=12.9778  μ_S=(-0.8942, +0.0007, +0.0008)  μ_L=(-0.6063, +0.0069, -0.0003)  μ=(-1.5005, +0.0076, +0.0005)
  shell 2 (Au): Tr N=9.1631  μ_S=(-0.6478, -0.0016, -0.0008)  μ_L=(-0.1670, -0.0154, -0.0051)  μ=(-0.8149, -0.0171, -0.0059)
  shell 3 (Co): Tr N=7.1224  μ_S=(-2.8419, -0.0000, +0.0001)  μ_L=(-0.1024, +0.0025, +0.0004)  μ=(-2.9443, +0.0025, +0.0006)
  shell 4 (Yb): Tr N=12.9778  μ_S=(+0.8942, -0.0007, -0.0008)  μ_L=(+0.6063, -0.0069, +0.0003)  μ=(+1.5005, -0.0076, -0.0005)
  (the other shells' lines are left out)

Our DFT code, high-frequency dielectric tensor by linear response in HSE06, polymorph S22, and the hybrid's share of exact exchange
  2.370    0.019   -0.004
  0.019    2.248    0.017
 -0.004    0.017    2.362
3 / trace = 3 / 6.980 = 0.43

On the structure relaxed in r2SCAN+EpsX+D4, polymorph S22 (92 atoms, P1, 13.672 Å³ an atom). The gaps are between the points of a coarse k-mesh, and so are upper limits
method and order                E (eV)         gap (eV)  net moment (μB)  moments (μB)
r2SCAN+EpsX+D4, lowest order    -165544.02353  6.384     0.0              Co +2.68,-2.68 Yb +1.00,-1.00 Au -0.69,+0.69
r2SCAN+EpsX+D4, parallel spins  -165544.02312  6.225     10.0             Co +2.68,+2.68 Yb +1.00,+1.00 Au +0.69,+0.69
HSE06+D4, lowest order          -165384.25868  2.375     0.0              Co +2.63,-2.63 Yb +0.99,-0.99 Au -0.63,+0.63

The lowest order's own cell after that relaxation, and its moments over 0.3 μB, polymorph S22
a =  10.8723   0.0252   0.0277  (Å; length 10.872)
b =  -1.3774 -11.1936  -0.1023  (Å; length 11.278)
c =   3.8891  -5.4119 -10.3767  (Å; length 12.332)
element  fractional position   moment (μB)
Co       0.9108 0.0143 0.1396  +2.68
Yb       0.2697 0.6545 0.8251  +1.00
Au       0.5249 0.3941 0.3763  -0.69
Co       0.4108 0.0143 0.1396  -2.68
Yb       0.7697 0.6545 0.8251  -1.00
Au       0.0249 0.3941 0.3763  +0.69

### Limits

An order is the lowest only among the collinear ones that were tried, and on the one state of the open shells that they started from. Any temperature is for classical spins with fitted couplings. For an open f shell that isn't half filled, those leave out the shell's large anisotropy, and the temperature is no prediction.

## Charges and bonding of YbTi6CoSbAuF36 in polymorph S22

It is one ordered structure, in space group P1.

Bader's analysis divides space at the surfaces across which the electron density has no gradient, so that each nucleus has a basin. The basins were found in the density of all electrons, rebuilt from the projector-augmented waves, with the weights of Yu and Trinkle in critic2. The smooth valence density was then added up in them, since a grid can't resolve the cusps at the nuclei.

The cell has 46 atoms, and these vectors in Å, which fix the axes x, y and z and all fractional coordinates: a₁ = (5.3431, 0.0000, 0.0000); a₂ = (1.3277, 11.1618, 0.0000); a₃ = (1.4821, 5.3161, 10.3696). The density is that of r²SCAN+rVV10 in VASP at 600 eV, on a 3×2×2 mesh of k-points, and is tabulated on a grid of 90×192×200 points. A Hubbard U − J of 3.7 eV on the d shell of Co and 5 eV on the f shell of Yb is added, as calculated in VASP for this composition (for Co chosen within the range tried to match half of HSE06's gap; for Yb chosen within the range tried to match HSE06's moment), and the structure is kept as it was relaxed, without a U and with the relaxation's own spins. The spins are in the lowest collinear order that was found for a cell of 46 atoms, with opposed sublattices.

```
       N       E                     dE             d eps       ncg     rms          rms(c)
DAV:   1    -0.462873484976E+03   -0.46287E+03   -0.50534E-04 13720   0.173E-01    0.781E-02
DAV:   2    -0.462873490032E+03   -0.50556E-05   -0.48612E-05  9340   0.393E-02    0.836E-02
DAV:   3    -0.462873490913E+03   -0.88160E-06   -0.78475E-06  6590   0.296E-02    0.878E-02
DAV:   4    -0.462873490152E+03    0.76133E-06   -0.39421E-06  5840   0.545E-02    0.232E-02
DAV:   5    -0.462873489975E+03    0.17672E-06   -0.30554E-06  5630   0.216E-02
   1 F= -.46287349E+03 E0= -.46287349E+03  d E =-.764654E-15  mag=     3.0000
```

This is critic2's table, with the atoms in order of atomic number. Volumes are in bohr³, each of 0.14818 Å³. The last column has the valence electrons in each basin, and the columns cp, ncp and mult, which label the sites, aren't used. Nor are Pop and Lap, the sums of the whole density and its Laplacian, which the cusps spoil.

```
* Integrated atomic properties
# Integrable properties 1 to 4
# Id   cp   ncp   Name  Z   mult     Volume            Pop             Lap          electrons
  1    1    1      F    9   --   8.49772486E+01  9.65388901E+00  1.80298029E+00  7.69003422E+00
  2    2    2      F    9   --   9.23188475E+01  9.67352775E+00  2.03006392E-01  7.70878965E+00
  3    3    3      F    9   --   1.05697553E+02  9.74820155E+00  3.99986998E-01  7.69637763E+00
  4    4    4      F    9   --   1.05795320E+02  9.62863111E+00 -1.40158106E+00  7.66763317E+00
  5    5    5      F    9   --   1.00808761E+02  9.66454668E+00 -2.75674509E-01  7.61823020E+00
  6    6    6      F    9   --   8.45078762E+01  9.67343537E+00  4.11130966E-01  7.69390450E+00
  7    7    7      F    9   --   9.48184700E+01  9.79774561E+00 -1.39345827E-01  7.72551376E+00
  8    8    8      F    9   --   1.01512475E+02  9.70460279E+00 -1.71029822E+00  7.73022490E+00
  9    9    9      F    9   --   1.24896681E+02  9.68373913E+00  4.82332710E-01  7.66567500E+00
  10   10   10     F    9   --   1.02733852E+02  9.69750662E+00 -2.60540794E-02  7.67742504E+00
  11   11   11     F    9   --   9.15454005E+01  9.79509993E+00 -5.59513826E-01  7.71937434E+00
  12   12   12     F    9   --   1.07070474E+02  9.68926823E+00 -4.39449505E-01  7.67986149E+00
  13   13   13     F    9   --   8.96358480E+01  9.76743861E+00 -4.58717041E-01  7.70350825E+00
  14   14   14     F    9   --   1.01947650E+02  9.65128600E+00  5.18804954E+00  7.63168420E+00
  15   15   15     F    9   --   8.96200467E+01  9.72764059E+00 -4.05049402E-01  7.63897295E+00
  16   16   16     F    9   --   1.14429987E+02  9.63194626E+00 -1.41182747E+01  7.63986783E+00
  17   17   17     F    9   --   9.97971668E+01  9.71833626E+00 -8.79373703E-03  7.68437090E+00
  18   18   18     F    9   --   8.99120294E+01  9.74203165E+00  1.21309912E-01  7.72380285E+00
  19   19   19     F    9   --   1.07155634E+02  9.53660016E+00 -5.56326384E+00  7.57568933E+00
  20   20   20     F    9   --   1.04992556E+02  9.56361613E+00  2.13870711E+00  7.55661560E+00
  21   21   21     F    9   --   1.23810648E+02  9.60552036E+00  1.67294592E+00  7.54896379E+00
  22   22   22     F    9   --   8.93241942E+01  9.68238162E+00 -1.05563982E-01  7.72135238E+00
  23   23   23     F    9   --   1.00924900E+02  9.54011400E+00  1.70272537E-02  7.55860420E+00
  24   24   24     F    9   --   9.07605349E+01  9.71068135E+00  3.33945391E-01  7.73171406E+00
  25   25   25     F    9   --   8.44682440E+01  9.64503122E+00 -2.86795732E+00  7.67950307E+00
  26   26   26     F    9   --   9.96201161E+01  9.62816712E+00 -4.18270543E-02  7.66144480E+00
  27   27   27     F    9   --   1.25883583E+02  9.59151457E+00  9.69931128E+00  7.57560731E+00
  28   28   28     F    9   --   9.40476751E+01  9.79595815E+00 -1.04141868E+00  7.69160054E+00
  29   29   29     F    9   --   8.73250895E+01  9.65672685E+00  3.84428216E-02  7.69099708E+00
  30   30   30     F    9   --   9.08374282E+01  9.69867000E+00 -7.26299972E-02  7.70580707E+00
  31   31   31     F    9   --   8.72551619E+01  9.63700442E+00  3.90503341E+00  7.62226260E+00
  32   32   32     F    9   --   9.22919787E+01  9.70569102E+00  6.61941052E-01  7.72993935E+00
  33   33   33     F    9   --   8.64932481E+01  9.66321434E+00  3.05969940E-01  7.68490039E+00
  34   34   34     F    9   --   1.14773593E+02  9.55466639E+00 -6.11581318E-01  7.54449039E+00
  35   35   35     F    9   --   9.71391520E+01  9.66869926E+00 -1.36450422E+00  7.62479222E+00
  36   36   36     F    9   --   9.88458775E+01  9.62289851E+00 -9.21535408E+00  7.61285680E+00
  37   37   37     Ti   22  --   4.49938963E+01  1.89514641E+01 -1.14374592E+00  9.47695565E+00
  38   38   38     Ti   22  --   4.54373196E+01  1.97121322E+01  1.09452642E+00  9.50018080E+00
  39   39   39     Ti   22  --   4.48855332E+01  1.89367494E+01  8.36302504E-01  9.46439227E+00
  40   40   40     Ti   22  --   4.59156433E+01  1.90867415E+01  2.93933870E+00  9.47959637E+00
  41   41   41     Ti   22  --   4.61109688E+01  1.89231065E+01  6.92967423E-01  9.50121467E+00
  42   42   42     Ti   22  --   4.51868984E+01  1.91435701E+01 -2.09294895E+00  9.47336108E+00
  43   43   43     Co   27  --   5.95674621E+01  2.51673825E+01 -4.85452090E-01  1.53875240E+01
  44   44   44     Sb   51  --   5.63484996E+01  4.59201187E+01 -1.54972403E-01  1.16366250E+01
  45   45   45     Yb   70  --   7.87112554E+01  6.59877521E+01  2.66664946E+00  2.15825144E+01
  46   46   46     Au   79  --   1.47587862E+02  8.08558910E+01  8.91027202E+00  1.76851245E+01
  47    --   --    ??   --  --   6.29156878E-01  1.19203912E-04 -2.18205814E-01  1.19207506E-04
------------------------------------------------------------------------------------------------
  Sum                            4.17334980E+03  6.80841056E+02  1.20443100E-11  3.99000000E+02
```

critic2 took 6.6 s, reading the grids included, with 16 threads (AMD EPYC).

The basins hold 399.000 of the cell's 399 valence electrons, and fill 618.43 of its 618.43 Å³. An atom's charge is the valence count that the calculation gives it, less the electrons N in its basin. Its radius is that of a sphere of the basin's volume.

The moments are sums of VASP's spin density in soft-edged spheres round the atoms, as large as can be without overlapping (radii Co 0.86 Å, Yb 0.97 Å, Au 0.93 Å). They miss the spin between the spheres, so they can lie below VASP's projected moments.

| Site | Atoms | Fractional position | Valence | N | Charge (e) | Volume (Å³) | Radius (Å) | Moment in a sphere (μB) |
| --- | --- | --- | --- | --- | --- | --- | --- | --- |
| Yb | 1 | 0.369 0.343 0.178 | 24 | 21.582 | +2.418 | 11.66 | 1.41 | -0.99 |
| Ti1 | 1 | 0.859 0.112 0.428 | 12 | 9.477 | +2.523 | 6.67 | 1.17 | 0.00 |
| Ti2 | 1 | 0.534 0.858 0.719 | 12 | 9.500 | +2.500 | 6.73 | 1.17 | +0.01 |
| Ti3 | 1 | 0.826 0.630 0.092 | 12 | 9.464 | +2.536 | 6.65 | 1.17 | 0.00 |
| Ti4 | 1 | 0.094 0.282 0.535 | 12 | 9.480 | +2.520 | 6.80 | 1.18 | 0.00 |
| Ti5 | 1 | 0.984 0.664 0.374 | 12 | 9.501 | +2.499 | 6.83 | 1.18 | +0.01 |
| Ti6 | 1 | 0.896 0.452 0.891 | 12 | 9.473 | +2.527 | 6.70 | 1.17 | +0.02 |
| Co | 1 | 0.958 0.985 0.858 | 17 | 15.387 | +1.613 | 8.83 | 1.28 | +2.60 |
| Sb | 1 | 0.382 0.082 0.033 | 15 | 11.637 | +3.363 | 8.35 | 1.26 | 0.00 |
| Au | 1 | 0.424 0.600 0.625 | 19 | 17.685 | +1.315 | 21.87 | 1.73 | +0.59 |
| F1 | 1 | 0.873 0.606 0.941 | 7 | 7.690 | -0.690 | 12.59 | 1.44 | 0.00 |
| F2 | 1 | 0.804 0.284 0.444 | 7 | 7.709 | -0.709 | 13.68 | 1.48 | 0.00 |
| F3 | 1 | 0.966 0.455 0.509 | 7 | 7.696 | -0.696 | 15.66 | 1.55 | 0.00 |
| F4 | 1 | 0.929 0.180 0.694 | 7 | 7.668 | -0.668 | 15.68 | 1.55 | +0.01 |
| F5 | 1 | 0.853 0.803 0.695 | 7 | 7.618 | -0.618 | 14.94 | 1.53 | 0.00 |
| F6 | 1 | 0.085 0.366 0.034 | 7 | 7.694 | -0.694 | 12.52 | 1.44 | 0.00 |
| F7 | 1 | 0.245 0.014 0.931 | 7 | 7.726 | -0.726 | 14.05 | 1.50 | +0.01 |
| F8 | 1 | 0.504 0.164 0.126 | 7 | 7.730 | -0.730 | 15.04 | 1.53 | 0.00 |
| F9 | 1 | 0.433 0.910 0.169 | 7 | 7.666 | -0.666 | 18.51 | 1.64 | 0.00 |
| F10 | 1 | 0.053 0.105 0.098 | 7 | 7.677 | -0.677 | 15.22 | 1.54 | 0.00 |
| F11 | 1 | 0.722 0.046 0.969 | 7 | 7.719 | -0.719 | 13.57 | 1.48 | +0.02 |
| F12 | 1 | 0.390 0.249 0.887 | 7 | 7.680 | -0.680 | 15.87 | 1.56 | 0.00 |
| F13 | 1 | 0.267 0.350 0.369 | 7 | 7.704 | -0.704 | 13.28 | 1.47 | 0.00 |
| F14 | 1 | 0.645 0.669 0.454 | 7 | 7.632 | -0.632 | 15.11 | 1.53 | +0.07 |
| F15 | 1 | 0.744 0.558 0.734 | 7 | 7.639 | -0.639 | 13.28 | 1.47 | +0.07 |
| F16 | 1 | 0.425 0.851 0.584 | 7 | 7.640 | -0.640 | 16.96 | 1.59 | 0.00 |
| F17 | 1 | 0.587 0.172 0.329 | 7 | 7.684 | -0.684 | 14.79 | 1.52 | 0.00 |
| F18 | 1 | 0.152 0.531 0.131 | 7 | 7.724 | -0.724 | 13.32 | 1.47 | 0.00 |
| F19 | 1 | 0.284 0.617 0.323 | 7 | 7.576 | -0.576 | 15.88 | 1.56 | 0.00 |
| F20 | 1 | 0.903 0.312 0.864 | 7 | 7.557 | -0.557 | 15.56 | 1.55 | 0.00 |
| F21 | 1 | 0.945 0.957 0.431 | 7 | 7.549 | -0.549 | 18.35 | 1.64 | 0.00 |
| F22 | 1 | 0.218 0.945 0.752 | 7 | 7.721 | -0.721 | 13.24 | 1.47 | +0.03 |
| F23 | 1 | 0.525 0.712 0.064 | 7 | 7.559 | -0.559 | 14.96 | 1.53 | 0.00 |
| F24 | 1 | 0.671 0.930 0.821 | 7 | 7.732 | -0.732 | 13.45 | 1.48 | +0.03 |
| F25 | 1 | 0.138 0.112 0.519 | 7 | 7.679 | -0.679 | 12.52 | 1.44 | 0.00 |
| F26 | 1 | 0.983 0.789 0.014 | 7 | 7.661 | -0.661 | 14.76 | 1.52 | +0.01 |
| F27 | 1 | 0.366 0.279 0.606 | 7 | 7.576 | -0.576 | 18.65 | 1.65 | 0.00 |
| F28 | 1 | 0.823 0.614 0.264 | 7 | 7.692 | -0.692 | 13.94 | 1.49 | 0.00 |
| F29 | 1 | 0.582 0.421 0.984 | 7 | 7.691 | -0.691 | 12.94 | 1.46 | 0.00 |
| F30 | 1 | 0.065 0.207 0.278 | 7 | 7.706 | -0.706 | 13.46 | 1.48 | 0.00 |
| F31 | 1 | 0.200 0.524 0.796 | 7 | 7.622 | -0.622 | 12.93 | 1.46 | +0.06 |
| F32 | 1 | 0.683 0.457 0.176 | 7 | 7.730 | -0.730 | 13.68 | 1.48 | 0.00 |
| F33 | 1 | 0.641 0.048 0.578 | 7 | 7.685 | -0.685 | 12.82 | 1.45 | 0.00 |
| F34 | 1 | 0.953 0.833 0.267 | 7 | 7.545 | -0.545 | 17.01 | 1.60 | 0.00 |
| F35 | 1 | 0.102 0.672 0.514 | 7 | 7.625 | -0.625 | 14.39 | 1.51 | +0.07 |
| F36 | 1 | 0.429 0.703 0.840 | 7 | 7.613 | -0.613 | 14.65 | 1.52 | 0.00 |

For an error bar the charges were found again in r²SCAN+U with lighter settings: 500 eV, a 2×1×1 mesh, a grid of 80×160×162 points and no rVV10.

```
* Integrated atomic properties
# Integrable properties 1 to 4
# Id   cp   ncp   Name  Z   mult     Volume            Pop             Lap          electrons
  1    1    1      F    9   --   8.48916614E+01  9.68368680E+00  3.34714479E+00  7.68953401E+00
  2    2    2      F    9   --   9.25982126E+01  9.66385096E+00 -2.59258249E+00  7.71097642E+00
  3    3    3      F    9   --   1.05444916E+02  9.65760256E+00  4.50954853E-01  7.69537291E+00
  4    4    4      F    9   --   1.05405891E+02  9.63129581E+00  1.02379100E+00  7.66575586E+00
  5    5    5      F    9   --   1.01109031E+02  9.57914945E+00 -5.61924162E-01  7.61748141E+00
  6    6    6      F    9   --   8.45249596E+01  9.65310401E+00  8.81227830E-01  7.69292617E+00
  7    7    7      F    9   --   9.46092439E+01  9.69963019E+00 -6.91545537E-01  7.72566413E+00
  8    8    8      F    9   --   1.01413276E+02  9.67817582E+00 -3.86763587E+00  7.72998360E+00
  9    9    9      F    9   --   1.22582893E+02  9.60631766E+00 -3.99162300E-01  7.66372628E+00
  10   10   10     F    9   --   1.02843175E+02  9.72986694E+00 -2.57055134E-01  7.67872979E+00
  11   11   11     F    9   --   9.16066638E+01  9.71103367E+00  1.77877228E-01  7.72154410E+00
  12   12   12     F    9   --   1.06892147E+02  9.68959719E+00 -7.63962260E-01  7.67884029E+00
  13   13   13     F    9   --   8.94602396E+01  9.74266359E+00 -1.03344728E+01  7.70299055E+00
  14   14   14     F    9   --   1.01422392E+02  9.57887263E+00 -6.32592715E+00  7.63326436E+00
  15   15   15     F    9   --   8.95932801E+01  9.61509430E+00 -1.41866935E+00  7.63927421E+00
  16   16   16     F    9   --   1.13344518E+02  9.66200364E+00 -6.95956925E+00  7.63770643E+00
  17   17   17     F    9   --   9.94907111E+01  9.68808779E+00 -5.49834927E-01  7.68460126E+00
  18   18   18     F    9   --   8.99941379E+01  9.85897313E+00  1.53804742E-01  7.72541517E+00
  19   19   19     F    9   --   1.07275840E+02  9.56985458E+00  6.79775758E+00  7.57447331E+00
  20   20   20     F    9   --   1.04819318E+02  9.66753617E+00 -2.49606963E+00  7.55413895E+00
  21   21   21     F    9   --   1.24249943E+02  9.55325892E+00 -4.58743489E+00  7.54673451E+00
  22   22   22     F    9   --   8.94683849E+01  9.71027740E+00  2.53242524E-01  7.72190301E+00
  23   23   23     F    9   --   1.01018219E+02  9.60478660E+00  1.37468054E+00  7.55770049E+00
  24   24   24     F    9   --   9.06660500E+01  9.74829307E+00  3.13426675E-01  7.73080295E+00
  25   25   25     F    9   --   8.44421465E+01  9.94654646E+00 -5.82507797E-01  7.67960521E+00
  26   26   26     F    9   --   9.95298705E+01  9.61980854E+00  6.71653533E-02  7.66018869E+00
  27   27   27     F    9   --   1.26135786E+02  9.56603632E+00  1.53669745E+01  7.57461277E+00
  28   28   28     F    9   --   9.36837983E+01  9.74205609E+00 -1.39567606E+00  7.69032190E+00
  29   29   29     F    9   --   8.73445157E+01  9.62239538E+00 -3.29525263E-01  7.69120863E+00
  30   30   30     F    9   --   9.05144489E+01  9.80344717E+00  3.89467621E-02  7.70487248E+00
  31   31   31     F    9   --   8.74081027E+01  9.77895699E+00  2.05067601E+00  7.62355163E+00
  32   32   32     F    9   --   9.20887011E+01  9.67686172E+00 -3.91427025E-02  7.72944007E+00
  33   33   33     F    9   --   8.64730066E+01  9.62453644E+00 -6.37247492E-02  7.68430460E+00
  34   34   34     F    9   --   1.15401818E+02  9.51434486E+00  1.00019773E+00  7.54200300E+00
  35   35   35     F    9   --   9.69956637E+01  9.59801760E+00  5.36514036E-01  7.62496060E+00
  36   36   36     F    9   --   9.88143221E+01  9.56198273E+00 -7.34668052E+00  7.61092883E+00
  37   37   37     Ti   22  --   4.50428190E+01  1.94890007E+01  5.84344834E+00  9.48049614E+00
  38   38   38     Ti   22  --   4.55525528E+01  1.87305522E+01 -2.99301927E-01  9.50477850E+00
  39   39   39     Ti   22  --   4.49591187E+01  2.03063186E+01 -1.87475620E+00  9.46864945E+00
  40   40   40     Ti   22  --   4.59457697E+01  1.87826415E+01  3.23026266E-01  9.48310195E+00
  41   41   41     Ti   22  --   4.61743961E+01  1.90910034E+01 -6.56428581E-01  9.50523033E+00
  42   42   42     Ti   22  --   4.52926824E+01  1.86279328E+01  2.62818991E+00  9.47713024E+00
  43   43   43     Co   27  --   5.99026032E+01  2.42813706E+01  3.33468052E-01  1.53877154E+01
  44   44   44     Sb   51  --   5.64354919E+01  4.56759017E+01  5.25896904E-01  1.16351883E+01
  45   45   45     Yb   70  --   7.88427686E+01  6.51604228E+01  1.38178247E+01  2.15794904E+01
  46   46   46     Au   79  --   1.47694006E+02  8.02168882E+01 -3.68286062E+00  1.76814606E+01
  47    --   --    ??   --  --   2.23739471E-01  2.64252315E-04  8.74783033E-04  2.64238509E-04
  48    --   --    ??   --  --   1.43412331E+00  3.77775213E-04  1.53576518E-01  3.77778189E-04
  49    --   --    ??   --  --   1.13539250E+00  3.34319130E-04  4.60583404E-01  3.34323985E-04
  50    --   --    ??   --  --   1.15704996E+00  2.42023324E-04  1.55179160E-01  2.42013684E-04
------------------------------------------------------------------------------------------------
  Sum                            4.17334980E+03  6.78401254E+02 -3.32545103E-12  3.98999998E+02
```

critic2 took 6.9 s, reading the grids included, with 16 threads (Intel(R) Xeon(R) Processor).

Then they were found with those settings in the hybrid HSE06, with no U.

```
       N       E                     dE             d eps       ncg     rms          rms(c)
DAV:   1    -0.353641866791E+03   -0.35364E+03   -0.49598E+00  3320   0.345E+01    0.124E+01
DAV:   2    -0.353659524952E+03   -0.17658E-01   -0.15334E+00  3584   0.108E+01    0.159E+01
DAV:   3    -0.353630914981E+03    0.28610E-01   -0.50189E-01  3416   0.608E+00    0.135E+01
DAV:   4    -0.353631400401E+03   -0.48542E-03   -0.11398E-01  3064   0.594E+00    0.999E+00
DAV:   5    -0.353637906205E+03   -0.65058E-02   -0.11292E-01  3280   0.192E+00    0.913E+00
DAV:   6    -0.353637238459E+03    0.66775E-03   -0.18123E-02  2464   0.157E+00    0.646E+00
DAV:   7    -0.353637020883E+03    0.21758E-03   -0.11192E-02  2008   0.156E+00    0.572E+00
DAV:   8    -0.353637018887E+03    0.19967E-05   -0.66660E-03  1728   0.694E-01    0.455E+00
DAV:   9    -0.353636988259E+03    0.30627E-04   -0.33052E-03  1480   0.589E-01    0.322E+00
DAV:  10    -0.353636920397E+03    0.67862E-04   -0.13702E-03  1208   0.699E-01    0.240E+00
DAV:  11    -0.353636897564E+03    0.22833E-04   -0.10874E-03  1200   0.640E-01    0.182E+00
DAV:  12    -0.353636923439E+03   -0.25875E-04   -0.10707E-03  1184   0.563E-01    0.139E+00
DAV:  13    -0.353636975522E+03   -0.52083E-04   -0.98090E-04  1120   0.488E-01    0.106E+00
DAV:  14    -0.353637052052E+03   -0.76530E-04   -0.10163E-03  1112   0.463E-01
   1 F= -.35363705E+03 E0= -.35363705E+03  d E =-.214436E-38  mag=     3.0000
```

```
* Integrated atomic properties
# Integrable properties 1 to 4
# Id   cp   ncp   Name  Z   mult     Volume            Pop             Lap          electrons
  1    1    1      F    9   --   8.50002011E+01  9.70312217E+00  2.73351753E+00  7.70886147E+00
  2    2    2      F    9   --   9.26752025E+01  9.68168012E+00 -2.13633955E+00  7.72906347E+00
  3    3    3      F    9   --   1.05701869E+02  9.67590229E+00  5.38176705E-01  7.71402695E+00
  4    4    4      F    9   --   1.05538605E+02  9.64902560E+00  1.06471759E+00  7.68353215E+00
  5    5    5      F    9   --   1.01417167E+02  9.60005981E+00 -5.66269693E-01  7.63834940E+00
  6    6    6      F    9   --   8.47155270E+01  9.67143762E+00  1.10776881E+00  7.71119427E+00
  7    7    7      F    9   --   9.45150083E+01  9.70307763E+00 -7.96389136E-01  7.72838300E+00
  8    8    8      F    9   --   1.01417616E+02  9.68347462E+00 -3.81556776E+00  7.73478544E+00
  9    9    9      F    9   --   1.22610895E+02  9.60989481E+00 -4.45759738E-01  7.66618818E+00
  10   10   10     F    9   --   1.02815852E+02  9.73343905E+00 -2.62045594E-01  7.68156726E+00
  11   11   11     F    9   --   9.14733776E+01  9.71436706E+00  1.47557009E-01  7.72412390E+00
  12   12   12     F    9   --   1.07012234E+02  9.69350443E+00 -1.15662611E+00  7.68218576E+00
  13   13   13     F    9   --   8.95482546E+01  9.75966687E+00 -9.99134109E+00  7.72035565E+00
  14   14   14     F    9   --   1.01631595E+02  9.60081746E+00 -6.09831583E+00  7.65470080E+00
  15   15   15     F    9   --   8.98595641E+01  9.63767433E+00 -1.35640798E+00  7.66161835E+00
  16   16   16     F    9   --   1.13728381E+02  9.68290337E+00 -5.81675448E+00  7.65856752E+00
  17   17   17     F    9   --   9.96306975E+01  9.70492797E+00 -5.01059217E-01  7.70173620E+00
  18   18   18     F    9   --   9.00451488E+01  9.87414722E+00  1.38201327E-01  7.74072550E+00
  19   19   19     F    9   --   1.07672468E+02  9.59397048E+00  6.73560860E+00  7.59831463E+00
  20   20   20     F    9   --   1.05362984E+02  9.69040423E+00 -2.35129526E+00  7.57692194E+00
  21   21   21     F    9   --   1.24693478E+02  9.57520160E+00 -4.47001634E+00  7.56872516E+00
  22   22   22     F    9   --   8.93814856E+01  9.72157451E+00  2.53278821E-01  7.73310081E+00
  23   23   23     F    9   --   1.01369476E+02  9.62747662E+00  1.38588235E+00  7.58021488E+00
  24   24   24     F    9   --   9.05887512E+01  9.75871288E+00  3.65016769E-01  7.74102217E+00
  25   25   25     F    9   --   8.45366974E+01  9.96602621E+00 -1.96864196E-01  7.69942815E+00
  26   26   26     F    9   --   9.96913301E+01  9.63772541E+00  8.52580704E-02  7.67774478E+00
  27   27   27     F    9   --   1.26999559E+02  9.58869906E+00  1.41058332E+01  7.59776165E+00
  28   28   28     F    9   --   9.37253901E+01  9.76083127E+00 -1.96313381E+00  7.70897818E+00
  29   29   29     F    9   --   8.74826977E+01  9.63965985E+00 -2.56267486E-01  7.70844510E+00
  30   30   30     F    9   --   9.05920833E+01  9.81898791E+00  5.66574022E-02  7.72075928E+00
  31   31   31     F    9   --   8.76440557E+01  9.80006711E+00  1.77632920E+00  7.64448631E+00
  32   32   32     F    9   --   9.21891644E+01  9.69253045E+00 -6.66905304E-02  7.74530447E+00
  33   33   33     F    9   --   8.65593439E+01  9.64374512E+00 -9.61355911E-02  7.70361332E+00
  34   34   34     F    9   --   1.15470035E+02  9.53748928E+00  7.70218638E-01  7.56457267E+00
  35   35   35     F    9   --   9.73146306E+01  9.62106967E+00  3.03539985E-01  7.64767047E+00
  36   36   36     F    9   --   9.91462980E+01  9.58288759E+00 -5.27088996E+00  7.63180020E+00
  37   37   37     Ti   22  --   4.43886643E+01  1.94052553E+01  5.18733902E+00  9.39718815E+00
  38   38   38     Ti   22  --   4.49223992E+01  1.86476311E+01 -2.84522297E-01  9.42223824E+00
  39   39   39     Ti   22  --   4.43154299E+01  2.02220777E+01 -7.49413268E-01  9.38460752E+00
  40   40   40     Ti   22  --   4.52500802E+01  1.86977220E+01 -6.93271264E-02  9.39866524E+00
  41   41   41     Ti   22  --   4.54795879E+01  1.90071895E+01 -3.37903301E-01  9.42165878E+00
  42   42   42     Ti   22  --   4.46201115E+01  1.85416849E+01  2.43370249E+00  9.39134061E+00
  43   43   43     Co   27  --   6.01366984E+01  2.42806465E+01  3.37202679E-01  1.53865044E+01
  44   44   44     Sb   51  --   5.60434027E+01  4.56592572E+01  5.99960590E-01  1.16184354E+01
  45   45   45     Yb   70  --   7.85009956E+01  6.51282733E+01  1.33917864E+01  2.15493896E+01
  46   46   46     Au   79  --   1.45450198E+02  8.01738410E+01 -5.46853665E+00  1.76398241E+01
  47    --   --    ??   --  --   2.31363210E-01  2.57419151E-04  2.31708776E-03  2.58834968E-04
  48    --   --    ??   --  --   1.43612132E+00  3.59417963E-04  1.81265303E-01  3.52507423E-04
  49    --   --    ??   --  --   2.11955890E-01  1.12162232E-04 -1.94213454E-03  1.13998866E-04
  50    --   --    ??   --  --   1.14170976E+00  3.18643980E-04  4.82576615E-01  3.13512288E-04
  51    --   --    ??   --  --   1.16843938E+00  2.31404808E-04  1.39648749E-01  2.27349863E-04
  52    --   --    ??   --  --   2.95517017E-01  5.17558712E-05  2.02453233E-01  5.05536037E-05
------------------------------------------------------------------------------------------------
  Sum                            4.17334980E+03  6.78401091E+02 -5.79564174E-12  3.98999998E+02
```

The error bar is the root of the sum of the squares of the two changes in each element's mean. It covers the settings and the choice between these two functionals, and not the choice of how to divide space.

| Element | First run (e) | Lighter settings (e) | HSE06 (e) | ± |
| --- | --- | --- | --- | --- |
| Yb | +2.418 | +2.421 | +2.451 | 0.030 |
| Ti | +2.517 | +2.513 | +2.597 | 0.084 |
| Co | +1.613 | +1.612 | +1.614 | 0.001 |
| Sb | +3.363 | +3.365 | +3.382 | 0.017 |
| Au | +1.315 | +1.319 | +1.360 | 0.042 |
| F | -0.661 | -0.661 | -0.677 | 0.016 |

Hirshfeld's rule divides space otherwise. It shares the density at each point among the atoms in proportion to their free, neutral densities, and usually gives smaller charges. Here it was applied to the smooth valence density of the first run.

```
* Integrated atomic properties
# Integrable properties 1 to 4
# Id   cp   ncp   Name  Z   mult     Volume            Pop             Lap          electrons
  1    1    1      F    9   --   5.90671746E+01  9.13635590E+00 -2.19138018E+00  7.17292028E+00
  2    2    2      F    9   --   6.41023417E+01  9.16522413E+00 -2.11429218E+00  7.20094858E+00
  3    3    3      F    9   --   6.78248747E+01  9.24079438E+00 -2.14017849E+00  7.18931681E+00
  4    4    4      F    9   --   7.03411045E+01  9.14330193E+00 -2.00965158E+00  7.18294011E+00
  5    5    5      F    9   --   7.30962075E+01  9.26686483E+00 -1.64367303E+00  7.22056276E+00
  6    6    6      F    9   --   5.91810114E+01  9.18952106E+00 -2.05075438E+00  7.21049927E+00
  7    7    7      F    9   --   6.28833721E+01  9.21440056E+00 -2.31009433E+00  7.13940112E+00
  8    8    8      F    9   --   6.73456344E+01  9.15290952E+00 -2.19272012E+00  7.17484229E+00
  9    9    9      F    9   --   8.50915172E+01  9.19903254E+00 -1.81216072E+00  7.17595628E+00
  10   10   10     F    9   --   7.47724320E+01  9.20862063E+00 -1.84052091E+00  7.18366163E+00
  11   11   11     F    9   --   6.30105029E+01  9.22829871E+00 -2.26380376E+00  7.14976523E+00
  12   12   12     F    9   --   7.74655303E+01  9.19878589E+00 -1.85612022E+00  7.18452987E+00
  13   13   13     F    9   --   6.19527088E+01  9.28063746E+00 -2.06562478E+00  7.21729420E+00
  14   14   14     F    9   --   6.97816259E+01  9.20679536E+00 -1.88733235E+00  7.18636730E+00
  15   15   15     F    9   --   6.32681477E+01  9.27762848E+00 -1.91052487E+00  7.18845410E+00
  16   16   16     F    9   --   7.82488528E+01  9.21915620E+00 -1.69560008E+00  7.22703634E+00
  17   17   17     F    9   --   6.48176929E+01  9.23318059E+00 -2.05910005E+00  7.19976833E+00
  18   18   18     F    9   --   6.14102403E+01  9.24746213E+00 -2.08363029E+00  7.23002816E+00
  19   19   19     F    9   --   7.54848779E+01  9.14359465E+00 -1.62575082E+00  7.18261341E+00
  20   20   20     F    9   --   7.60362626E+01  9.19018683E+00 -1.54293717E+00  7.18306011E+00
  21   21   21     F    9   --   8.38105875E+01  9.21994408E+00 -1.59218976E+00  7.16326676E+00
  22   22   22     F    9   --   6.00008501E+01  9.15916819E+00 -2.13876919E+00  7.19977355E+00
  23   23   23     F    9   --   7.42339991E+01  9.15564210E+00 -1.59185715E+00  7.17406251E+00
  24   24   24     F    9   --   6.08822562E+01  9.18535214E+00 -2.11781626E+00  7.20809428E+00
  25   25   25     F    9   --   5.91955563E+01  9.12988138E+00 -2.17030477E+00  7.16480096E+00
  26   26   26     F    9   --   6.65688348E+01  9.13709807E+00 -2.04098711E+00  7.17107327E+00
  27   27   27     F    9   --   8.61042156E+01  9.20609370E+00 -1.57110245E+00  7.19011241E+00
  28   28   28     F    9   --   6.27791800E+01  9.27504354E+00 -2.21039235E+00  7.17107685E+00
  29   29   29     F    9   --   6.07008741E+01  9.17304357E+00 -2.04500307E+00  7.20790072E+00
  30   30   30     F    9   --   6.16122156E+01  9.20760927E+00 -2.08197575E+00  7.21542563E+00
  31   31   31     F    9   --   6.24493804E+01  9.18719159E+00 -1.91894964E+00  7.17159436E+00
  32   32   32     F    9   --   6.18939232E+01  9.19947223E+00 -2.12355279E+00  7.22441952E+00
  33   33   33     F    9   --   5.99361035E+01  9.15162370E+00 -2.16992931E+00  7.17368020E+00
  34   34   34     F    9   --   8.22968620E+01  9.18413127E+00 -1.51786034E+00  7.17379039E+00
  35   35   35     F    9   --   6.80954250E+01  9.22698981E+00 -1.85560936E+00  7.18253669E+00
  36   36   36     F    9   --   7.04320764E+01  9.21446820E+00 -1.68825010E+00  7.20439722E+00
  37   37   37     Ti   22  --   1.74449348E+02  2.07823497E+01  7.60867816E+00  1.13073059E+01
  38   38   38     Ti   22  --   1.60349430E+02  2.15927915E+01  7.80077234E+00  1.13800769E+01
  39   39   39     Ti   22  --   1.58545820E+02  2.07862276E+01  7.71355570E+00  1.13133301E+01
  40   40   40     Ti   22  --   1.77395082E+02  2.09240224E+01  7.59222961E+00  1.13162005E+01
  41   41   41     Ti   22  --   1.91354720E+02  2.07603064E+01  7.72041917E+00  1.13373458E+01
  42   42   42     Ti   22  --   1.59378969E+02  2.10114483E+01  7.85339366E+00  1.13400428E+01
  43   43   43     Co   27  --   1.37620613E+02  2.63798333E+01  5.00502995E+00  1.65930780E+01
  44   44   44     Sb   51  --   1.84525302E+02  4.84080664E+01  9.28570886E+00  1.41521950E+01
  45   45   45     Yb   70  --   1.86621907E+02  6.75505134E+01  6.82717393E+00  2.31403754E+01
  46   46   46     Au   79  --   1.86934155E+02  8.14899924E+01  2.72343835E+00  1.83240780E+01
------------------------------------------------------------------------------------------------
  Sum                            4.17334980E+03  6.80841056E+02  9.02812047E-10  3.99000000E+02
```

critic2 took 12.9 s, reading the grids included, with 16 threads (AMD EPYC).

| Element | Valence | Mean N | Hirshfeld charge (e) | Bader charge (e) |
| --- | --- | --- | --- | --- |
| Yb | 24 | 23.140 | +0.860 | +2.418 |
| Ti | 12 | 11.332 | +0.668 | +2.517 |
| Co | 17 | 16.593 | +0.407 | +1.613 |
| Sb | 15 | 14.152 | +0.848 | +3.363 |
| Au | 19 | 18.324 | +0.676 | +1.315 |
| F | 7 | 7.189 | -0.189 | -0.661 |

The nominal charges are oxidation states that were assumed with the composition, and not calculated, so they need not be this structure's. Against them the mean Bader charges are Yb +2.42 for +3 (81%), Ti +2.52 for +4 (63%), Co +1.61 for +3 (54%), Sb +3.36 for +3 (112%), Au +1.31 for +3 (44%) and F -0.66 for -1 (66%).

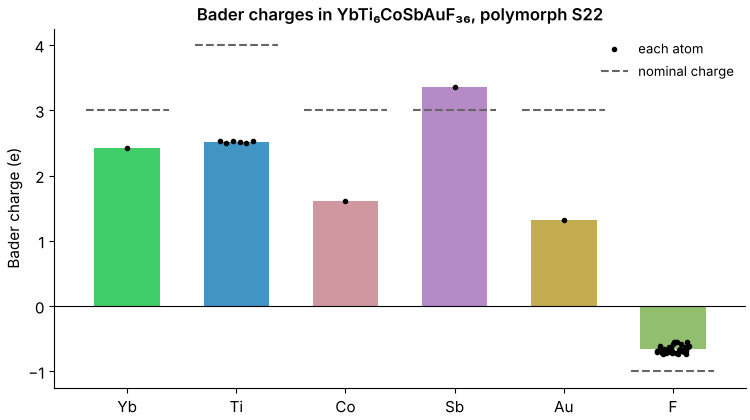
The Bader charge of each atom (dots) and each element's mean (bars), with the assumed nominal charges (dashed).

Neighbours are pairs with no third atom in the sphere that they span, and within 1.2 times either atom's nearest distance, with each distance scaled by the two covalent radii. A contact with under a fifth of the density of the densest one between the same elements is left out, as is one whose line dips twice. Along each pair's straight line the density of all electrons was interpolated, and its least value found. That lies close to the bond critical point of an unbent bond. It is low where closed shells touch, and higher where electrons are shared. Its place divides the distance into two radii.

| Pair | Distance (Å) | In the cell | Least density (e/Å³) | First radius (Å) | Second radius (Å) |
| --- | --- | --- | --- | --- | --- |
| Sb–F9 | 1.861 | 1 | 1.021 | 0.95 | 0.91 |
| Sb–F10 | 1.866 | 1 | 1.005 | 0.95 | 0.91 |
| Sb–F12 | 1.869 | 1 | 0.999 | 0.95 | 0.92 |
| Sb–F8 | 1.925 | 1 | 0.848 | 1.00 | 0.92 |
| Sb–F7 | 1.941 | 1 | 0.817 | 1.01 | 0.93 |
| Sb–F11 | 1.945 | 1 | 0.808 | 1.01 | 0.93 |
| Ti5–F34 | 1.729 | 1 | 1.203 | 0.88 | 0.85 |
| Ti1–F21 | 1.735 | 1 | 1.182 | 0.88 | 0.85 |
| Ti6–F20 | 1.740 | 1 | 1.170 | 0.89 | 0.85 |
| Ti3–F23 | 1.747 | 1 | 1.144 | 0.89 | 0.86 |
| Ti5–F19 | 1.749 | 1 | 1.135 | 0.89 | 0.86 |
| Ti4–F27 | 1.753 | 1 | 1.125 | 0.89 | 0.86 |
| Ti2–F36 | 1.764 | 1 | 1.084 | 0.90 | 0.86 |
| Ti2–F5 | 1.777 | 1 | 1.048 | 0.91 | 0.87 |
| Ti2–F16 | 1.795 | 1 | 0.992 | 0.92 | 0.88 |
| Ti3–F26 | 1.837 | 1 | 0.873 | 0.94 | 0.90 |
| Ti1–F17 | 1.838 | 1 | 0.853 | 0.94 | 0.90 |
| Ti4–F4 | 1.849 | 1 | 0.845 | 0.94 | 0.91 |
| Ti6–F29 | 1.852 | 1 | 0.821 | 0.94 | 0.91 |
| Ti6–F6 | 1.855 | 1 | 0.818 | 0.95 | 0.91 |
| Ti1–F33 | 1.863 | 1 | 0.803 | 0.95 | 0.91 |
| Ti4–F3 | 1.869 | 1 | 0.785 | 0.95 | 0.92 |
| Ti1–F30 | 1.872 | 1 | 0.776 | 0.95 | 0.92 |
| Ti5–F35 | 1.875 | 1 | 0.769 | 0.96 | 0.92 |
| Ti4–F13 | 1.883 | 1 | 0.759 | 0.96 | 0.92 |
| Ti6–F31 | 1.887 | 1 | 0.730 | 0.96 | 0.92 |
| Ti3–F1 | 1.897 | 1 | 0.724 | 0.97 | 0.93 |
| Ti6–F15 | 1.900 | 1 | 0.715 | 0.97 | 0.93 |
| Ti3–F32 | 1.925 | 1 | 0.673 | 0.98 | 0.94 |
| Ti3–F18 | 1.932 | 1 | 0.656 | 0.99 | 0.95 |
| Ti2–F22 | 1.940 | 1 | 0.639 | 0.99 | 0.95 |
| Ti5–F14 | 1.941 | 1 | 0.631 | 0.99 | 0.95 |
| Ti1–F25 | 1.944 | 1 | 0.647 | 0.97 | 0.97 |
| Ti5–F28 | 1.945 | 1 | 0.621 | 0.99 | 0.95 |
| Ti3–F28 | 1.946 | 1 | 0.621 | 0.97 | 0.97 |
| Ti2–F24 | 1.971 | 1 | 0.590 | 0.99 | 0.99 |
| Ti4–F2 | 1.983 | 1 | 0.590 | 0.99 | 0.99 |
| Ti4–F25 | 1.991 | 1 | 0.567 | 1.00 | 1.00 |
| Ti1–F2 | 2.013 | 1 | 0.543 | 1.01 | 1.01 |
| Ti6–F1 | 2.060 | 1 | 0.457 | 1.03 | 1.03 |
| Ti2–F33 | 2.098 | 1 | 0.400 | 1.05 | 1.05 |
| Ti5–F3 | 2.147 | 1 | 0.353 | 1.07 | 1.07 |
| Au–F14 | 2.052 | 1 | 0.666 | 1.11 | 0.94 |
| Au–F31 | 2.055 | 1 | 0.651 | 1.11 | 0.95 |
| Au–F15 | 2.138 | 1 | 0.538 | 1.15 | 0.98 |
| Au–F35 | 2.140 | 1 | 0.536 | 1.16 | 0.98 |
| Co–F24 | 1.887 | 1 | 0.613 | 0.92 | 0.96 |
| Co–F22 | 1.897 | 1 | 0.597 | 0.93 | 0.97 |
| Co–F7 | 1.976 | 1 | 0.469 | 0.99 | 0.99 |
| Co–F11 | 1.999 | 1 | 0.439 | 0.98 | 1.02 |
| Co–F26 | 2.116 | 1 | 0.330 | 1.04 | 1.08 |
| Co–F4 | 2.153 | 1 | 0.303 | 1.05 | 1.10 |
| Yb–F18 | 2.147 | 1 | 0.492 | 1.14 | 1.01 |
| Yb–F30 | 2.187 | 1 | 0.436 | 1.16 | 1.03 |
| Yb–F32 | 2.221 | 1 | 0.406 | 1.18 | 1.04 |
| Yb–F29 | 2.236 | 1 | 0.382 | 1.19 | 1.05 |
| Yb–F17 | 2.243 | 1 | 0.378 | 1.19 | 1.05 |
| Yb–F13 | 2.285 | 1 | 0.339 | 1.21 | 1.07 |
| Yb–F6 | 2.319 | 1 | 0.303 | 1.23 | 1.09 |
| Yb–F8 | 2.376 | 1 | 0.262 | 1.26 | 1.12 |

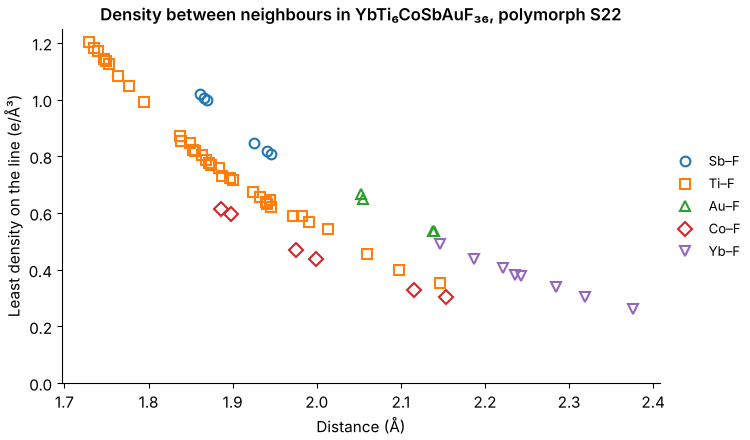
The least electron density on the straight line between each pair of neighbours, against their distance.

This is the density in e/Å³ along the densest contact of each pair of elements, against the share of the way from the first atom to the second.

| Share | Sb–F, 1.86 Å | Ti–F, 1.73 Å | Au–F, 2.05 Å | Co–F, 1.89 Å | Yb–F, 2.15 Å |
| --- | --- | --- | --- | --- | --- |
| 0.15 | 42.3 | 19.6 | 72.8 | 29.2 | 66.6 |
| 0.20 | 27.3 | 10.4 | 22.2 | 17.8 | 19 |
| 0.25 | 16.2 | 7.91 | 11.1 | 8.95 | 8.07 |
| 0.30 | 8.11 | 5.36 | 5.86 | 4.19 | 4.28 |
| 0.35 | 3.9 | 3.35 | 3.06 | 2 | 2.33 |
| 0.40 | 2.03 | 2.09 | 1.65 | 1.05 | 1.26 |
| 0.45 | 1.27 | 1.44 | 0.986 | 0.689 | 0.728 |
| 0.50 | 1.03 | 1.21 | 0.714 | 0.615 | 0.521 |
| 0.55 | 1.07 | 1.29 | 0.673 | 0.727 | 0.505 |
| 0.60 | 1.35 | 1.65 | 0.821 | 1.03 | 0.652 |
| 0.65 | 1.88 | 2.33 | 1.2 | 1.59 | 1.01 |
| 0.70 | 2.76 | 3.46 | 1.93 | 2.55 | 1.71 |
| 0.75 | 4.2 | 5.22 | 3.22 | 4.14 | 2.96 |
| 0.80 | 6.41 | 7.75 | 5.41 | 6.62 | 5.16 |
| 0.85 | 9.34 | 11 | 8.65 | 9.99 | 8.6 |

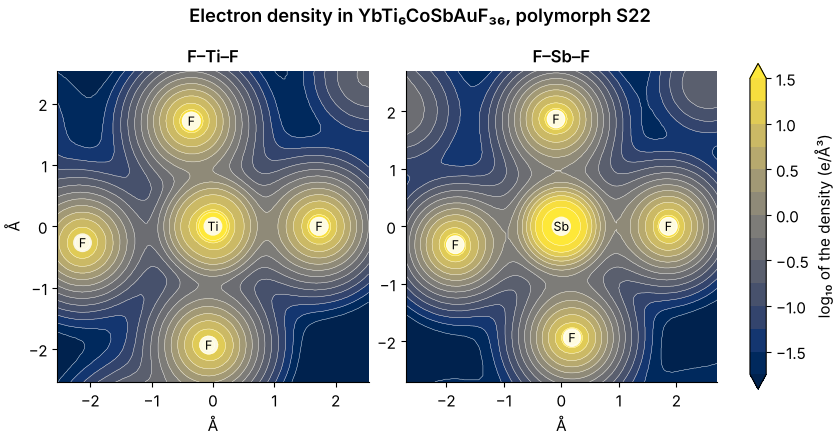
The density of all electrons in planes through F–Ti–F and F–Sb–F, with contours a quarter of a decade apart. Atoms within 0.35 Å of a plane are labelled.

The electron localisation function, ELF, is near 1 where electrons pair, 0.5 in a uniform gas, and near 0 between closed shells. It was found from the smooth valence orbitals, as the mean of the two spins', on a grid of 32×70×70 points, so it is only qualitative near a nucleus, and means nothing inside the cores. These are its values along the same lines.

| Share | Sb–F | Ti–F | Au–F | Co–F | Yb–F |
| --- | --- | --- | --- | --- | --- |
| 0.25 | 0.03 | 0.81 | 0.57 | 0.52 | 0.84 |
| 0.30 | 0.09 | 0.79 | 0.50 | 0.37 | 0.79 |
| 0.35 | 0.17 | 0.68 | 0.39 | 0.23 | 0.66 |
| 0.40 | 0.24 | 0.48 | 0.28 | 0.12 | 0.44 |
| 0.45 | 0.29 | 0.28 | 0.18 | 0.07 | 0.21 |
| 0.50 | 0.34 | 0.23 | 0.13 | 0.12 | 0.11 |
| 0.55 | 0.46 | 0.35 | 0.20 | 0.32 | 0.15 |
| 0.60 | 0.62 | 0.58 | 0.42 | 0.60 | 0.37 |
| 0.65 | 0.74 | 0.75 | 0.67 | 0.78 | 0.66 |
| 0.70 | 0.77 | 0.80 | 0.79 | 0.83 | 0.81 |
| 0.75 | 0.75 | 0.78 | 0.80 | 0.81 | 0.83 |

| Pair | Mean ELF where the density is least |
| --- | --- |
| Sb–F | 0.34 |
| Ti–F | 0.17 |
| Au–F | 0.16 |
| Co–F | 0.08 |
| Yb–F | 0.08 |

Its maxima above 0.6 that lie over 0.45 Å from every nucleus mark bonding pairs, lone pairs, or the closed outer shell of an anion or a cation. One this close to a heavy atom can lie inside its core. In a void with almost no density the function is unreliable. Those over 0.5 Å beyond the nearest atom's covalent radius aren't listed. This is the highest beside each site.

| Nearest site | ELF | Fractional position | Distance (Å) | Next nearest | Its distance (Å) |
| --- | --- | --- | --- | --- | --- |
| Ti5 | 0.86 | 0.000 0.614 0.400 | 0.50 | F19 | 1.66 |
| Ti2 | 0.86 | 0.562 0.900 0.686 | 0.48 | F33 | 1.62 |
| F9 | 0.86 | 0.344 0.900 0.200 | 0.55 | Sb | 2.08 |
| F35 | 0.86 | 0.031 0.686 0.543 | 0.54 | Ti5 | 2.16 |
| F7 | 0.86 | 0.312 0.971 0.929 | 0.58 | Co | 2.12 |
| F12 | 0.86 | 0.312 0.257 0.857 | 0.55 | Sb | 2.13 |
| F8 | 0.86 | 0.594 0.143 0.143 | 0.53 | Sb | 2.18 |
| F31 | 0.86 | 0.250 0.529 0.829 | 0.52 | Ti6 | 2.08 |
| F11 | 0.86 | 0.781 0.071 0.986 | 0.55 | Sb | 2.14 |
| F14 | 0.86 | 0.594 0.714 0.429 | 0.52 | Ti5 | 2.19 |
| F10 | 0.86 | 0.062 0.129 0.129 | 0.54 | Sb | 2.07 |
| F15 | 0.86 | 0.812 0.586 0.700 | 0.52 | Ti6 | 2.12 |
| Ti1 | 0.86 | 0.844 0.157 0.429 | 0.50 | F2 | 1.51 |
| Ti4 | 0.86 | 0.156 0.243 0.543 | 0.50 | F27 | 1.60 |
| F21 | 0.85 | 0.000 0.914 0.429 | 0.54 | Ti1 | 2.26 |
| F25 | 0.85 | 0.188 0.071 0.557 | 0.54 | F22 | 2.08 |
| F2 | 0.85 | 0.719 0.314 0.443 | 0.53 | Ti4 | 2.31 |
| Yb | 0.85 | 0.281 0.329 0.171 | 0.54 | F30 | 1.78 |
| F24 | 0.85 | 0.594 0.971 0.814 | 0.56 | Co | 2.11 |
| F23 | 0.85 | 0.438 0.743 0.057 | 0.54 | Ti3 | 2.28 |
| F19 | 0.85 | 0.344 0.571 0.329 | 0.55 | Ti5 | 2.20 |
| Ti6 | 0.85 | 0.906 0.500 0.886 | 0.52 | F1 | 1.59 |
| F33 | 0.85 | 0.625 0.086 0.600 | 0.58 | Ti1 | 2.15 |
| F27 | 0.85 | 0.469 0.286 0.600 | 0.55 | Ti4 | 2.24 |
| Ti3 | 0.85 | 0.812 0.643 0.129 | 0.51 | F28 | 1.48 |
| F34 | 0.85 | 0.875 0.871 0.257 | 0.54 | Ti5 | 2.14 |
| F1 | 0.85 | 0.875 0.657 0.900 | 0.55 | Ti3 | 2.12 |
| F28 | 0.85 | 0.750 0.586 0.300 | 0.54 | Ti5 | 2.08 |
| F20 | 0.85 | 0.906 0.257 0.886 | 0.55 | Ti6 | 2.21 |
| F16 | 0.85 | 0.375 0.886 0.543 | 0.54 | Ti2 | 2.21 |
| F26 | 0.85 | 0.062 0.786 0.043 | 0.56 | Ti3 | 2.10 |
| F29 | 0.85 | 0.531 0.400 0.957 | 0.57 | Ti6 | 2.05 |
| F36 | 0.85 | 0.344 0.686 0.871 | 0.54 | Ti2 | 2.19 |
| F5 | 0.85 | 0.938 0.800 0.714 | 0.52 | Ti2 | 2.18 |
| F18 | 0.85 | 0.188 0.557 0.157 | 0.58 | Ti3 | 2.10 |
| F30 | 0.85 | 0.062 0.186 0.243 | 0.57 | Ti1 | 2.13 |
| F17 | 0.85 | 0.531 0.129 0.343 | 0.55 | Ti1 | 2.07 |
| F3 | 0.85 | 0.875 0.457 0.529 | 0.51 | Ti4 | 2.14 |
| F13 | 0.85 | 0.344 0.386 0.357 | 0.56 | Ti4 | 2.21 |
| F32 | 0.85 | 0.750 0.414 0.200 | 0.55 | Ti3 | 2.21 |
| F22 | 0.85 | 0.156 0.957 0.714 | 0.54 | Co | 2.01 |
| F6 | 0.85 | 0.094 0.314 0.043 | 0.54 | Ti6 | 2.05 |
| F4 | 0.85 | 0.844 0.157 0.700 | 0.53 | Co | 2.06 |
| Au | 0.67 | 0.438 0.586 0.671 | 0.50 | F31 | 1.74 |

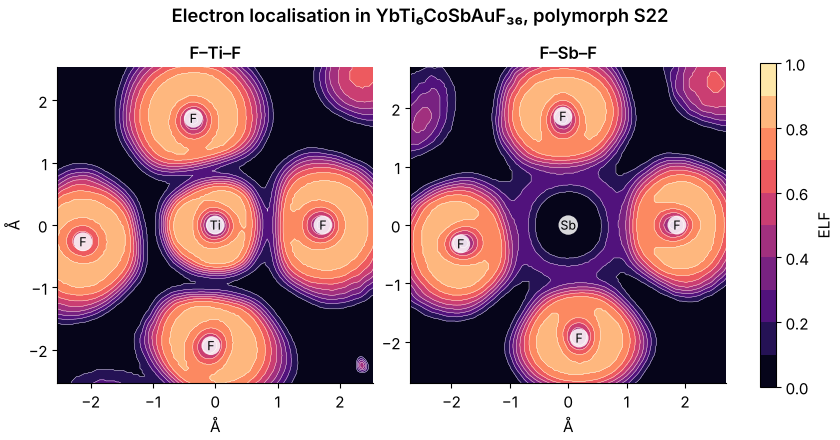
The electron localisation function of the valence electrons in planes through F–Ti–F and F–Sb–F. Atoms within 0.35 Å of a plane are labelled, and values inside their cores mean nothing. Any specks or ragged edges where the density is low are numerical noise.

VASP averages an electron's electrostatic energy in the smooth density over a small sphere round each nucleus. Between atoms of one element, a lower energy tends to bind the core electrons more tightly. It isn't a core level, which also feels exchange and correlation, and the true shape of the atom's own shells inside its sphere. So calculated core levels can split by more or less. These are VASP's values in eV, with the atoms in order of atomic number.

```
 average (electrostatic) potential at core
       1-121.3764       2-120.8638       3-121.5765       4-120.9212       5-119.9034
       6-121.3783       7-121.3773       8-121.5832       9-120.6286      10-120.6235
      11-121.3013      12-120.7079      13-120.9962      14-121.3742      15-121.4313
      16-120.2287      17-121.6275      18-120.9820      19-120.9087      20-121.2029
      21-121.1309      22-120.1410      23-120.8102      24-120.0678      25-121.4669
      26-120.9853      27-120.9621      28-121.6483      29-121.5917      30-121.4483
      31-121.7401      32-121.0786      33-121.1843      34-121.0823      35-121.5746
      36-120.3023      37-110.1093      38-108.9398      39-110.0832      40-110.0941
      41-109.8640      42-110.2769      43 -93.6344      44 -92.1784      45 -80.4934
      46 -98.5966
```

| Site | Energy at the core (eV) | Below the element's mean (eV) | Madelung potential of the Bader charges (V) | Of the nominal charges (V) |
| --- | --- | --- | --- | --- |
| Yb | -80.493 | 0.00 | -20.72 | -28.47 |
| Ti1 | -110.109 | +0.21 | -23.95 | -36.73 |
| Ti2 | -108.940 | -0.95 | -25.13 | -35.88 |
| Ti3 | -110.083 | +0.19 | -24.67 | -37.79 |
| Ti4 | -110.094 | +0.20 | -23.82 | -34.65 |
| Ti5 | -109.864 | -0.03 | -24.39 | -37.93 |
| Ti6 | -110.277 | +0.38 | -24.29 | -38.19 |
| Co | -93.634 | 0.00 | -17.87 | -30.06 |
| Sb | -92.178 | 0.00 | -30.43 | -38.43 |
| Au | -98.597 | 0.00 | -13.27 | -23.18 |
| F1 | -121.376 | +0.32 | +10.51 | +17.73 |
| F2 | -120.864 | -0.20 | +10.58 | +18.18 |
| F3 | -121.576 | +0.52 | +10.74 | +19.46 |
| F4 | -120.921 | -0.14 | +9.01 | +16.35 |
| F5 | -119.903 | -1.16 | +7.11 | +15.51 |
| F6 | -121.378 | +0.32 | +10.56 | +12.53 |
| F7 | -121.377 | +0.32 | +10.55 | +9.41 |
| F8 | -121.583 | +0.52 | +11.07 | +5.38 |
| F9 | -120.629 | -0.43 | +8.43 | +3.17 |
| F10 | -120.624 | -0.44 | +8.99 | +2.37 |
| F11 | -121.301 | +0.24 | +10.40 | +7.59 |
| F12 | -120.708 | -0.35 | +9.35 | +5.91 |
| F13 | -120.996 | -0.07 | +10.34 | +16.14 |
| F14 | -121.374 | +0.31 | +7.77 | +16.18 |
| F15 | -121.431 | +0.37 | +8.46 | +17.75 |
| F16 | -120.229 | -0.83 | +7.52 | +15.69 |
| F17 | -121.627 | +0.57 | +10.37 | +14.01 |
| F18 | -120.982 | -0.08 | +10.39 | +14.67 |
| F19 | -120.909 | -0.15 | +7.27 | +13.24 |
| F20 | -121.203 | +0.14 | +7.65 | +10.80 |
| F21 | -121.131 | +0.07 | +6.91 | +12.16 |
| F22 | -120.141 | -0.92 | +9.03 | +17.48 |
| F23 | -120.810 | -0.25 | +6.89 | +11.84 |
| F24 | -120.068 | -0.99 | +9.23 | +16.46 |
| F25 | -121.467 | +0.41 | +10.75 | +19.09 |
| F26 | -120.985 | -0.08 | +8.76 | +14.37 |
| F27 | -120.962 | -0.10 | +7.61 | +15.20 |
| F28 | -121.648 | +0.59 | +10.49 | +16.67 |
| F29 | -121.592 | +0.53 | +10.63 | +13.94 |
| F30 | -121.448 | +0.39 | +10.94 | +13.63 |
| F31 | -121.740 | +0.68 | +8.39 | +17.05 |
| F32 | -121.079 | +0.02 | +10.61 | +14.76 |
| F33 | -121.184 | +0.12 | +10.33 | +18.85 |
| F34 | -121.082 | +0.02 | +6.59 | +8.87 |
| F35 | -121.575 | +0.51 | +7.98 | +16.99 |
| F36 | -120.302 | -0.76 | +7.38 | +15.27 |

The Madelung potentials are Ewald sums over point charges at the other nuclei. A higher one binds electrons more tightly, but it leaves out the atom's own charge and the shapes of its neighbours, so it need not follow small shifts. Their energy, E = ½ Σ qV, is -8.56 eV per atom with the Bader charges and -18.91 with the nominal ones.

## Thermal expansion and heat capacity of polymorph S22

The phonons here are calculated in the learned interatomic potential that was used for the structure search.

A harmonic crystal doesn't expand. A real one does because its frequencies change with strain, so that straining it can lower the phonons' free energy at the cost of some elastic energy. Two routes are taken. The first expands to first order about the static structure, which gives every direction. The second finds the least of the free energy over several volumes, which also gives the bulk modulus against temperature, but it keeps the static shape of the cell at each volume. Neither includes the change of frequency that the phonons' own amplitudes bring.

### Polymorph S22

The structure (P1, 46 atoms) was taken from DFT and relaxed again in the learned potential, since phonons need a structure at rest in the forces that are used. Its volume went from 13.444 to 13.811 Å³ per atom, a change of 2.7%, and the furthest that an atom moved within the cell was 0.165 Å. The conventional cell is then a = 5.421, b = 11.374 and c = 11.836 Å, with α = 61.7°, β = 82.3° and γ = 83.1°.

The force constants come from moving each of the 46 atoms of the primitive cell by ±0.02 Å along three axes, in a supercell of 2898 atoms whose shortest repeat is 36.6 Å. On a mesh of 10×6×6 wave vectors, which avoids Γ, the frequencies reach 24.73 THz and average 9.34 THz. The lowest is 0.14 THz, so none is imaginary.

The mesh's modes are spread as follows, per atom of the crystal. Each mode is divided among the elements by their shares of its kinetic energy.

| Frequency (THz) | All | F | Ti | Co | Sb | Yb | Au |
| --- | --- | --- | --- | --- | --- | --- | --- |
| 0.00 to 0.82 | 0.0149 | 0.0070 | 0.0026 | 0.0005 | 0.0014 | 0.0016 | 0.0018 |
| 0.82 to 1.65 | 0.1123 | 0.0581 | 0.0143 | 0.0023 | 0.0120 | 0.0074 | 0.0182 |
| 1.65 to 2.47 | 0.1836 | 0.1205 | 0.0228 | 0.0037 | 0.0089 | 0.0095 | 0.0181 |
| 2.47 to 3.30 | 0.1998 | 0.1470 | 0.0230 | 0.0045 | 0.0076 | 0.0092 | 0.0084 |
| 3.30 to 4.12 | 0.1920 | 0.1475 | 0.0164 | 0.0110 | 0.0025 | 0.0110 | 0.0037 |
| 4.12 to 4.95 | 0.1839 | 0.1455 | 0.0159 | 0.0065 | 0.0010 | 0.0116 | 0.0035 |
| 4.95 to 5.77 | 0.1818 | 0.1517 | 0.0156 | 0.0059 | 0.0007 | 0.0047 | 0.0032 |
| 5.77 to 6.59 | 0.1861 | 0.1592 | 0.0167 | 0.0058 | 0.0011 | 0.0020 | 0.0013 |
| 6.59 to 7.42 | 0.1600 | 0.1342 | 0.0148 | 0.0068 | 0.0012 | 0.0019 | 0.0011 |
| 7.42 to 8.24 | 0.1661 | 0.1413 | 0.0176 | 0.0027 | 0.0024 | 0.0013 | 0.0008 |
| 8.24 to 9.07 | 0.2141 | 0.1833 | 0.0199 | 0.0020 | 0.0074 | 0.0006 | 0.0008 |
| 9.07 to 9.89 | 0.1550 | 0.1256 | 0.0204 | 0.0017 | 0.0045 | 0.0017 | 0.0011 |
| 9.89 to 10.72 | 0.1379 | 0.1082 | 0.0206 | 0.0053 | 0.0012 | 0.0015 | 0.0012 |
| 10.72 to 11.54 | 0.0647 | 0.0460 | 0.0129 | 0.0042 | 0.0003 | 0.0005 | 0.0008 |
| 11.54 to 12.36 | 0.0565 | 0.0475 | 0.0085 | 0.0002 | 0.0000 | 0.0001 | 0.0003 |
| 12.36 to 13.19 | 0.0316 | 0.0283 | 0.0032 | 0.0001 | 0.0000 | 0.0001 | 0.0000 |
| 13.19 to 14.01 | 0.0423 | 0.0378 | 0.0042 | 0.0000 | 0.0000 | 0.0001 | 0.0001 |
| 14.01 to 14.84 | 0.0504 | 0.0411 | 0.0086 | 0.0005 | 0.0001 | 0.0000 | 0.0001 |
| 14.84 to 15.66 | 0.0569 | 0.0475 | 0.0088 | 0.0003 | 0.0001 | 0.0000 | 0.0002 |
| 15.66 to 16.49 | 0.0581 | 0.0433 | 0.0144 | 0.0001 | 0.0002 | 0.0000 | 0.0001 |
| 16.49 to 17.31 | 0.0740 | 0.0574 | 0.0156 | 0.0003 | 0.0006 | 0.0000 | 0.0000 |
| 17.31 to 18.13 | 0.0623 | 0.0498 | 0.0110 | 0.0002 | 0.0012 | 0.0001 | 0.0001 |
| 18.13 to 18.96 | 0.0581 | 0.0481 | 0.0089 | 0.0001 | 0.0008 | 0.0001 | 0.0001 |
| 18.96 to 19.78 | 0.0690 | 0.0574 | 0.0103 | 0.0002 | 0.0009 | 0.0001 | 0.0001 |
| 19.78 to 20.61 | 0.0510 | 0.0436 | 0.0064 | 0.0001 | 0.0009 | 0.0000 | 0.0000 |
| 20.61 to 21.43 | 0.0440 | 0.0343 | 0.0063 | 0.0000 | 0.0033 | 0.0000 | 0.0000 |
| 21.43 to 22.26 | 0.0453 | 0.0335 | 0.0070 | 0.0000 | 0.0047 | 0.0000 | 0.0000 |
| 22.26 to 23.08 | 0.0498 | 0.0356 | 0.0139 | 0.0000 | 0.0002 | 0.0000 | 0.0000 |
| 23.08 to 23.90 | 0.0444 | 0.0313 | 0.0130 | 0.0000 | 0.0001 | 0.0000 | 0.0000 |
| 23.90 to 24.73 | 0.0542 | 0.0362 | 0.0179 | 0.0000 | 0.0001 | 0.0000 | 0.0000 |

#### Heat capacity and entropy

With x = hν/kT, a mode adds k·x²eˣ/(eˣ − 1)² to the heat capacity, k[x/(eˣ − 1) − ln(1 − e⁻ˣ)] to the entropy, and hν/2 + kT ln(1 − e⁻ˣ) to the free energy. These are averaged over the mesh, and given per atom. The mean square frequency is 127.11 THz², which corresponds to a Debye temperature of (h/k)·√(5⟨ν²⟩/3) = 699 K.

| T (K) | Free energy (meV) | Energy (meV) | Entropy (k) | Cv (k) | Cv (J/(g K)) |
| --- | --- | --- | --- | --- | --- |
| 0 | 57.92 | 57.92 | 0.0000 | 0.0000 | 0.0000 |
| 30 | 57.83 | 58.12 | 0.1139 | 0.2456 | 0.0617 |
| 40 | 57.69 | 58.40 | 0.2046 | 0.3926 | 0.0987 |
| 50 | 57.47 | 58.80 | 0.3082 | 0.5422 | 0.1363 |
| 75 | 56.50 | 60.36 | 0.5971 | 0.9013 | 0.2265 |
| 100 | 54.89 | 62.65 | 0.9006 | 1.2144 | 0.3052 |
| 125 | 52.63 | 65.56 | 1.2004 | 1.4745 | 0.3706 |
| 150 | 49.73 | 68.97 | 1.4889 | 1.6896 | 0.4246 |
| 200 | 42.14 | 77.00 | 2.0228 | 2.0186 | 0.5073 |
| 250 | 32.38 | 86.23 | 2.4997 | 2.2510 | 0.5657 |
| 300 | 20.67 | 96.31 | 2.9256 | 2.4171 | 0.6075 |
| 350 | 7.23 | 106.99 | 3.3077 | 2.5376 | 0.6377 |
| 400 | −7.78 | 118.13 | 3.6527 | 2.6264 | 0.6601 |
| 450 | −24.20 | 129.59 | 3.9660 | 2.6931 | 0.6768 |
| 500 | −41.92 | 141.31 | 4.2526 | 2.7442 | 0.6896 |
| 600 | −80.80 | 165.29 | 4.7597 | 2.8153 | 0.7075 |
| 700 | −123.75 | 189.76 | 5.1973 | 2.8609 | 0.7190 |
| 800 | −170.22 | 214.56 | 5.5815 | 2.8918 | 0.7267 |
| 900 | −219.82 | 239.57 | 5.9234 | 2.9135 | 0.7322 |
| 1000 | −272.21 | 264.75 | 6.2312 | 2.9294 | 0.7362 |

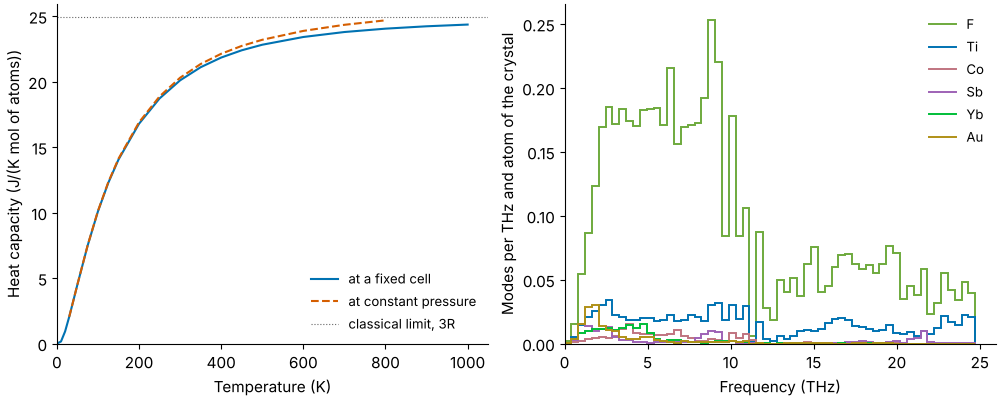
The lattice's heat capacity in S22 (left), and the density of the phonons from which it comes, divided among the elements by their shares of each mode's kinetic energy (right). The curve at constant pressure ends before the strain from warming passes 1.7% in the mean or 3% in one direction.

#### Stiffness

The cell was strained by ±0.6% in each of the six Voigt directions, with shears as engineering strains, and its atoms were relaxed each time. x, y and z are the Cartesian axes in which the conventional cell's unit vectors are a = (1.000, 0.000, 0.004), b = (0.119, 0.993, 0.005), c = (0.131, 0.458, 0.879). Stresses are in GPa, and positive in tension.

| Strain | xx | yy | zz | yz | xz | xy | Energy (meV/atom) | Largest shift (Å) |
| --- | --- | --- | --- | --- | --- | --- | --- | --- |
| +xx | 0.286 | 0.085 | 0.154 | −0.016 | −0.022 | 0.009 | 0.077 | 0.031 |
| −xx | −0.295 | −0.090 | −0.155 | 0.018 | 0.020 | −0.011 | 0.079 | 0.030 |
| +yy | 0.084 | 0.214 | 0.096 | −0.009 | −0.023 | 0.023 | 0.059 | 0.036 |
| −yy | −0.090 | −0.234 | −0.101 | 0.009 | 0.023 | −0.024 | 0.062 | 0.034 |
| +zz | 0.154 | 0.094 | 0.358 | −0.012 | −0.027 | 0.011 | 0.095 | 0.048 |
| −zz | −0.155 | −0.104 | −0.355 | 0.017 | 0.027 | −0.011 | 0.095 | 0.052 |
| +yz | −0.017 | −0.009 | −0.014 | 0.065 | −0.001 | 0.017 | 0.020 | 0.023 |
| −yz | 0.017 | 0.008 | 0.014 | −0.064 | 0.001 | −0.016 | 0.020 | 0.023 |
| +xz | −0.021 | −0.024 | −0.029 | −0.001 | 0.168 | 0.022 | 0.046 | 0.022 |
| −xz | 0.020 | 0.022 | 0.026 | 0.002 | −0.167 | −0.021 | 0.046 | 0.022 |
| +xy | 0.010 | 0.023 | 0.011 | 0.017 | 0.021 | 0.075 | 0.022 | 0.022 |
| −xy | −0.010 | −0.024 | −0.012 | −0.017 | −0.022 | −0.074 | 0.022 | 0.022 |

Each column of the stiffness is the difference between two such stresses over 0.012. So C₁₁ = (0.286 − (−0.295))/0.012 = 48.4 GPa. Making the matrix symmetric and giving it the relaxed structure's symmetry changes no entry by more than 0.1 GPa.

| C (GPa) | xx | yy | zz | yz | xz | xy |
| --- | --- | --- | --- | --- | --- | --- |
| xx | 48.4 | 14.6 | 25.8 | −2.8 | −3.5 | 1.7 |
| yy | 14.6 | 37.3 | 16.4 | −1.5 | −3.8 | 3.9 |
| zz | 25.8 | 16.4 | 59.4 | −2.4 | −4.6 | 1.9 |
| yz | −2.8 | −1.5 | −2.4 | 10.8 | −0.2 | 2.8 |
| xz | −3.5 | −3.8 | −4.6 | −0.2 | 27.9 | 3.5 |
| xy | 1.7 | 3.9 | 1.9 | 2.8 | 3.5 | 12.5 |

Its least eigenvalue is 7.7 GPa, so it resists every strain. Its inverse is the compliance S, and one over the sum of S's upper left nine entries is the static bulk modulus under even pressure, 24.5 GPa.

#### Grüneisen parameters

The force constants were calculated again in each of the twelve strained cells. A mode with eigenvector e and angular frequency ω then has γᵢ = −⟨e|∂D/∂εᵢ|e⟩/(2ω²) = −∂ln ω/∂εᵢ, where D is the dynamical matrix, and its volume parameter is the mean of γ along x, y and z. The optical modes at Γ are these. Modes within 0.005 THz share their mean. No separate long-range electric term is added to the phonons, so the splitting of longitudinal from transverse optical modes is missing at Γ and rough near it.

| Mode | THz | Mostly | γ xx | γ yy | γ zz | γ volume |
| --- | --- | --- | --- | --- | --- | --- |
| 4 | 1.17 | F 49% | 0.87 | 4.45 | −0.88 | 1.48 |
| 5 | 1.40 | F 78% | 0.79 | 3.40 | −0.21 | 1.33 |
| 6 | 1.51 | F 49% | 0.83 | 1.31 | 2.13 | 1.42 |
| 7 | 1.58 | F 54% | 1.77 | 3.25 | −0.34 | 1.56 |
| 8 | 1.66 | F 62% | 0.82 | 1.60 | 0.07 | 0.83 |
| 9 | 1.76 | F 64% | −0.21 | 0.47 | −0.67 | −0.14 |
| 10 | 1.80 | F 65% | 1.02 | 2.11 | −0.11 | 1.01 |
| 11 | 1.97 | F 63% | 1.62 | 1.67 | 0.51 | 1.27 |
| 12 | 2.15 | F 74% | 0.99 | 0.26 | 0.89 | 0.71 |
| 13 | 2.17 | F 75% | 0.89 | −0.13 | −0.57 | 0.06 |
| 14 | 2.31 | F 78% | 0.37 | 2.90 | 0.43 | 1.23 |
| 15 | 2.41 | F 70% | 0.86 | 1.43 | 0.60 | 0.96 |
| 16 | 2.60 | F 73% | 0.56 | 1.00 | 0.45 | 0.67 |
| 17 | 2.66 | F 67% | 0.99 | 2.09 | 1.29 | 1.46 |
| 18 | 2.80 | F 80% | 1.96 | 0.84 | 1.80 | 1.54 |
| 19 | 2.83 | F 83% | 1.04 | 0.79 | 0.67 | 0.83 |
| 20 | 2.87 | F 78% | 0.93 | 1.67 | 0.69 | 1.10 |
| 21 | 2.97 | F 74% | 0.53 | 0.50 | 0.50 | 0.51 |
| 22 | 2.98 | F 77% | 0.46 | 0.98 | 0.47 | 0.63 |
| 23 | 3.08 | F 64% | 0.54 | 1.70 | 0.61 | 0.95 |
| 24 | 3.27 | F 77% | 0.46 | 0.57 | −0.03 | 0.33 |
| 25 | 3.31 | F 72% | 1.12 | 1.95 | 2.13 | 1.73 |
| 26 | 3.49 | F 81% | 0.26 | 0.13 | 0.87 | 0.42 |
| 27 | 3.50 | F 82% | 1.14 | 1.20 | 0.77 | 1.04 |
| 28 | 3.64 | F 83% | 0.82 | 0.85 | 0.42 | 0.70 |
| 29 | 3.76 | F 66% | 0.51 | 0.82 | 1.31 | 0.88 |
| 30 | 3.77 | F 73% | 0.33 | 1.25 | 0.63 | 0.74 |
| 31 | 3.88 | F 82% | 0.63 | 0.78 | 0.79 | 0.73 |
| 32 | 3.94 | F 82% | 1.37 | 1.05 | 0.99 | 1.14 |
| 33 | 4.09 | F 64% | 0.07 | 0.33 | 0.68 | 0.36 |
| 34 | 4.21 | F 77% | 0.49 | 1.02 | 0.57 | 0.69 |
| 35 | 4.29 | F 83% | 1.27 | 0.95 | 1.11 | 1.11 |
| 36 | 4.38 | F 85% | 0.63 | 0.53 | 0.75 | 0.64 |
| 37 | 4.44 | F 85% | 0.23 | 0.52 | 0.89 | 0.54 |
| 38 | 4.52 | F 79% | 0.91 | 0.56 | 0.65 | 0.71 |
| 39 | 4.72 | F 73% | 0.29 | 0.74 | 0.48 | 0.50 |
| 40 | 4.78 | F 81% | 0.39 | 0.55 | 0.67 | 0.54 |
| 41 | 4.96 | F 82% | 1.06 | 0.59 | 1.29 | 0.98 |
| 42 | 5.08 | F 87% | 0.20 | 0.44 | 0.54 | 0.39 |
| 43 | 5.10 | F 89% | 0.17 | 0.45 | −0.04 | 0.19 |
| 44 | 5.16 | F 76% | 0.33 | 0.47 | 0.50 | 0.43 |
| 45 | 5.27 | F 76% | −0.01 | 0.27 | 1.06 | 0.44 |
| 46 | 5.33 | F 82% | 0.26 | 0.78 | 0.47 | 0.50 |
| 47 | 5.46 | F 79% | 0.42 | 0.45 | 0.61 | 0.49 |
| 48 | 5.63 | F 87% | 0.80 | 0.28 | 0.45 | 0.51 |
| 49 | 5.69 | F 85% | 0.57 | 0.34 | 0.48 | 0.46 |
| 50 | 5.79 | F 89% | 0.53 | 0.07 | 0.29 | 0.30 |
| 51 | 6.02 | F 90% | 0.78 | 1.01 | 0.96 | 0.91 |
| 52 | 6.09 | F 86% | 0.58 | 0.46 | 0.54 | 0.53 |
| 53 | 6.20 | F 79% | 0.10 | 0.18 | 0.31 | 0.19 |
| 54 | 6.30 | F 89% | 0.43 | 0.59 | 0.29 | 0.44 |
| 55 | 6.34 | F 88% | 0.35 | 0.77 | 0.92 | 0.68 |
| 56 | 6.38 | F 81% | 0.92 | 0.72 | 0.59 | 0.74 |
| 57 | 6.49 | F 84% | 0.86 | 0.83 | 0.74 | 0.81 |
| 58 | 6.58 | F 90% | 0.53 | 0.45 | 0.58 | 0.52 |
| 59 | 6.69 | F 74% | 0.30 | 0.53 | 0.07 | 0.30 |
| 60 | 6.90 | F 79% | 0.20 | 0.45 | 0.31 | 0.32 |
| 61 | 7.02 | F 85% | 0.52 | 0.34 | 0.72 | 0.53 |
| 62 | 7.05 | F 81% | 0.29 | 0.21 | 0.28 | 0.26 |
| 63 | 7.11 | F 84% | 0.21 | 0.08 | −0.01 | 0.09 |
| 64 | 7.26 | F 86% | 0.58 | 0.26 | 0.17 | 0.34 |
| 65 | 7.37 | F 89% | 0.55 | 0.29 | 0.33 | 0.39 |
| 66 | 7.45 | F 79% | 0.23 | −0.03 | 0.41 | 0.20 |
| 67 | 7.61 | F 85% | 0.13 | 0.39 | 0.41 | 0.31 |
| 68 | 7.68 | F 88% | 0.37 | 0.53 | 0.39 | 0.43 |
| 69 | 7.76 | F 83% | 0.46 | 0.41 | 0.65 | 0.51 |
| 70 | 7.83 | F 78% | 0.65 | 0.18 | 0.22 | 0.35 |
| 71 | 7.90 | F 87% | 0.09 | 0.09 | 0.08 | 0.09 |
| 72 | 8.17 | F 83% | 0.30 | 0.21 | 0.21 | 0.24 |
| 73 | 8.23 | F 87% | 0.15 | 0.37 | 0.21 | 0.24 |
| 74 | 8.29 | F 84% | 0.92 | 0.15 | 0.60 | 0.55 |
| 75 | 8.46 | F 80% | 0.14 | 0.16 | 0.28 | 0.19 |
| 76 | 8.56 | F 86% | 0.01 | 0.28 | 0.15 | 0.15 |
| 77 | 8.62 | F 88% | 0.20 | 0.18 | 0.19 | 0.19 |
| 78 | 8.64 | F 80% | 0.10 | 0.18 | 0.28 | 0.18 |
| 79 | 8.73 | F 91% | 0.50 | 0.20 | 0.15 | 0.28 |
| 80 | 8.94 | F 81% | 0.65 | 0.06 | 0.38 | 0.36 |
| 81 | 8.97 | F 83% | 0.26 | 0.34 | 0.29 | 0.30 |
| 82 | 9.06 | F 86% | 0.47 | 0.38 | 0.53 | 0.46 |
| 83 | 9.12 | F 87% | 0.54 | 0.30 | 0.30 | 0.38 |
| 84 | 9.15 | F 83% | 0.45 | 0.24 | 0.21 | 0.30 |
| 85 | 9.29 | F 84% | 0.56 | 0.70 | 0.53 | 0.60 |
| 86 | 9.41 | F 88% | 0.28 | 0.14 | 0.49 | 0.30 |
| 87 | 9.48 | F 79% | 0.61 | 0.30 | 0.59 | 0.50 |
| 88 | 9.49 | F 75% | 0.83 | 0.48 | 0.74 | 0.68 |
| 89 | 9.58 | F 72% | 0.47 | 0.17 | 0.27 | 0.30 |
| 90 | 9.78 | F 76% | 0.47 | 0.43 | 0.36 | 0.42 |
| 91 | 9.95 | F 84% | 0.29 | 0.40 | 0.09 | 0.26 |
| 92 | 10.01 | F 80% | 0.50 | 0.18 | 0.21 | 0.29 |
| 93 | 10.03 | F 69% | 0.93 | 0.39 | 0.39 | 0.57 |
| 94 | 10.24 | F 79% | 0.42 | 0.36 | 0.51 | 0.43 |
| 95 | 10.31 | F 74% | 0.73 | 0.27 | 0.18 | 0.39 |
| 96 | 10.57 | F 57% | 0.44 | 0.09 | 0.71 | 0.41 |
| 97 | 10.68 | F 80% | 0.56 | 0.22 | 0.35 | 0.38 |
| 98 | 10.73 | F 83% | 0.70 | 0.42 | 0.35 | 0.49 |
| 99 | 10.82 | F 80% | 0.30 | 0.28 | 0.13 | 0.24 |
| 100 | 11.58 | F 72% | 0.25 | 0.01 | 0.51 | 0.25 |
| 101 | 11.71 | F 94% | 0.36 | 0.45 | 0.05 | 0.28 |
| 102 | 12.46 | F 90% | −0.23 | 0.51 | −0.60 | −0.11 |
| 103 | 12.88 | F 89% | 0.60 | 0.17 | 0.90 | 0.55 |
| 104 | 13.16 | F 90% | 0.54 | 0.40 | 1.46 | 0.80 |
| 105 | 13.46 | F 92% | 0.42 | 0.80 | 1.36 | 0.86 |
| 106 | 14.10 | F 83% | 0.93 | 0.27 | 1.23 | 0.81 |
| 107 | 14.45 | F 92% | 0.86 | 0.66 | 0.31 | 0.61 |
| 108 | 14.59 | F 74% | 0.54 | −0.06 | 1.32 | 0.60 |
| 109 | 14.80 | F 91% | 0.48 | 0.25 | 0.76 | 0.50 |
| 110 | 15.15 | F 85% | 0.33 | 0.25 | 1.27 | 0.62 |
| 111 | 15.87 | F 65% | 0.47 | 0.01 | 1.11 | 0.53 |
| 112 | 15.99 | F 77% | 0.41 | 0.51 | 0.58 | 0.50 |
| 113 | 16.41 | F 73% | 0.62 | 0.39 | 0.44 | 0.48 |
| 114 | 16.50 | F 84% | 0.65 | 0.52 | 0.64 | 0.60 |
| 115 | 16.73 | F 77% | 0.51 | 0.44 | 0.65 | 0.54 |
| 116 | 16.86 | F 71% | 0.69 | 0.37 | 0.60 | 0.55 |
| 117 | 17.36 | F 87% | 0.43 | 0.41 | 0.47 | 0.44 |
| 118 | 17.71 | F 73% | 0.50 | 0.17 | 0.36 | 0.34 |
| 119 | 18.05 | F 82% | 0.39 | 0.53 | 0.52 | 0.48 |
| 120 | 18.20 | F 81% | 0.18 | 0.21 | 0.14 | 0.18 |
| 121 | 18.51 | F 83% | 0.43 | 0.28 | 0.45 | 0.39 |
| 122 | 18.64 | F 75% | 0.29 | 0.20 | 0.43 | 0.30 |
| 123 | 19.31 | F 82% | 0.36 | 0.20 | 0.45 | 0.34 |
| 124 | 19.44 | F 81% | 0.34 | 0.18 | 0.41 | 0.31 |
| 125 | 19.50 | F 89% | 0.33 | 0.18 | 0.45 | 0.32 |
| 126 | 20.08 | F 94% | 0.30 | 0.26 | 0.26 | 0.27 |
| 127 | 20.25 | F 81% | 0.23 | 0.13 | 0.32 | 0.23 |
| 128 | 20.63 | F 87% | 0.23 | 0.19 | 0.13 | 0.18 |
| 129 | 21.19 | F 76% | 0.34 | 0.21 | 0.26 | 0.27 |
| 130 | 21.32 | F 71% | 0.13 | 0.01 | 0.04 | 0.06 |
| 131 | 21.74 | F 78% | 0.07 | 0.02 | −0.04 | 0.02 |
| 132 | 22.39 | F 72% | 0.19 | −0.03 | −0.03 | 0.04 |
| 133 | 22.67 | F 73% | −0.11 | −0.11 | 0.00 | −0.07 |
| 134 | 22.80 | F 71% | −0.01 | −0.05 | 0.02 | −0.02 |
| 135 | 23.21 | F 71% | 0.02 | 0.04 | 0.02 | 0.03 |
| 136 | 23.85 | F 70% | 0.09 | 0.04 | 0.14 | 0.09 |
| 137 | 23.96 | F 70% | 0.10 | 0.10 | 0.07 | 0.09 |
| 138 | 24.62 | F 66% | 0.01 | 0.11 | −0.13 | 0.00 |

Over the whole mesh, with the branches numbered by frequency at each wave vector:

| Branch | Range (THz) | Mean γ | Its standard deviation | Heat capacity at 300 K (k) | Mostly |
| --- | --- | --- | --- | --- | --- |
| 1 | 0.14 to 1.23 | 0.66 | 0.86 | 0.998 | F 49% |
| 2 | 0.26 to 1.31 | 0.46 | 0.45 | 0.998 | F 49% |
| 3 | 0.40 to 1.47 | 0.80 | 0.55 | 0.997 | F 50% |
| 4 | 1.05 to 1.64 | 0.82 | 0.42 | 0.996 | F 52% |
| 5 | 1.20 to 1.74 | 0.80 | 0.44 | 0.995 | F 54% |
| 6 | 1.35 to 1.83 | 0.89 | 0.39 | 0.995 | F 54% |
| 7 | 1.46 to 1.94 | 0.90 | 0.48 | 0.994 | F 55% |
| 8 | 1.56 to 2.00 | 0.73 | 0.38 | 0.993 | F 58% |
| 9 | 1.69 to 2.11 | 0.87 | 0.38 | 0.992 | F 64% |
| 10 | 1.81 to 2.20 | 0.80 | 0.37 | 0.991 | F 67% |
| 11 | 1.95 to 2.28 | 0.75 | 0.31 | 0.990 | F 69% |
| 12 | 2.09 to 2.36 | 0.70 | 0.28 | 0.989 | F 70% |
| 13 | 2.18 to 2.46 | 0.74 | 0.32 | 0.989 | F 70% |
| 14 | 2.26 to 2.54 | 0.84 | 0.31 | 0.988 | F 72% |
| 15 | 2.34 to 2.62 | 0.80 | 0.27 | 0.987 | F 71% |
| 16 | 2.44 to 2.69 | 0.91 | 0.27 | 0.986 | F 71% |
| 17 | 2.53 to 2.77 | 0.98 | 0.24 | 0.985 | F 71% |
| 18 | 2.64 to 2.84 | 0.95 | 0.22 | 0.984 | F 72% |
| 19 | 2.73 to 2.92 | 0.96 | 0.25 | 0.983 | F 73% |
| 20 | 2.80 to 2.96 | 0.94 | 0.26 | 0.982 | F 72% |
| 21 | 2.91 to 3.12 | 0.99 | 0.26 | 0.981 | F 76% |
| 22 | 3.01 to 3.20 | 0.99 | 0.20 | 0.980 | F 77% |
| 23 | 3.05 to 3.32 | 0.83 | 0.18 | 0.978 | F 77% |
| 24 | 3.18 to 3.38 | 0.85 | 0.21 | 0.977 | F 78% |
| 25 | 3.29 to 3.44 | 0.75 | 0.20 | 0.976 | F 80% |
| 26 | 3.40 to 3.56 | 0.73 | 0.21 | 0.975 | F 79% |
| 27 | 3.48 to 3.65 | 0.79 | 0.21 | 0.973 | F 76% |
| 28 | 3.58 to 3.73 | 0.82 | 0.17 | 0.972 | F 77% |
| 29 | 3.69 to 3.82 | 0.74 | 0.15 | 0.970 | F 77% |
| 30 | 3.76 to 3.93 | 0.78 | 0.14 | 0.969 | F 75% |
| 31 | 3.85 to 4.03 | 0.76 | 0.13 | 0.968 | F 74% |
| 32 | 3.95 to 4.15 | 0.82 | 0.18 | 0.966 | F 77% |
| 33 | 4.02 to 4.23 | 0.93 | 0.18 | 0.964 | F 78% |
| 34 | 4.16 to 4.33 | 0.99 | 0.18 | 0.963 | F 79% |
| 35 | 4.25 to 4.39 | 0.68 | 0.18 | 0.961 | F 80% |
| 36 | 4.34 to 4.51 | 0.70 | 0.19 | 0.959 | F 79% |
| 37 | 4.44 to 4.63 | 0.60 | 0.16 | 0.957 | F 81% |
| 38 | 4.53 to 4.74 | 0.56 | 0.17 | 0.955 | F 77% |
| 39 | 4.62 to 4.79 | 0.59 | 0.11 | 0.954 | F 79% |
| 40 | 4.77 to 4.90 | 0.65 | 0.13 | 0.952 | F 79% |
| 41 | 4.85 to 5.01 | 0.72 | 0.15 | 0.950 | F 80% |
| 42 | 4.95 to 5.08 | 0.72 | 0.15 | 0.948 | F 79% |
| 43 | 5.05 to 5.17 | 0.56 | 0.18 | 0.946 | F 84% |
| 44 | 5.16 to 5.27 | 0.42 | 0.14 | 0.944 | F 83% |
| 45 | 5.24 to 5.39 | 0.46 | 0.11 | 0.942 | F 81% |
| 46 | 5.33 to 5.49 | 0.45 | 0.09 | 0.940 | F 82% |
| 47 | 5.43 to 5.58 | 0.51 | 0.08 | 0.938 | F 83% |
| 48 | 5.58 to 5.69 | 0.47 | 0.07 | 0.935 | F 88% |
| 49 | 5.63 to 5.77 | 0.45 | 0.08 | 0.933 | F 88% |
| 50 | 5.72 to 5.87 | 0.37 | 0.14 | 0.931 | F 87% |
| 51 | 5.84 to 6.06 | 0.54 | 0.18 | 0.928 | F 87% |
| 52 | 5.98 to 6.14 | 0.48 | 0.13 | 0.925 | F 83% |
| 53 | 6.07 to 6.23 | 0.50 | 0.12 | 0.923 | F 84% |
| 54 | 6.17 to 6.32 | 0.58 | 0.14 | 0.921 | F 86% |
| 55 | 6.25 to 6.43 | 0.53 | 0.12 | 0.919 | F 86% |
| 56 | 6.30 to 6.52 | 0.56 | 0.11 | 0.917 | F 86% |
| 57 | 6.36 to 6.59 | 0.53 | 0.12 | 0.915 | F 87% |
| 58 | 6.52 to 6.65 | 0.57 | 0.13 | 0.913 | F 84% |
| 59 | 6.57 to 6.86 | 0.46 | 0.15 | 0.910 | F 81% |
| 60 | 6.69 to 6.96 | 0.43 | 0.18 | 0.906 | F 79% |
| 61 | 6.81 to 7.05 | 0.36 | 0.14 | 0.903 | F 84% |
| 62 | 6.92 to 7.17 | 0.45 | 0.14 | 0.901 | F 86% |
| 63 | 6.99 to 7.23 | 0.38 | 0.15 | 0.899 | F 85% |
| 64 | 7.14 to 7.37 | 0.38 | 0.11 | 0.895 | F 85% |
| 65 | 7.29 to 7.44 | 0.32 | 0.10 | 0.892 | F 87% |
| 66 | 7.38 to 7.57 | 0.40 | 0.12 | 0.889 | F 83% |
| 67 | 7.47 to 7.67 | 0.29 | 0.11 | 0.886 | F 85% |
| 68 | 7.63 to 7.76 | 0.39 | 0.10 | 0.883 | F 86% |
| 69 | 7.74 to 7.86 | 0.32 | 0.09 | 0.880 | F 86% |
| 70 | 7.83 to 7.92 | 0.25 | 0.14 | 0.878 | F 86% |
| 71 | 7.89 to 8.07 | 0.34 | 0.19 | 0.876 | F 86% |
| 72 | 8.01 to 8.25 | 0.32 | 0.12 | 0.871 | F 85% |
| 73 | 8.09 to 8.35 | 0.37 | 0.11 | 0.868 | F 85% |
| 74 | 8.29 to 8.44 | 0.26 | 0.08 | 0.864 | F 86% |
| 75 | 8.41 to 8.55 | 0.23 | 0.08 | 0.860 | F 88% |
| 76 | 8.51 to 8.61 | 0.21 | 0.04 | 0.857 | F 88% |
| 77 | 8.56 to 8.70 | 0.23 | 0.06 | 0.855 | F 86% |
| 78 | 8.61 to 8.79 | 0.23 | 0.07 | 0.853 | F 86% |
| 79 | 8.72 to 8.84 | 0.29 | 0.07 | 0.851 | F 85% |
| 80 | 8.78 to 8.92 | 0.31 | 0.09 | 0.848 | F 81% |
| 81 | 8.87 to 8.99 | 0.34 | 0.07 | 0.846 | F 85% |
| 82 | 8.91 to 9.06 | 0.34 | 0.06 | 0.844 | F 86% |
| 83 | 8.99 to 9.13 | 0.29 | 0.05 | 0.842 | F 85% |
| 84 | 9.06 to 9.24 | 0.34 | 0.06 | 0.839 | F 85% |
| 85 | 9.16 to 9.35 | 0.38 | 0.07 | 0.836 | F 85% |
| 86 | 9.26 to 9.44 | 0.35 | 0.10 | 0.833 | F 79% |
| 87 | 9.35 to 9.49 | 0.54 | 0.09 | 0.830 | F 80% |
| 88 | 9.39 to 9.57 | 0.44 | 0.12 | 0.829 | F 80% |
| 89 | 9.51 to 9.72 | 0.48 | 0.11 | 0.825 | F 78% |
| 90 | 9.77 to 9.93 | 0.39 | 0.07 | 0.816 | F 80% |
| 91 | 9.89 to 9.99 | 0.34 | 0.07 | 0.814 | F 83% |
| 92 | 9.95 to 10.06 | 0.35 | 0.06 | 0.811 | F 83% |
| 93 | 10.05 to 10.16 | 0.51 | 0.07 | 0.808 | F 73% |
| 94 | 10.22 to 10.33 | 0.49 | 0.04 | 0.803 | F 79% |
| 95 | 10.33 to 10.50 | 0.45 | 0.03 | 0.797 | F 74% |
| 96 | 10.54 to 10.76 | 0.35 | 0.02 | 0.789 | F 81% |
| 97 | 10.67 to 10.81 | 0.36 | 0.08 | 0.786 | F 77% |
| 98 | 10.74 to 10.92 | 0.40 | 0.06 | 0.783 | F 71% |
| 99 | 10.81 to 11.20 | 0.33 | 0.04 | 0.778 | F 64% |
| 100 | 11.56 to 11.65 | 0.25 | 0.01 | 0.756 | F 84% |
| 101 | 11.70 to 11.79 | 0.28 | 0.02 | 0.751 | F 82% |
| 102 | 12.21 to 12.56 | −0.20 | 0.04 | 0.729 | F 89% |
| 103 | 12.88 to 13.15 | 0.61 | 0.02 | 0.705 | F 89% |
| 104 | 13.18 to 13.75 | 0.80 | 0.02 | 0.688 | F 89% |
| 105 | 13.43 to 13.92 | 0.83 | 0.03 | 0.679 | F 91% |
| 106 | 14.09 to 14.52 | 0.75 | 0.05 | 0.661 | F 78% |
| 107 | 14.46 to 15.03 | 0.60 | 0.04 | 0.644 | F 86% |
| 108 | 14.61 to 15.16 | 0.56 | 0.04 | 0.637 | F 85% |
| 109 | 14.79 to 15.42 | 0.50 | 0.05 | 0.629 | F 87% |
| 110 | 15.16 to 15.71 | 0.56 | 0.04 | 0.615 | F 77% |
| 111 | 15.74 to 16.01 | 0.51 | 0.04 | 0.600 | F 74% |
| 112 | 15.99 to 16.34 | 0.55 | 0.06 | 0.588 | F 75% |
| 113 | 16.30 to 16.63 | 0.56 | 0.06 | 0.578 | F 76% |
| 114 | 16.52 to 16.79 | 0.51 | 0.09 | 0.570 | F 78% |
| 115 | 16.75 to 17.13 | 0.50 | 0.04 | 0.560 | F 74% |
| 116 | 16.87 to 17.33 | 0.47 | 0.05 | 0.552 | F 80% |
| 117 | 17.29 to 17.63 | 0.44 | 0.04 | 0.544 | F 82% |
| 118 | 17.56 to 17.92 | 0.44 | 0.05 | 0.532 | F 77% |
| 119 | 17.87 to 18.25 | 0.31 | 0.08 | 0.521 | F 80% |
| 120 | 18.15 to 18.51 | 0.27 | 0.07 | 0.510 | F 82% |
| 121 | 18.42 to 18.77 | 0.34 | 0.06 | 0.502 | F 83% |
| 122 | 18.66 to 19.18 | 0.35 | 0.05 | 0.490 | F 83% |
| 123 | 19.05 to 19.41 | 0.33 | 0.03 | 0.480 | F 85% |
| 124 | 19.33 to 19.57 | 0.35 | 0.04 | 0.472 | F 82% |
| 125 | 19.52 to 20.05 | 0.34 | 0.07 | 0.464 | F 83% |
| 126 | 19.96 to 20.26 | 0.23 | 0.05 | 0.451 | F 89% |
| 127 | 20.06 to 20.50 | 0.23 | 0.04 | 0.445 | F 84% |
| 128 | 20.55 to 20.87 | 0.27 | 0.05 | 0.430 | F 78% |
| 129 | 20.95 to 21.17 | 0.20 | 0.02 | 0.419 | F 79% |
| 130 | 21.32 to 21.74 | 0.04 | 0.04 | 0.403 | F 74% |
| 131 | 21.68 to 22.03 | 0.03 | 0.01 | 0.395 | F 74% |
| 132 | 22.20 to 22.53 | 0.05 | 0.02 | 0.379 | F 71% |
| 133 | 22.66 to 22.97 | −0.04 | 0.02 | 0.365 | F 72% |
| 134 | 22.82 to 23.33 | 0.01 | 0.02 | 0.357 | F 71% |
| 135 | 23.23 to 23.64 | 0.05 | 0.01 | 0.346 | F 71% |
| 136 | 23.78 to 24.06 | 0.06 | 0.01 | 0.334 | F 69% |
| 137 | 23.97 to 24.51 | 0.07 | 0.02 | 0.326 | F 67% |
| 138 | 24.44 to 24.73 | 0.00 | 0.03 | 0.316 | F 65% |

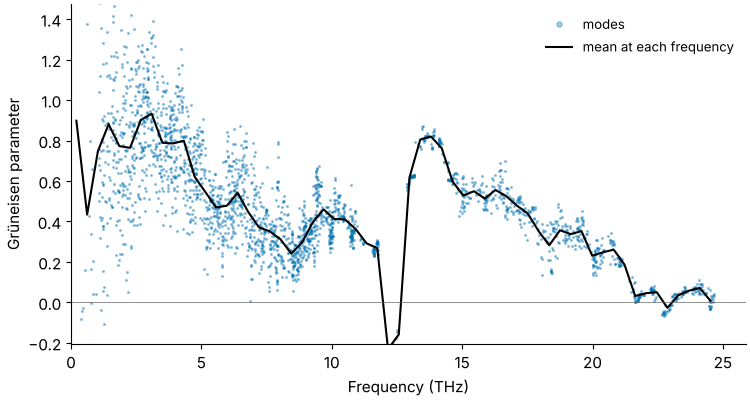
The volume Grüneisen parameters of 2,500 modes of S22 picked at random from the mesh, of which 33 lie outside the plot. A positive one softens as the crystal swells. Modes with a negative one hold 1.6% of the heat capacity at 300 K.

#### Expansion to first order

Warming at a fixed cell builds up a thermal pressure, positive in compression, whose slope with temperature is Σ c·γᵢ/V over the modes, where c is a mode's heat capacity. Letting the cell yield turns that into α = S·Σ c·γ/V. At 300 K, Cv = 2.4171 k per atom and V = 13.811 Å³ per atom, so Cv/V = 2.4163 MPa/K.

| Direction | γ, weighted by heat capacity | Thermal pressure's slope (MPa/K) | α (10⁻⁶/K) |
| --- | --- | --- | --- |
| xx | 0.553 | 1.336 | 15.76 |
| yy | 0.616 | 1.488 | 32.89 |
| zz | 0.450 | 1.088 | 1.78 |
| yz | −0.153 | −0.371 | −23.61 |
| xz | −0.064 | −0.155 | 1.89 |
| xy | 0.006 | 0.015 | −6.74 |

The first three add up to a volume coefficient of 50.4×10⁻⁶/K, and the shears are engineering strains. The tensor's principal values are −2.2, 15.2, 37.4×10⁻⁶/K. Zero-point motion alone swells the static cell by 0.92% in volume. The heat capacity at constant pressure adds T·V·α·C·α, which is 0.0241 k per atom at 300 K.

| T (K) | γ = αBV/Cv | α along a (10⁻⁶/K) | along b | along c | α volume | Volume over the static one (%) | Cp (J/(K mol of atoms)) |
| --- | --- | --- | --- | --- | --- | --- | --- |
| 30 | 0.943 | 2.17 | 9.71 | −2.25 | 9.45 | 0.926 | 2.043 |
| 40 | 0.877 | 3.49 | 13.31 | −3.11 | 14.05 | 0.938 | 3.267 |
| 50 | 0.821 | 4.69 | 16.21 | −3.70 | 18.16 | 0.954 | 4.513 |
| 75 | 0.715 | 7.18 | 21.26 | −4.44 | 26.30 | 1.010 | 7.511 |
| 100 | 0.649 | 9.15 | 24.39 | −4.52 | 32.18 | 1.084 | 10.128 |
| 125 | 0.608 | 10.71 | 26.49 | −4.24 | 36.61 | 1.170 | 12.309 |
| 150 | 0.581 | 11.96 | 27.97 | −3.78 | 40.06 | 1.266 | 14.117 |
| 200 | 0.546 | 13.76 | 29.87 | −2.73 | 45.00 | 1.480 | 16.895 |
| 250 | 0.525 | 14.96 | 31.01 | −1.84 | 48.25 | 1.713 | 18.871 |
| 300 | 0.511 | 15.77 | 31.75 | −1.15 | 50.43 | 1.960 | 20.298 |
| 350 | 0.501 | 16.33 | 32.24 | −0.64 | 51.95 | 2.216 | 21.344 |
| 400 | 0.495 | 16.74 | 32.59 | −0.26 | 53.04 | 2.479 | 22.127 |
| 450 | 0.490 | 17.04 | 32.84 | 0.02 | 53.83 | 2.746 | 22.726 |
| 500 | 0.486 | 17.26 | 33.03 | 0.24 | 54.43 | 3.017 | 23.194 |
| 600 | 0.481 | 17.57 | 33.28 | 0.54 | 55.25 | 3.566 | 23.872 |
| 700 | 0.477 | 17.76 | 33.44 | 0.73 | 55.76 | 4.121 | 24.338 |
| 800 | 0.475 | 17.89 | 33.54 | 0.86 | 56.11 | 4.680 | 24.679 |

Under 30 K the mesh is too coarse for the few modes that count. By 900 K the strain from warming has passed 1.7% in the mean or 3% in one direction, and a theory of first order gives no value.

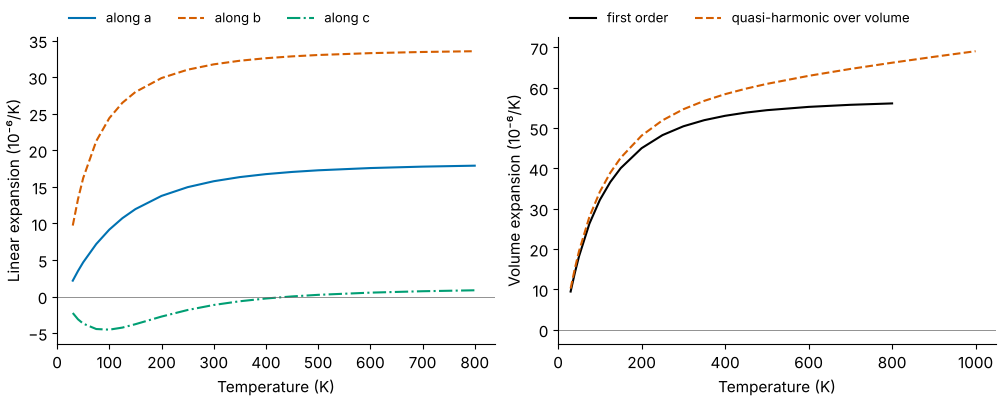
The coefficients of thermal expansion of S22, along the conventional cell's axes to first order (left) and of its volume (right). The first-order curves end before the strain from warming passes 1.7% in the mean or 3% in one direction. The quasi-harmonic curve ends where its least free energy leaves the volumes in the fit, or at 1,000 K.

#### The quasi-harmonic approximation over volume

At each of these volumes the cell's shape and the atoms were relaxed in the static potential, and the phonons were calculated again. Energies are in meV per atom, the static one being measured from the static minimum.

| Change (%) | Volume (Å³/atom) | Static energy | Static pressure (GPa) | Lowest mode (THz) | Mean (THz) | Phonons' free energy at 0 K | 300 K | 600 K | 900 K | In the fit |
| --- | --- | --- | --- | --- | --- | --- | --- | --- | --- | --- |
| −3.5 | 13.328 | 1.41 | 0.977 | 0.19 | 9.456 | 58.66 | 22.23 | −77.98 | −215.68 | yes |
| −2.0 | 13.535 | 0.44 | 0.526 | 0.17 | 9.402 | 58.32 | 21.53 | −79.24 | −217.52 | yes |
| −1.0 | 13.673 | 0.11 | 0.253 | 0.15 | 9.368 | 58.11 | 21.09 | −80.04 | −218.70 | yes |
| 0.0 | 13.811 | 0.00 | 0.000 | 0.15 | 9.336 | 57.92 | 20.67 | −80.80 | −219.82 | yes |
| 1.0 | 13.950 | 0.10 | −0.236 | 0.15 | 9.306 | 57.73 | 20.27 | −81.55 | −220.91 | yes |
| 2.0 | 14.088 | 0.40 | −0.458 | 0.13 | 9.276 | 57.55 | 19.86 | −82.28 | −221.99 | yes |
| 3.5 | 14.295 | 1.20 | −0.763 | 0.14 | 9.234 | 57.29 | 19.28 | −83.36 | −223.58 | yes |
| 5.0 | 14.502 | 2.36 | −1.038 | 0.13 | 9.194 | 57.04 | 18.69 | −84.44 | −225.19 | yes |
| 7.0 | 14.778 | 4.44 | −1.358 | 0.12 | 9.145 | 56.73 | 17.91 | −85.90 | −227.33 | yes |
| 9.5 | 15.123 | 7.74 | −1.687 | 0.15i | 9.085 | 56.36 | 16.76 | −88.08 | −230.58 | no |

Modes that are imaginary or under 0.1 THz are left out of the sums, and take their entropy with them. So the fit uses the longest run of volumes round the static one in which a real lowest mode keeps a third of its frequency, the share that is left out changes by under 0.05%, the cell relaxed, and the results lie on smooth curves.

The static energy is fitted by a third-order Birch–Murnaghan curve, which gives the calculated pressures within 0.01 GPa, and the phonons' free energy by a parabola, which misses it at 300 K by at most 0.021 meV per atom. Their sum F is least at the equilibrium volume. There B = V·∂²F/∂V², α = (∂s/∂V)/B with s the entropy, and Cp = Cv + T·V·B·α².

| T (K) | Volume (Å³/atom) | B (GPa) | α volume (10⁻⁶/K) | The same to first order | Cp (J/(K mol of atoms)) |
| --- | --- | --- | --- | --- | --- |
| 0 | 13.9389 | 24.1 | 0.0 | 0.0 | 0.000 |
| 50 | 13.9443 | 24.0 | 19.4 | 18.2 | 4.549 |
| 75 | 13.9527 | 23.9 | 28.0 | 26.3 | 7.548 |
| 100 | 13.9636 | 23.8 | 34.2 | 32.2 | 10.165 |
| 125 | 13.9766 | 23.7 | 38.9 | 36.6 | 12.344 |
| 150 | 13.9907 | 23.5 | 42.6 | 40.1 | 14.150 |
| 200 | 14.0227 | 23.2 | 48.1 | 45.0 | 16.922 |
| 250 | 14.0578 | 22.9 | 51.9 | 48.2 | 18.893 |
| 300 | 14.0955 | 22.6 | 54.7 | 50.4 | 20.313 |
| 350 | 14.1347 | 22.3 | 56.7 | 52.0 | 21.354 |
| 400 | 14.1756 | 22.0 | 58.4 | 53.0 | 22.131 |
| 450 | 14.2173 | 21.7 | 59.8 | 53.8 | 22.726 |
| 500 | 14.2605 | 21.4 | 61.0 | 54.4 | 23.190 |
| 600 | 14.3489 | 20.9 | 62.9 | 55.2 | 23.863 |
| 700 | 14.4410 | 20.3 | 64.7 | 55.8 | 24.327 |
| 800 | 14.5357 | 19.7 | 66.2 | 56.1 | 24.670 |
| 900 | 14.6335 | 19.2 | 67.7 | none | 24.939 |
| 1000 | 14.7340 | 18.6 | 69.1 | none | 25.161 |

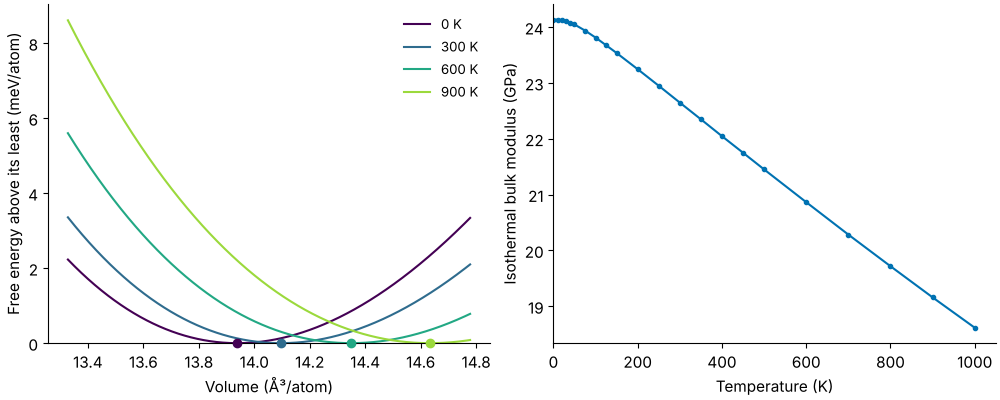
The fitted quasi-harmonic free energy of S22 against volume, each curve measured from its own lowest value, with a dot on each minimum that lies inside the range (left). The bulk modulus is the curvature at the minimum (right).

#### Error bars

The first-order calculation was repeated with a supercell of 1380 atoms, a mesh of 8×4×4 and strains of ±1.0%. Its lowest mode is 0.10i THz. At 300 K the two runs give the following.

| Run | α along a (10⁻⁶/K) | along b | along c | α volume | γ = αBV/Cv | Static B (GPa) | Cp (J/(K mol of atoms)) | Entropy (J/(K mol of atoms)) |
| --- | --- | --- | --- | --- | --- | --- | --- | --- |
| Main | 15.77 | 31.75 | −1.15 | 50.43 | 0.51 | 24.49 | 20.30 | 24.32 |
| Repeated | 15.92 | 31.74 | −0.87 | 50.78 | 0.51 | 24.49 | 20.30 | 24.33 |

The fit over volume was repeated without an outer volume.

| Fit | B (GPa) | α volume (10⁻⁶/K) |
| --- | --- | --- |
| All volumes | 22.65 | 54.66 |
| Without the smallest | 22.38 | 54.91 |
| Without the largest | 22.99 | 53.05 |

| Value | Source | Arithmetic | Change |
| --- | --- | --- | --- |
| Volume expansion, first order (10⁻⁶/K) | supercell, mesh and strain | 50.78 − 50.43 | 0.35 |
| Volume expansion, first order (10⁻⁶/K) | the two theories | 54.66 − 50.43 | 4.23 |
| Volume expansion, quasi-harmonic over volume (10⁻⁶/K) | the two theories | 50.43 − 54.66 | −4.23 |
| Volume expansion, quasi-harmonic over volume (10⁻⁶/K) | the fit's range | 53.05 − 54.66 | −1.61 |
| Grüneisen parameter, αBV/Cv | supercell, mesh and strain | 0.51 − 0.51 | 0.00 |
| Grüneisen parameter, αBV/Cv | the two theories | 4.23 × 0.0101, which is BV/Cv in 10⁶ K | 0.04 |
| Cp (J/(K mol of atoms)) | supercell, mesh and strain | 20.30 − 20.30 | 0.00 |
| Cp (J/(K mol of atoms)) | the expansion's bar | 2 × 4.24/54.83 × 0.20, which is Cp − Cv; 54.83 is the sum of the principal expansions without their signs | 0.03 |
| Vibrational entropy (J/(K mol of atoms)) | supercell, mesh and strain | 24.33 − 24.32 | 0.01 |
| Static bulk modulus (GPa) | supercell, mesh and strain | 24.49 − 24.49 | 0.00 |
| Bulk modulus, quasi-harmonic over volume (GPa) | the fit's range | 22.99 − 22.65 | 0.34 |

A value's bar is the root of the sum of the squares of its changes, and at least one in the last place that is printed.

### The polymorph's values

| At 300 K | Value | Error bar | The bar covers |
| --- | --- | --- | --- |
| Volume expansion, first order (10⁻⁶/K) | 50.4 | ±4.2 | supercell, mesh and strain; the two theories |
| Volume expansion, quasi-harmonic over volume (10⁻⁶/K) | 54.7 | ±4.5 | the two theories; the fit's range |
| Grüneisen parameter, αBV/Cv | 0.51 | ±0.04 | supercell, mesh and strain; the two theories |
| Cp (J/(K mol of atoms)) | 20.30 | ±0.03 | supercell, mesh and strain; the expansion's bar |
| Vibrational entropy (J/(K mol of atoms)) | 24.32 | ±0.01 | supercell, mesh and strain |
| Static bulk modulus (GPa) | 24.5 | ±0.1 | supercell, mesh and strain |
| Bulk modulus, quasi-harmonic over volume (GPa) | 22.6 | ±0.3 | the fit's range |
| Cp (J/(g K)) | 0.614 | ±0.001 | supercell, mesh and strain; the expansion's bar |
| Debye temperature of the hot limit, from the mean square frequency (K) | 699 | not calculated | nothing |

The linear expansion of S22 at 300 K, to first order and in 10⁻⁶/K, is:

| Run | Along a | Along b | Along c | Least principal value | Middle | Greatest |
| --- | --- | --- | --- | --- | --- | --- |
| Main | 15.8 | 31.7 | −1.2 | −2.2 | 15.2 | 37.4 |
| Repeated with other settings | 15.9 | 31.7 | −0.9 | −2.0 | 15.4 | 37.3 |

As a test, six supercells were drawn from the harmonic phonons' own distribution of displacements, with zero-point motion. This is the rms force that the harmonic constants miss in them, as a share of the whole, at the first of 100, 300 and 600 K where it passes 40%. The test's supercell is smaller than the phonons', and has harmonic constants of its own. A large share need not shift an element's mean frequency much.

| T (K) | All atoms of S22 | F | Ti | Co | Sb | Yb | Au |
| --- | --- | --- | --- | --- | --- | --- | --- |
| 600 | 44% | 47% | 40% | 51% | 35% | 43% | 39% |

No bar covers anharmonicity beyond the quasi-harmonic level or the functional's error. The potential has no spins, so magnetic order, its heat capacity and its coupling to the lattice are left out. In S22 44% of the rms force at 600 K isn't harmonic, so its values at that temperature and above are rough. No separate long-range electric term is added to the phonons, so the splitting of longitudinal from transverse optical modes is missing at Γ and rough near it. Values above room temperature assume that the phase survives.

## Thermal conductivity of the lattice of polymorph S22

The phonons here are calculated in the learned interatomic potential that was used for the structure search.

Phonons carry heat in two ways. Each mode travels as a particle until it is scattered, which gives κ = Σ c·v·v·τ/V from its heat capacity c, group velocity v and lifetime τ. Where branches lie closer together than their widths, heat also passes between them like a wave. That second part, the coherence, comes from the terms of the Green–Kubo formula that join two different branches at one wave vector, each weighted by a Lorentzian of their difference in frequency with the sum of their widths. It is negligible in simple crystals, but its share grows with temperature, and it can dominate in large or soft cells. Both need the modes' widths, and so the cubic part of the energy.

### Polymorph S22

The structure (46 atoms in the primitive cell) is at rest in the potential, and its harmonic constants come from a supercell of 2898 atoms.

#### How anharmonic it is

Six supercells were drawn at each temperature from the harmonic phonons' own distribution of displacements, with zero-point motion and without modes under 0.3 THz. The measure is the rms of the force that the harmonic constants miss, over the rms of the whole force. The test's supercell is smaller than the phonons', and has harmonic constants of its own. Perturbation theory is taken here to be rough where that passes 0.4.

| T (K) | All atoms | F | Ti | Co | Sb | Yb | Au |
| --- | --- | --- | --- | --- | --- | --- | --- |
| 100 | 0.198 | 0.196 | 0.204 | 0.232 | 0.169 | 0.214 | 0.229 |
| 300 | 0.316 | 0.328 | 0.306 | 0.318 | 0.283 | 0.299 | 0.271 |
| 600 | 0.442 | 0.472 | 0.401 | 0.513 | 0.348 | 0.432 | 0.388 |

#### Third-order force constants

Each atom of the primitive cell was moved by ±0.03 Å along each axis, together with each atom within 5.04 Å of it, in a supercell of 138 atoms. That took 63,936 supercells. From the force F on a third atom, Φ = −[F(+,+) − F(+,−) − F(−,+) + F(−,−)]/(4h²), where h is the step. The constants were kept for the 33,340 ordered sets of three atoms, the first in the primitive cell, that all lie within that range of one another. They should not depend on the order of the three, and averaging over the orders changed them by 0.26%. They should also sum to zero over any one atom, since moving the whole crystal costs nothing. The cut-off breaks that rule slightly, and restoring it changed them by 1.13%.

#### Widths

A mode decays into two others, or merges with one, at a rate given by the golden rule, and its width is that rate over 2π. The sum runs over a mesh of 84 wave vectors, of which 43 are distinct, with tetrahedra for the conservation of energy. Natural isotopes add a width that doesn't depend on temperature. Widths here are full widths in THz, and a lifetime is τ = 1/(2π × width). These are the optical modes at Γ. The rule fails for a mode that is wider than its frequency, and overstates the isotopes' width in a flat branch. No separate long-range electric term is added to the phonons, so the splitting of longitudinal from transverse optical modes is missing at Γ and rough near it.

| Mode | THz | Width at 100 K | 300 K | 600 K | From isotopes | Lifetime at 300 K (ps) |
| --- | --- | --- | --- | --- | --- | --- |
| 4 | 1.17 | 0.0162 | 0.0576 | 0.1179 | 0.0000 | 2.76 |
| 5 | 1.40 | 0.0227 | 0.0851 | 0.1752 | 0.0000 | 1.87 |
| 6 | 1.51 | 0.0165 | 0.0599 | 0.1227 | 0.0000 | 2.66 |
| 7 | 1.58 | 0.0211 | 0.0770 | 0.1579 | 0.0000 | 2.07 |
| 8 | 1.66 | 0.0211 | 0.0770 | 0.1580 | 0.0000 | 2.07 |
| 9 | 1.76 | 0.0172 | 0.0654 | 0.1350 | 0.0000 | 2.43 |
| 10 | 1.80 | 0.0271 | 0.1014 | 0.2088 | 0.0000 | 1.57 |
| 11 | 1.97 | 0.0275 | 0.1009 | 0.2074 | 0.0000 | 1.58 |
| 12 | 2.15 | 0.0236 | 0.0894 | 0.1843 | 0.0000 | 1.78 |
| 13 | 2.17 | 0.0251 | 0.0959 | 0.1980 | 0.0000 | 1.66 |
| 14 | 2.31 | 0.0284 | 0.1068 | 0.2203 | 0.0000 | 1.49 |
| 15 | 2.41 | 0.0259 | 0.0997 | 0.2063 | 0.0001 | 1.59 |
| 16 | 2.60 | 0.0284 | 0.1087 | 0.2250 | 0.0001 | 1.46 |
| 17 | 2.66 | 0.0323 | 0.1188 | 0.2442 | 0.0001 | 1.34 |
| 18 | 2.80 | 0.0338 | 0.1275 | 0.2630 | 0.0001 | 1.25 |
| 19 | 2.83 | 0.0355 | 0.1354 | 0.2798 | 0.0000 | 1.18 |
| 20 | 2.87 | 0.0437 | 0.1591 | 0.3265 | 0.0001 | 1.000 |
| 21 | 2.97 | 0.0321 | 0.1206 | 0.2490 | 0.0001 | 1.32 |
| 22 | 2.98 | 0.0343 | 0.1301 | 0.2683 | 0.0000 | 1.22 |
| 23 | 3.08 | 0.0375 | 0.1371 | 0.2817 | 0.0001 | 1.16 |
| 24 | 3.27 | 0.0360 | 0.1345 | 0.2772 | 0.0001 | 1.18 |
| 25 | 3.31 | 0.0404 | 0.1500 | 0.3093 | 0.0001 | 1.06 |
| 26 | 3.49 | 0.0457 | 0.1748 | 0.3616 | 0.0001 | 0.910 |
| 27 | 3.50 | 0.0578 | 0.2074 | 0.4262 | 0.0000 | 0.767 |
| 28 | 3.64 | 0.0451 | 0.1647 | 0.3406 | 0.0001 | 0.966 |
| 29 | 3.76 | 0.0625 | 0.2219 | 0.4559 | 0.0001 | 0.717 |
| 30 | 3.77 | 0.0560 | 0.2007 | 0.4123 | 0.0001 | 0.793 |
| 31 | 3.88 | 0.0711 | 0.2490 | 0.5111 | 0.0000 | 0.639 |
| 32 | 3.94 | 0.0513 | 0.1836 | 0.3776 | 0.0000 | 0.867 |
| 33 | 4.09 | 0.0636 | 0.2340 | 0.4833 | 0.0001 | 0.680 |
| 34 | 4.21 | 0.0675 | 0.2314 | 0.4741 | 0.0001 | 0.688 |
| 35 | 4.29 | 0.0554 | 0.1928 | 0.3954 | 0.0001 | 0.825 |
| 36 | 4.38 | 0.0535 | 0.2007 | 0.4156 | 0.0000 | 0.793 |
| 37 | 4.44 | 0.0655 | 0.2365 | 0.4879 | 0.0001 | 0.673 |
| 38 | 4.52 | 0.0748 | 0.2596 | 0.5328 | 0.0001 | 0.613 |
| 39 | 4.72 | 0.0639 | 0.2322 | 0.4791 | 0.0006 | 0.684 |
| 40 | 4.78 | 0.0633 | 0.2264 | 0.4667 | 0.0000 | 0.703 |
| 41 | 4.96 | 0.1029 | 0.3454 | 0.7065 | 0.0001 | 0.461 |
| 42 | 5.08 | 0.0778 | 0.2693 | 0.5546 | 0.0000 | 0.591 |
| 43 | 5.10 | 0.0738 | 0.2536 | 0.5207 | 0.0000 | 0.627 |
| 44 | 5.16 | 0.0735 | 0.2541 | 0.5228 | 0.0000 | 0.626 |
| 45 | 5.27 | 0.0941 | 0.3297 | 0.6793 | 0.0001 | 0.483 |
| 46 | 5.33 | 0.0710 | 0.2493 | 0.5138 | 0.0002 | 0.638 |
| 47 | 5.46 | 0.0746 | 0.2562 | 0.5257 | 0.0003 | 0.621 |
| 48 | 5.63 | 0.0631 | 0.2191 | 0.4524 | 0.0002 | 0.726 |
| 49 | 5.69 | 0.0651 | 0.2228 | 0.4583 | 0.0001 | 0.714 |
| 50 | 5.79 | 0.0787 | 0.2595 | 0.5304 | 0.0002 | 0.613 |
| 51 | 6.02 | 0.1178 | 0.3786 | 0.7702 | 0.0001 | 0.420 |
| 52 | 6.09 | 0.0894 | 0.2960 | 0.6058 | 0.0001 | 0.538 |
| 53 | 6.20 | 0.0779 | 0.2587 | 0.5307 | 0.0004 | 0.614 |
| 54 | 6.30 | 0.0708 | 0.2354 | 0.4822 | 0.0001 | 0.676 |
| 55 | 6.34 | 0.1089 | 0.3447 | 0.7005 | 0.0001 | 0.462 |
| 56 | 6.38 | 0.0925 | 0.2978 | 0.6085 | 0.0004 | 0.534 |
| 57 | 6.49 | 0.0981 | 0.3377 | 0.6972 | 0.0001 | 0.471 |
| 58 | 6.58 | 0.0737 | 0.2337 | 0.4777 | 0.0002 | 0.681 |
| 59 | 6.69 | 0.0905 | 0.3019 | 0.6217 | 0.0003 | 0.527 |
| 60 | 6.90 | 0.0894 | 0.2794 | 0.5690 | 0.0002 | 0.569 |
| 61 | 7.02 | 0.1091 | 0.3453 | 0.7055 | 0.0001 | 0.461 |
| 62 | 7.05 | 0.0884 | 0.2844 | 0.5825 | 0.0002 | 0.559 |
| 63 | 7.11 | 0.0906 | 0.2950 | 0.6047 | 0.0001 | 0.539 |
| 64 | 7.26 | 0.1257 | 0.3794 | 0.7696 | 0.0001 | 0.419 |
| 65 | 7.37 | 0.0964 | 0.2957 | 0.6015 | 0.0003 | 0.538 |
| 66 | 7.45 | 0.1172 | 0.3556 | 0.7205 | 0.0005 | 0.447 |
| 67 | 7.61 | 0.1237 | 0.3719 | 0.7545 | 0.0003 | 0.428 |
| 68 | 7.68 | 0.1092 | 0.3294 | 0.6682 | 0.0000 | 0.483 |
| 69 | 7.76 | 0.1127 | 0.3388 | 0.6893 | 0.0001 | 0.470 |
| 70 | 7.83 | 0.1021 | 0.3093 | 0.6305 | 0.0004 | 0.514 |
| 71 | 7.90 | 0.0906 | 0.2896 | 0.5944 | 0.0006 | 0.548 |
| 72 | 8.17 | 0.0884 | 0.2624 | 0.5319 | 0.0003 | 0.606 |
| 73 | 8.23 | 0.0761 | 0.2175 | 0.4389 | 0.0006 | 0.730 |
| 74 | 8.29 | 0.0959 | 0.2783 | 0.5624 | 0.0002 | 0.571 |
| 75 | 8.46 | 0.1215 | 0.3472 | 0.7006 | 0.0007 | 0.457 |
| 76 | 8.56 | 0.0751 | 0.2121 | 0.4287 | 0.0006 | 0.748 |
| 77 | 8.62 | 0.0738 | 0.2048 | 0.4123 | 0.0002 | 0.777 |
| 78 | 8.64 | 0.0751 | 0.2221 | 0.4529 | 0.0007 | 0.714 |
| 79 | 8.73 | 0.0879 | 0.2515 | 0.5073 | 0.0002 | 0.632 |
| 80 | 8.94 | 0.1024 | 0.2886 | 0.5812 | 0.0009 | 0.550 |
| 81 | 8.97 | 0.1010 | 0.2858 | 0.5765 | 0.0005 | 0.556 |
| 82 | 9.06 | 0.1132 | 0.3122 | 0.6263 | 0.0002 | 0.509 |
| 83 | 9.12 | 0.0900 | 0.2560 | 0.5174 | 0.0004 | 0.621 |
| 84 | 9.15 | 0.1117 | 0.3116 | 0.6275 | 0.0003 | 0.510 |
| 85 | 9.29 | 0.1250 | 0.3327 | 0.6655 | 0.0005 | 0.478 |
| 86 | 9.41 | 0.1162 | 0.3198 | 0.6422 | 0.0012 | 0.496 |
| 87 | 9.48 | 0.1513 | 0.4238 | 0.8548 | 0.0011 | 0.375 |
| 88 | 9.49 | 0.1513 | 0.4136 | 0.8320 | 0.0011 | 0.384 |
| 89 | 9.58 | 0.1234 | 0.3517 | 0.7122 | 0.0020 | 0.450 |
| 90 | 9.78 | 0.1123 | 0.3229 | 0.6560 | 0.0025 | 0.489 |
| 91 | 9.95 | 0.1422 | 0.3820 | 0.7664 | 0.0009 | 0.416 |
| 92 | 10.01 | 0.1489 | 0.4031 | 0.8103 | 0.0017 | 0.393 |
| 93 | 10.03 | 0.1629 | 0.4422 | 0.8911 | 0.0005 | 0.360 |
| 94 | 10.24 | 0.1817 | 0.4689 | 0.9334 | 0.0041 | 0.336 |
| 95 | 10.31 | 0.1355 | 0.3598 | 0.7197 | 0.0001 | 0.442 |
| 96 | 10.57 | 0.2006 | 0.5170 | 1.0291 | 0.0137 | 0.300 |
| 97 | 10.68 | 0.1334 | 0.3644 | 0.7363 | 0.0010 | 0.436 |
| 98 | 10.73 | 0.1452 | 0.3891 | 0.7841 | 0.0011 | 0.408 |
| 99 | 10.82 | 0.1111 | 0.2948 | 0.5923 | 0.0014 | 0.537 |
| 100 | 11.58 | 0.2113 | 0.5659 | 1.1376 | 0.0059 | 0.278 |
| 101 | 11.71 | 0.1429 | 0.4016 | 0.8159 | 0.0009 | 0.395 |
| 102 | 12.46 | 0.2270 | 0.5828 | 1.1650 | 0.0011 | 0.273 |
| 103 | 12.88 | 0.2332 | 0.5995 | 1.2003 | 0.0003 | 0.265 |
| 104 | 13.16 | 0.2735 | 0.7004 | 1.4029 | 0.0000 | 0.227 |
| 105 | 13.46 | 0.2149 | 0.5125 | 1.0117 | 0.0004 | 0.310 |
| 106 | 14.10 | 0.1660 | 0.4204 | 0.8389 | 0.0018 | 0.377 |
| 107 | 14.45 | 0.1686 | 0.4035 | 0.7998 | 0.0000 | 0.394 |
| 108 | 14.59 | 0.2413 | 0.5436 | 1.0578 | 0.0074 | 0.289 |
| 109 | 14.80 | 0.2148 | 0.4922 | 0.9614 | 0.0006 | 0.323 |
| 110 | 15.15 | 0.2366 | 0.5615 | 1.1089 | 0.0001 | 0.283 |
| 111 | 15.87 | 0.2216 | 0.5027 | 0.9792 | 0.0125 | 0.309 |
| 112 | 15.99 | 0.2545 | 0.5566 | 1.0780 | 0.0003 | 0.286 |
| 113 | 16.41 | 0.1967 | 0.4342 | 0.8418 | 0.0044 | 0.363 |
| 114 | 16.50 | 0.2506 | 0.5005 | 0.9472 | 0.0029 | 0.316 |
| 115 | 16.73 | 0.2261 | 0.4546 | 0.8628 | 0.0078 | 0.344 |
| 116 | 16.86 | 0.2267 | 0.4684 | 0.8931 | 0.0053 | 0.336 |
| 117 | 17.36 | 0.1470 | 0.3047 | 0.5799 | 0.0017 | 0.519 |
| 118 | 17.71 | 0.1899 | 0.3785 | 0.7159 | 0.0119 | 0.408 |
| 119 | 18.05 | 0.1726 | 0.3437 | 0.6476 | 0.0019 | 0.460 |
| 120 | 18.20 | 0.1832 | 0.3659 | 0.6910 | 0.0004 | 0.435 |
| 121 | 18.51 | 0.1824 | 0.3567 | 0.6687 | 0.0015 | 0.444 |
| 122 | 18.64 | 0.2732 | 0.5130 | 0.9533 | 0.0027 | 0.309 |
| 123 | 19.31 | 0.1930 | 0.3540 | 0.6518 | 0.0023 | 0.447 |
| 124 | 19.44 | 0.2948 | 0.5174 | 0.9446 | 0.0095 | 0.302 |
| 125 | 19.50 | 0.1833 | 0.3315 | 0.6080 | 0.0025 | 0.477 |
| 126 | 20.08 | 0.0850 | 0.1596 | 0.2944 | 0.0004 | 0.995 |
| 127 | 20.25 | 0.1849 | 0.3332 | 0.6101 | 0.0019 | 0.475 |
| 128 | 20.63 | 0.0587 | 0.1100 | 0.2029 | 0.0007 | 1.44 |
| 129 | 21.19 | 0.2094 | 0.3603 | 0.6508 | 0.0000 | 0.442 |
| 130 | 21.32 | 0.0926 | 0.1707 | 0.3133 | 0.0000 | 0.932 |
| 131 | 21.74 | 0.0576 | 0.1007 | 0.1824 | 0.0053 | 1.50 |
| 132 | 22.39 | 0.0700 | 0.1195 | 0.2143 | 0.0612 | 0.881 |
| 133 | 22.67 | 0.0912 | 0.1593 | 0.2873 | 0.0013 | 0.991 |
| 134 | 22.80 | 0.0888 | 0.1467 | 0.2611 | 0.0171 | 0.972 |
| 135 | 23.21 | 0.1434 | 0.2149 | 0.3717 | 0.0090 | 0.711 |
| 136 | 23.85 | 0.0972 | 0.1528 | 0.2668 | 0.0647 | 0.732 |
| 137 | 23.96 | 0.0739 | 0.1175 | 0.2059 | 0.0195 | 1.16 |
| 138 | 24.62 | 0.0893 | 0.1398 | 0.2434 | 0.0526 | 0.827 |

Over the whole mesh at 300 K, with the branches numbered by frequency and the means weighted by heat capacity:

| Branch | Mean THz | Heat capacity (kJ/(m³ K)) | Mean speed (km/s) | Mean width (THz) | Particle conductivity (mW/(m K)) |
| --- | --- | --- | --- | --- | --- |
| 1 | 0.90 | 21.4 | 1.068 | 0.0343 | 83.6 |
| 2 | 1.02 | 21.4 | 1.025 | 0.0352 | 81.9 |
| 3 | 1.18 | 21.4 | 0.873 | 0.0436 | 43.1 |
| 4 | 1.36 | 21.6 | 0.700 | 0.0494 | 14.3 |
| 5 | 1.49 | 21.6 | 0.753 | 0.0563 | 13.9 |
| 6 | 1.59 | 21.6 | 0.619 | 0.0613 | 8.6 |
| 7 | 1.71 | 21.6 | 0.624 | 0.0656 | 8.1 |
| 8 | 1.81 | 21.6 | 0.576 | 0.0734 | 6.7 |
| 9 | 1.91 | 21.6 | 0.573 | 0.0807 | 5.9 |
| 10 | 2.03 | 21.5 | 0.617 | 0.0891 | 6.3 |
| 11 | 2.13 | 21.5 | 0.435 | 0.0959 | 2.7 |
| 12 | 2.23 | 21.5 | 0.397 | 0.0994 | 2.3 |
| 13 | 2.32 | 21.5 | 0.420 | 0.1045 | 2.6 |
| 14 | 2.39 | 21.5 | 0.372 | 0.1046 | 1.9 |
| 15 | 2.48 | 21.4 | 0.378 | 0.1075 | 1.8 |
| 16 | 2.58 | 21.4 | 0.383 | 0.1124 | 1.8 |
| 17 | 2.67 | 21.4 | 0.346 | 0.1148 | 1.4 |
| 18 | 2.76 | 21.4 | 0.323 | 0.1209 | 1.2 |
| 19 | 2.83 | 21.4 | 0.305 | 0.1270 | 1.1 |
| 20 | 2.90 | 21.3 | 0.276 | 0.1257 | 0.8 |
| 21 | 3.01 | 21.3 | 0.347 | 0.1349 | 1.2 |
| 22 | 3.10 | 21.3 | 0.301 | 0.1467 | 0.9 |
| 23 | 3.20 | 21.3 | 0.387 | 0.1505 | 1.4 |
| 24 | 3.29 | 21.2 | 0.279 | 0.1593 | 0.7 |
| 25 | 3.37 | 21.2 | 0.269 | 0.1592 | 0.7 |
| 26 | 3.47 | 21.2 | 0.277 | 0.1638 | 0.7 |
| 27 | 3.56 | 21.2 | 0.338 | 0.1693 | 0.9 |
| 28 | 3.66 | 21.1 | 0.289 | 0.1785 | 0.6 |
| 29 | 3.76 | 21.1 | 0.321 | 0.1989 | 0.7 |
| 30 | 3.84 | 21.1 | 0.295 | 0.2102 | 0.6 |
| 31 | 3.94 | 21.0 | 0.345 | 0.2138 | 0.7 |
| 32 | 4.04 | 21.0 | 0.392 | 0.2126 | 0.9 |
| 33 | 4.14 | 21.0 | 0.344 | 0.2175 | 0.8 |
| 34 | 4.24 | 20.9 | 0.280 | 0.2305 | 0.5 |
| 35 | 4.33 | 20.9 | 0.296 | 0.2207 | 0.5 |
| 36 | 4.43 | 20.8 | 0.279 | 0.2201 | 0.5 |
| 37 | 4.54 | 20.8 | 0.316 | 0.2350 | 0.6 |
| 38 | 4.63 | 20.8 | 0.260 | 0.2379 | 0.4 |
| 39 | 4.72 | 20.7 | 0.253 | 0.2520 | 0.4 |
| 40 | 4.82 | 20.7 | 0.268 | 0.2481 | 0.4 |
| 41 | 4.92 | 20.6 | 0.303 | 0.2707 | 0.4 |
| 42 | 5.02 | 20.6 | 0.240 | 0.2956 | 0.3 |
| 43 | 5.11 | 20.6 | 0.248 | 0.2682 | 0.3 |
| 44 | 5.21 | 20.5 | 0.237 | 0.2604 | 0.3 |
| 45 | 5.31 | 20.5 | 0.290 | 0.2676 | 0.4 |
| 46 | 5.40 | 20.4 | 0.266 | 0.2769 | 0.3 |
| 47 | 5.50 | 20.4 | 0.248 | 0.2595 | 0.3 |
| 48 | 5.62 | 20.3 | 0.218 | 0.2505 | 0.3 |
| 49 | 5.71 | 20.3 | 0.264 | 0.2458 | 0.4 |
| 50 | 5.80 | 20.2 | 0.236 | 0.2568 | 0.3 |
| 51 | 5.94 | 20.2 | 0.351 | 0.2860 | 0.5 |
| 52 | 6.06 | 20.1 | 0.259 | 0.2712 | 0.3 |
| 53 | 6.15 | 20.1 | 0.232 | 0.2883 | 0.2 |
| 54 | 6.23 | 20.0 | 0.298 | 0.2851 | 0.4 |
| 55 | 6.32 | 20.0 | 0.259 | 0.2876 | 0.3 |
| 56 | 6.41 | 19.9 | 0.283 | 0.3039 | 0.4 |
| 57 | 6.49 | 19.9 | 0.308 | 0.2957 | 0.4 |
| 58 | 6.58 | 19.8 | 0.202 | 0.2759 | 0.2 |
| 59 | 6.70 | 19.8 | 0.329 | 0.3030 | 0.4 |
| 60 | 6.82 | 19.7 | 0.356 | 0.3110 | 0.5 |
| 61 | 6.93 | 19.6 | 0.299 | 0.3023 | 0.4 |
| 62 | 7.03 | 19.6 | 0.281 | 0.3106 | 0.3 |
| 63 | 7.10 | 19.5 | 0.309 | 0.3215 | 0.4 |
| 64 | 7.24 | 19.5 | 0.294 | 0.3593 | 0.3 |
| 65 | 7.37 | 19.4 | 0.282 | 0.3348 | 0.3 |
| 66 | 7.47 | 19.3 | 0.279 | 0.3595 | 0.3 |
| 67 | 7.58 | 19.3 | 0.273 | 0.3313 | 0.3 |
| 68 | 7.70 | 19.2 | 0.171 | 0.2994 | 0.1 |
| 69 | 7.81 | 19.1 | 0.170 | 0.3126 | 0.1 |
| 70 | 7.88 | 19.1 | 0.174 | 0.3137 | 0.1 |
| 71 | 7.94 | 19.0 | 0.228 | 0.3158 | 0.3 |
| 72 | 8.11 | 18.9 | 0.263 | 0.2492 | 0.4 |
| 73 | 8.20 | 18.9 | 0.302 | 0.2666 | 0.4 |
| 74 | 8.35 | 18.8 | 0.193 | 0.2965 | 0.2 |
| 75 | 8.48 | 18.7 | 0.196 | 0.3024 | 0.2 |
| 76 | 8.56 | 18.6 | 0.166 | 0.2280 | 0.1 |
| 77 | 8.63 | 18.6 | 0.198 | 0.2476 | 0.2 |
| 78 | 8.70 | 18.5 | 0.258 | 0.2668 | 0.3 |
| 79 | 8.77 | 18.5 | 0.220 | 0.2637 | 0.2 |
| 80 | 8.85 | 18.4 | 0.198 | 0.2705 | 0.2 |
| 81 | 8.93 | 18.4 | 0.197 | 0.2754 | 0.2 |
| 82 | 8.99 | 18.3 | 0.219 | 0.2755 | 0.2 |
| 83 | 9.06 | 18.3 | 0.200 | 0.2878 | 0.2 |
| 84 | 9.15 | 18.2 | 0.216 | 0.2808 | 0.2 |
| 85 | 9.25 | 18.2 | 0.261 | 0.2896 | 0.3 |
| 86 | 9.35 | 18.1 | 0.204 | 0.3352 | 0.2 |
| 87 | 9.42 | 18.0 | 0.202 | 0.3702 | 0.1 |
| 88 | 9.47 | 18.0 | 0.236 | 0.3636 | 0.2 |
| 89 | 9.60 | 17.9 | 0.329 | 0.3646 | 0.4 |
| 90 | 9.85 | 17.7 | 0.199 | 0.3804 | 0.1 |
| 91 | 9.94 | 17.7 | 0.180 | 0.3788 | 0.1 |
| 92 | 10.00 | 17.6 | 0.150 | 0.3792 | 0.1 |
| 93 | 10.10 | 17.6 | 0.193 | 0.4125 | 0.1 |
| 94 | 10.26 | 17.4 | 0.127 | 0.4709 | 0.0 |
| 95 | 10.43 | 17.3 | 0.202 | 0.4291 | 0.2 |
| 96 | 10.65 | 17.2 | 0.245 | 0.3560 | 0.2 |
| 97 | 10.75 | 17.1 | 0.151 | 0.3343 | 0.1 |
| 98 | 10.83 | 17.0 | 0.211 | 0.4069 | 0.1 |
| 99 | 10.99 | 16.9 | 0.421 | 0.4986 | 0.4 |
| 100 | 11.62 | 16.4 | 0.108 | 0.4823 | 0.0 |
| 101 | 11.74 | 16.3 | 0.109 | 0.4890 | 0.0 |
| 102 | 12.36 | 15.8 | 0.360 | 0.5111 | 0.3 |
| 103 | 13.02 | 15.3 | 0.295 | 0.5835 | 0.1 |
| 104 | 13.49 | 15.0 | 0.581 | 0.5821 | 0.6 |
| 105 | 13.74 | 14.7 | 0.514 | 0.5267 | 0.6 |
| 106 | 14.23 | 14.4 | 0.506 | 0.4778 | 0.7 |
| 107 | 14.67 | 14.0 | 0.656 | 0.5125 | 0.8 |
| 108 | 14.87 | 13.8 | 0.585 | 0.5204 | 0.6 |
| 109 | 15.09 | 13.7 | 0.650 | 0.5658 | 0.6 |
| 110 | 15.47 | 13.4 | 0.713 | 0.5455 | 0.8 |
| 111 | 15.87 | 13.0 | 0.539 | 0.5426 | 0.5 |
| 112 | 16.18 | 12.8 | 0.650 | 0.4580 | 0.7 |
| 113 | 16.47 | 12.6 | 0.623 | 0.4592 | 0.8 |
| 114 | 16.69 | 12.4 | 0.482 | 0.4344 | 0.4 |
| 115 | 16.95 | 12.2 | 0.690 | 0.4536 | 0.7 |
| 116 | 17.19 | 12.0 | 0.434 | 0.3489 | 0.5 |
| 117 | 17.41 | 11.8 | 0.616 | 0.3507 | 0.8 |
| 118 | 17.73 | 11.6 | 0.564 | 0.4116 | 0.6 |
| 119 | 18.04 | 11.3 | 0.553 | 0.3642 | 0.6 |
| 120 | 18.36 | 11.1 | 0.544 | 0.3560 | 0.6 |
| 121 | 18.59 | 10.9 | 0.669 | 0.3936 | 0.8 |
| 122 | 18.95 | 10.6 | 0.677 | 0.4189 | 0.8 |
| 123 | 19.21 | 10.4 | 0.485 | 0.3895 | 0.4 |
| 124 | 19.45 | 10.3 | 0.352 | 0.3727 | 0.2 |
| 125 | 19.69 | 10.1 | 0.741 | 0.3498 | 1.3 |
| 126 | 20.09 | 9.8 | 0.315 | 0.2086 | 0.3 |
| 127 | 20.28 | 9.7 | 0.633 | 0.2549 | 1.0 |
| 128 | 20.71 | 9.3 | 0.565 | 0.3381 | 0.6 |
| 129 | 21.06 | 9.1 | 0.291 | 0.1690 | 0.3 |
| 130 | 21.58 | 8.7 | 0.398 | 0.1421 | 0.8 |
| 131 | 21.83 | 8.6 | 0.502 | 0.1419 | 1.0 |
| 132 | 22.33 | 8.2 | 0.384 | 0.1538 | 0.5 |
| 133 | 22.81 | 7.9 | 0.423 | 0.1605 | 0.5 |
| 134 | 23.10 | 7.7 | 0.697 | 0.1587 | 1.7 |
| 135 | 23.46 | 7.5 | 0.504 | 0.1949 | 1.0 |
| 136 | 23.90 | 7.3 | 0.356 | 0.1693 | 0.4 |
| 137 | 24.17 | 7.1 | 0.829 | 0.1468 | 2.6 |
| 138 | 24.56 | 6.9 | 0.393 | 0.2105 | 0.3 |

The heat capacity comes to 2.42 MJ/(m³ K), and the last column to 0.345 W/(m K). The mean mode moves at 0.36 km/s and has a width of 0.27 THz, against a mean spacing between branches of 24.73/138 = 0.18 THz. Weighted by the particle conductivity, the median speed is 1.33 km/s, the median lifetime 4.8 ps and the median mean free path 6.6 nm.

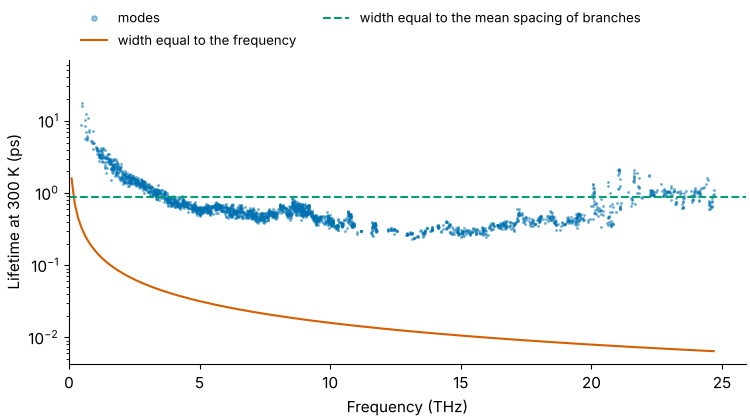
The lifetimes at 300 K of 2,500 modes of S22, picked at random from the mesh's distinct wave vectors. Modes below the dashed line overlap their neighbours, as do some above it where branches crowd. Below the solid line a mode would hardly oscillate, and none of those drawn lies there.

#### The conductivity

Conductivities are in W/(m K). x, y and z are the Cartesian axes in which the conventional cell's unit vectors are a = (1.000, 0.000, 0.004), b = (0.119, 0.993, 0.005), c = (0.131, 0.458, 0.879).

| T (K) | xx | yy | zz | yz | xz | xy | Mean as particles | Mean between branches | Mean in total | Width ÷ frequency, capped at 100%, mean by heat capacity |
| --- | --- | --- | --- | --- | --- | --- | --- | --- | --- | --- |
| 50 | 4.461 | 1.513 | 2.470 | 0.142 | −0.145 | 0.236 | 2.779 | 0.036 | 2.815 | 0.5% |
| 100 | 1.847 | 0.715 | 1.131 | 0.050 | −0.053 | 0.100 | 1.088 | 0.143 | 1.231 | 1.3% |
| 150 | 1.299 | 0.580 | 0.883 | 0.035 | −0.032 | 0.073 | 0.682 | 0.238 | 0.921 | 2.0% |
| 200 | 1.098 | 0.552 | 0.811 | 0.032 | −0.025 | 0.063 | 0.507 | 0.313 | 0.820 | 2.7% |
| 300 | 0.950 | 0.566 | 0.784 | 0.032 | −0.020 | 0.057 | 0.345 | 0.422 | 0.767 | 4.0% |
| 400 | 0.895 | 0.592 | 0.788 | 0.033 | −0.017 | 0.056 | 0.265 | 0.493 | 0.758 | 5.2% |
| 500 | 0.868 | 0.615 | 0.797 | 0.034 | −0.014 | 0.055 | 0.216 | 0.543 | 0.760 | 6.4% |
| 600 | 0.852 | 0.633 | 0.805 | 0.035 | −0.012 | 0.056 | 0.183 | 0.581 | 0.764 | 7.7% |
| 750 | 0.841 | 0.657 | 0.818 | 0.036 | −0.010 | 0.056 | 0.148 | 0.624 | 0.772 | 9.5% |
| 900 | 0.836 | 0.677 | 0.829 | 0.036 | −0.008 | 0.056 | 0.124 | 0.656 | 0.780 | 11.4% |

At 300 K the principal values are 0.553, 0.788 and 0.960, and the terms between branches give 55% of the mean. From 300 to 600 K the mean goes as T to the power −0.01, where particles with a classical heat capacity would give −1. The value at 50 K hangs on few modes, and is the least sure.

With the heat capacity C, the mean conductivity gives the diffusivity κ/C, which sets how fast a change of temperature spreads, and the effusivity √(κC), which sets how much heat a surface takes up.

| T (K) | κ (W/(m K)) | C (MJ/(m³ K)) | Diffusivity (mm²/s) | Effusivity (W √s/(m² K)) |
| --- | --- | --- | --- | --- |
| 100 | 1.23 | 1.21 | 1.01 | 1220 |
| 300 | 0.767 | 2.42 | 0.317 | 1360 |
| 600 | 0.764 | 2.81 | 0.271 | 1470 |

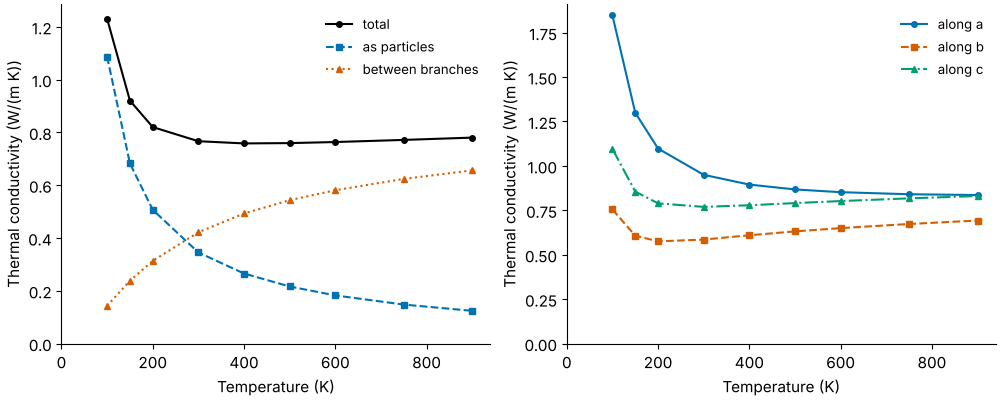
The lattice's thermal conductivity of S22, from the first run (on a mesh, with Lorentzian lines), as the mean over directions with its two parts (left), and in total along the conventional cell's axes (right).

#### Which phonons carry it

| Frequency (THz) | Particle conductivity at 300 K (mW/(m K)) |
| --- | --- |
| 0.00 to 1.23 | 208.8 |
| 1.23 to 2.47 | 73.7 |
| 2.47 to 3.70 | 14.3 |
| 3.70 to 4.94 | 7.2 |
| 4.94 to 6.17 | 4.0 |
| 6.17 to 7.41 | 4.3 |
| 7.41 to 8.64 | 2.6 |
| 8.64 to 9.88 | 2.7 |
| 9.88 to 11.11 | 1.3 |
| 11.11 to 12.35 | 0.2 |
| 12.35 to 13.58 | 0.8 |
| 13.58 to 14.82 | 1.8 |
| 14.82 to 16.05 | 2.9 |
| 16.05 to 17.29 | 3.2 |
| 17.29 to 18.52 | 2.8 |
| 18.52 to 19.76 | 2.5 |
| 19.76 to 20.99 | 2.9 |
| 20.99 to 22.23 | 2.1 |
| 22.23 to 23.46 | 3.2 |
| 23.46 to 24.70 | 3.8 |

| Mean free path up to (nm) | Share of the particle conductivity |
| --- | --- |
| 0.12 | 0.9% |
| 0.24 | 5.3% |
| 0.48 | 12.7% |
| 0.96 | 18.9% |
| 1.9 | 28.1% |
| 3.9 | 41.2% |
| 7.7 | 53.6% |
| 15 | 68.2% |
| 31 | 97.0% |

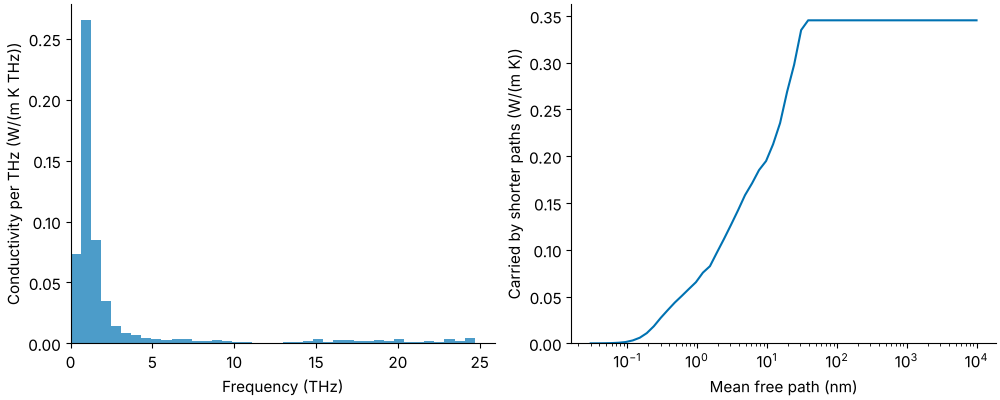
Which phonons of S22 carry the particle part of the conductivity at 300 K, by frequency (left) and accumulated over mean free path (right). Half of it comes from under 0.9 THz, and half from paths shorter than 6.6 nm.

Walls a distance L apart add a rate of about v/L to each mode. This is the mean conductivity with them, taking the terms between branches as unchanged, beside that of an isotopically pure crystal.

| T (K) | Large crystal | L = 10 nm | L = 30 nm | L = 100 nm | L = 1,000 nm | No isotopes |
| --- | --- | --- | --- | --- | --- | --- |
| 100 | 1.23 | 0.511 | 0.721 | 0.954 | 1.19 | 1.23 |
| 300 | 0.767 | 0.632 | 0.692 | 0.736 | 0.763 | 0.768 |
| 600 | 0.764 | 0.717 | 0.741 | 0.756 | 0.763 | 0.765 |

#### Convergence

At 300 K, as means over directions in W/(m K):

| Run | Wave vectors | Range of the constants (Å) | As particles | Between branches | Total |
| --- | --- | --- | --- | --- | --- |
| Main | 84 | 5.04 | 0.345 | 0.422 | 0.767 |
| Coarser mesh | 45 | 5.04 | 0.298 | 0.417 | 0.716 |
| Coarser mesh and shorter range | 45 | 4.14 | 0.268 | 0.424 | 0.692 |

The runs' differences give an error bar on the mean at 300 K. Where the finer mesh gives more, what a mesh misses is taken to go as its spacing.

| Source | Arithmetic | Change (W/(m K)) |
| --- | --- | --- |
| Mesh, carried on to an endless one | (0.767 − 0.716)/(∛(84/45) − 1) | 0.221 |
| Range of the constants | 0.692 − 0.716 | −0.024 |

The root of the sum of their squares is 0.222 W/(m K).

A finite mesh misses the longest sound waves, and relaxation times treat collisions that keep the crystal momentum as if they resisted the flow. Both tend to make the value too low, and leaving out four-phonon scattering and defects makes it too high.

### The polymorph's values

At 300 K the mean is 0.77 ± 0.22 W/(m K). That bar is the mean's alone, and covers the mesh and the range of the third-order constants, but those constants weren't tested against DFT for S22. It doesn't cover the harmonic supercell's size, four-phonon scattering, the shift of frequencies with temperature or defects, which may matter more.

At 300 K S22 conducts 0.950, 0.585 and 0.769 W/(m K) along its conventional axes a, b and c. Half of its particle part comes from mean free paths under 6.6 nm, and grains of 30 nm would bring the mean down to 0.692 W/(m K).

The potential has no spins, so magnetic order, its heat capacity and its coupling to the lattice are left out. In S22 44% of the rms force at 600 K isn't harmonic, so its values at that temperature and above are rough. No separate long-range electric term is added to the phonons, so the splitting of longitudinal from transverse optical modes is missing at Γ and rough near it. The values are for a perfect crystal, and assume that the phase survives at each temperature.





Further known sources of error: the Lorentzian lines, which overstate the terms between branches.

## Inelastic neutron scattering of polymorph S22

The phonons here are calculated in the learned interatomic potential that was used for the structure search.

A neutron that creates a phonon loses that phonon's energy, so the scattering at each momentum transfer Q maps the spectrum. For one mode of angular frequency ω and eigenvector e, the strength is |Σ b·exp(−Q·U·Q/2)·(Q·e)/√m|²·(n + 1)·ħ/(2ω). Σ runs over the primitive cell's N atoms, b is the natural element's coherent scattering length in pymatgen's table, U the atom's mean square displacement, m its mass and n the mode's occupation. The dynamical matrix is taken at Q with the atoms' positions in its phases, so e already holds the phase factor through which the atoms interfere. S(Q, E) is the sum of the strengths in an energy bin, averaged over the directions of Q, and divided by N and by the bin's width. Modes under 0.1 THz are left out.

### Polymorph S22

The phonons are the learned potential's, from a supercell of 2898 atoms. In each of 40 shells of Q, 0.25 1/Å thick, 100 vectors were drawn at random. The table gives S(Q, E) in thousandths of fm² per meV and atom, averaged over ranges of Q in 1/Å. Empty rows are skipped. Below the optical modes the scattering comes from few of the vectors, and is the least sure. Warming fills the low modes, but its thermal factor also weakens every one-phonon line, so the warm spectrum can lie under the cold one at high energies.

| Energy (meV) | 20 K, Q 0 to 2 | 20 K, Q 2 to 4 | 20 K, Q 4 to 6 | 20 K, Q 6 to 8 | 20 K, Q 8 to 10 | 300 K, Q 2 to 10 |
| --- | --- | --- | --- | --- | --- | --- |
| 0.0 to 2.6 | 0.7 | 15.8 | 29.3 | 64.7 | 88.4 | 226.4 |
| 2.6 to 5.2 | 2.0 | 38.6 | 86.4 | 162.3 | 233.5 | 351.5 |
| 5.2 to 7.8 | 2.5 | 51.9 | 117.9 | 203.9 | 283.4 | 308.9 |
| 7.8 to 10.4 | 2.4 | 52.1 | 121.1 | 208.1 | 278.0 | 228.7 |
| 10.4 to 13.0 | 2.4 | 46.1 | 107.1 | 182.9 | 253.7 | 172.4 |
| 13.0 to 15.6 | 2.1 | 35.6 | 84.9 | 142.7 | 194.2 | 116.5 |
| 15.6 to 18.2 | 2.1 | 29.6 | 72.5 | 120.5 | 169.8 | 89.1 |
| 18.2 to 20.8 | 2.1 | 24.6 | 61.7 | 101.6 | 144.1 | 69.9 |
| 20.8 to 23.3 | 2.0 | 22.9 | 54.9 | 94.8 | 132.7 | 60.3 |
| 23.3 to 25.9 | 2.1 | 19.8 | 47.7 | 80.8 | 113.2 | 46.8 |
| 25.9 to 28.5 | 2.1 | 17.6 | 42.5 | 73.6 | 103.0 | 41.3 |
| 28.5 to 31.1 | 2.4 | 14.8 | 36.9 | 62.5 | 90.9 | 33.6 |
| 31.1 to 33.7 | 2.8 | 13.3 | 34.6 | 60.5 | 85.8 | 29.6 |
| 33.7 to 36.3 | 3.2 | 13.5 | 35.7 | 61.0 | 88.4 | 28.7 |
| 36.3 to 38.9 | 3.9 | 14.8 | 37.7 | 64.8 | 93.6 | 30.2 |
| 38.9 to 41.5 | 3.0 | 9.2 | 25.3 | 45.3 | 66.8 | 22.3 |
| 41.5 to 44.1 | 1.5 | 5.2 | 14.3 | 25.2 | 38.3 | 13.0 |
| 44.1 to 46.7 | 1.6 | 4.8 | 13.1 | 23.5 | 34.7 | 12.2 |
| 46.7 to 49.3 | 0.6 | 2.9 | 8.0 | 13.7 | 20.1 | 7.2 |
| 49.3 to 51.9 | 0.2 | 1.7 | 4.0 | 7.1 | 10.0 | 3.7 |
| 51.9 to 54.5 | 0.2 | 1.6 | 3.8 | 6.7 | 10.0 | 3.6 |
| 54.5 to 57.1 | 0.2 | 2.0 | 5.2 | 9.2 | 13.8 | 4.7 |
| 57.1 to 59.7 | 0.2 | 1.8 | 4.7 | 8.5 | 11.6 | 4.2 |
| 59.7 to 62.3 | 0.3 | 3.1 | 7.9 | 14.1 | 20.4 | 7.0 |
| 62.3 to 64.8 | 0.2 | 2.0 | 4.8 | 9.5 | 11.8 | 4.3 |
| 64.8 to 67.4 | 0.2 | 2.0 | 5.3 | 9.9 | 13.3 | 4.5 |
| 67.4 to 70.0 | 0.3 | 2.5 | 6.2 | 11.9 | 16.2 | 5.4 |
| 70.0 to 72.6 | 0.4 | 2.6 | 6.7 | 12.4 | 16.2 | 5.3 |
| 72.6 to 75.2 | 0.3 | 1.8 | 5.0 | 8.8 | 12.8 | 4.0 |
| 75.2 to 77.8 | 0.4 | 1.9 | 5.2 | 9.7 | 13.8 | 4.3 |
| 77.8 to 80.4 | 0.5 | 2.2 | 5.6 | 10.7 | 14.9 | 4.7 |
| 80.4 to 83.0 | 0.4 | 1.7 | 4.4 | 8.3 | 10.9 | 3.3 |
| 83.0 to 85.6 | 0.5 | 1.7 | 4.5 | 8.4 | 12.5 | 3.3 |
| 85.6 to 88.2 | 0.3 | 1.3 | 3.3 | 6.0 | 8.3 | 2.5 |
| 88.2 to 90.8 | 0.3 | 1.5 | 3.7 | 6.3 | 9.9 | 2.3 |
| 90.8 to 93.4 | 0.2 | 0.7 | 1.9 | 3.2 | 4.8 | 1.3 |
| 93.4 to 96.0 | 0.2 | 1.2 | 3.4 | 5.5 | 8.0 | 2.0 |
| 96.0 to 98.6 | 0.2 | 0.9 | 2.5 | 4.0 | 5.8 | 1.6 |
| 98.6 to 101.2 | 0.2 | 1.1 | 3.1 | 5.0 | 7.7 | 1.9 |
| 101.2 to 103.8 | 0.1 | 0.6 | 1.6 | 2.3 | 3.9 | 0.9 |

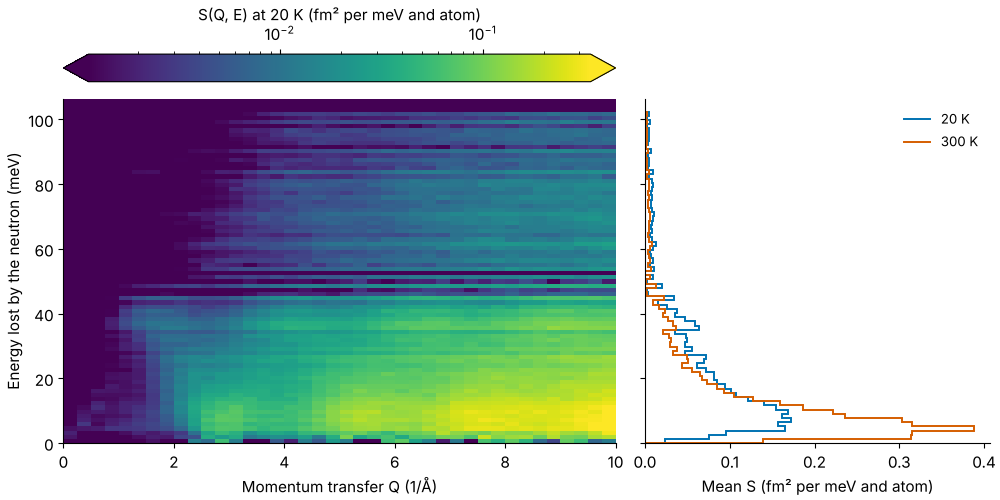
The coherent one-phonon scattering by a powder of S22 at 20 K (left, on a logarithmic scale), and its mean over Q from 2 to 10 1/Å at two temperatures (right). The speckle comes from sampling 100 vectors in each shell of Q.

These are the peaks of the mean spectrum at 20 K. A peak is a bin, 1.30 meV wide, that stands over three combined standard errors above the dip between it and any higher one. The search starts after the first bin that lies wholly above 0.1 THz, and at most the ten highest are listed.

| Energy (meV) | THz | S (fm² per meV and atom) | Standard error of S over ten batches of directions |
| --- | --- | --- | --- |
| 7.1 | 1.72 | 0.1717 | ±0.0040 |
| 26.6 | 6.43 | 0.0716 | ±0.0006 |
| 29.2 | 7.06 | 0.0558 | ±0.0005 |
| 35.7 | 8.62 | 0.0636 | ±0.0005 |
| 40.9 | 9.88 | 0.0380 | ±0.0003 |
| 44.7 | 10.82 | 0.0341 | ±0.0004 |
| 48.6 | 11.76 | 0.0202 | ±0.0003 |
| 53.8 | 13.01 | 0.0109 | ±0.0003 |
| 61.6 | 14.90 | 0.0132 | ±0.0004 |
| 70.7 | 17.09 | 0.0109 | ±0.0002 |

### Limits

As a test, six supercells were drawn from the harmonic phonons' own distribution of displacements, with zero-point motion. This is the rms force that the harmonic constants miss in them, as a share of the whole, at the first of 100, 300 and 600 K where it passes 40%. The test's supercell is smaller than the phonons', and has harmonic constants of its own. A large share need not shift an element's mean frequency much.

| T (K) | All atoms of S22 | F | Ti | Co | Sb | Yb | Au |
| --- | --- | --- | --- | --- | --- | --- | --- |
| 600 | 44% | 47% | 40% | 51% | 35% | 43% | 39% |

The bars cover the sampling alone. Incoherent scattering, absorption, scattering by several phonons and the modes' widths are left out, as is which Q and E an instrument can reach. In S22 44% of the rms force at 600 K isn't harmonic, so its values at that temperature and above are rough. No separate long-range electric term is added to the phonons, so the splitting of longitudinal from transverse optical modes is missing at Γ and rough near it. The potential has no spins, and magnetic scattering is left out.

## Powder patterns and thermal motion of polymorph S22

DFT here is VASP in r²SCAN+rVV10.

The phonons here are calculated in the learned interatomic potential that was used for the structure search.

A powder pattern is how a laboratory would recognise the phase. The lines' places follow from the cell by Bragg's law, λ = 2d sin θ, and their strengths from the structure factor F = Σ f·exp(−2π² g·U·g)·exp(2πi g·r), summed over the atoms. Here g is the reciprocal vector of length 1/d, r an atom's place, U its tensor of mean square displacements, and f its scattering strength. For X-rays f starts at the atomic number and falls with sin θ/λ, and for neutrons it's a fixed length, which doesn't grow with the atomic number. Both come from standard tables for neutral, natural atoms. The wavelength is set to λ = 1.5406 Å (copper Kα₁) throughout.

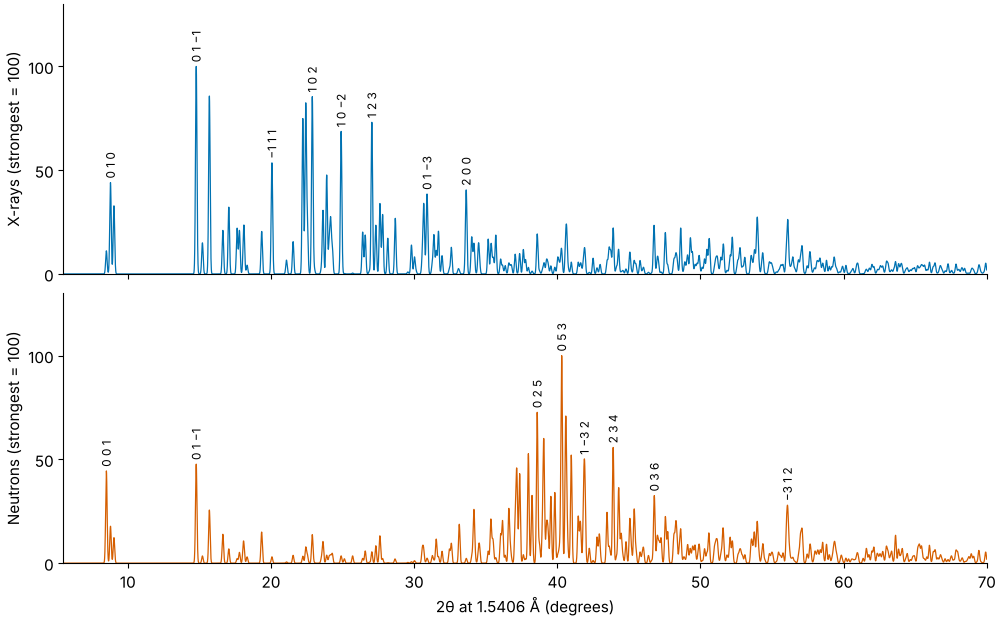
The calculated powder pattern of S22, for X-rays (top) and neutrons (bottom). Lines are given a full width of 0.12°, and some strong peaks are labelled, in the conventional cell of S22, by the reflection that adds the most at their top.

### Polymorph S22

DFT's static cell, in P1, has a = 5.343, b = 11.240 and c = 11.747 Å, with α = 62.3°, β = 82.8° and γ = 83.2°. The thermal strain comes from the learned potential's phonons in twelve strained cells. To first order it is the elastic compliance times Σ E·γ/V, where E is a mode's energy with its zero-point part, γ its Grüneisen tensor and V the volume. At 300 K that gives 0.64%, 1.09% and 0.13% along a, b and c. The cell then has a = 5.377, b = 11.364 and c = 11.762 Å, with α = 62.4°, β = 82.7° and γ = 83.4°, which is 2.0% larger in volume. The fractional coordinates are left as DFT's.

#### Thermal motion

An atom of mass m has U = Σ E·e·e*/(m·ω²), averaged over the mesh's wave vectors and summed over the branches, where E is a mode's energy with its zero-point part and e the atom's part of its eigenvector. These come from the learned potential's harmonic phonons, on a mesh of 10×6×6. A finite mesh misses a little of the longest waves' motion. At 300 K the distinct sites have the following, in Å², with B = 8π²U for the mean.

| Element and Wyckoff letter | x | y | z | Least U | Middle | Greatest | Mean U | B |
| --- | --- | --- | --- | --- | --- | --- | --- | --- |
| F a | 0.8732 | 0.6065 | 0.9407 | 0.0095 | 0.0141 | 0.0174 | 0.0137 | 1.08 |
| F a | 0.8041 | 0.2844 | 0.4439 | 0.0108 | 0.0154 | 0.0182 | 0.0148 | 1.17 |
| F a | 0.9659 | 0.4545 | 0.5089 | 0.0140 | 0.0175 | 0.0332 | 0.0216 | 1.71 |
| F a | 0.9287 | 0.1804 | 0.6939 | 0.0102 | 0.0177 | 0.0273 | 0.0184 | 1.45 |
| F a | 0.8531 | 0.8029 | 0.6953 | 0.0120 | 0.0223 | 0.0437 | 0.0260 | 2.06 |
| F a | 0.0846 | 0.3662 | 0.0338 | 0.0090 | 0.0164 | 0.0214 | 0.0156 | 1.23 |
| F a | 0.2446 | 0.0143 | 0.9309 | 0.0100 | 0.0192 | 0.0641 | 0.0311 | 2.46 |
| F a | 0.5035 | 0.1639 | 0.1259 | 0.0105 | 0.0185 | 0.0286 | 0.0192 | 1.52 |
| F a | 0.4326 | 0.9100 | 0.1693 | 0.0184 | 0.0327 | 0.0493 | 0.0335 | 2.64 |
| F a | 0.0535 | 0.1051 | 0.0984 | 0.0115 | 0.0236 | 0.0345 | 0.0232 | 1.83 |
| F a | 0.7222 | 0.0462 | 0.9694 | 0.0107 | 0.0169 | 0.0421 | 0.0232 | 1.83 |
| F a | 0.3895 | 0.2490 | 0.8873 | 0.0187 | 0.0251 | 0.0394 | 0.0277 | 2.19 |
| F a | 0.2667 | 0.3504 | 0.3695 | 0.0097 | 0.0170 | 0.0243 | 0.0170 | 1.34 |
| F a | 0.6453 | 0.6687 | 0.4543 | 0.0103 | 0.0186 | 0.0401 | 0.0230 | 1.82 |
| F a | 0.7438 | 0.5579 | 0.7340 | 0.0095 | 0.0217 | 0.0300 | 0.0204 | 1.61 |
| F a | 0.4246 | 0.8512 | 0.5840 | 0.0128 | 0.0242 | 0.0354 | 0.0241 | 1.91 |
| F a | 0.5872 | 0.1721 | 0.3287 | 0.0096 | 0.0201 | 0.0231 | 0.0176 | 1.39 |
| F a | 0.1519 | 0.5312 | 0.1306 | 0.0100 | 0.0155 | 0.0222 | 0.0159 | 1.25 |
| F a | 0.2841 | 0.6169 | 0.3227 | 0.0118 | 0.0320 | 0.0413 | 0.0284 | 2.24 |
| F a | 0.9030 | 0.3120 | 0.8638 | 0.0139 | 0.0222 | 0.0444 | 0.0268 | 2.12 |
| F a | 0.9449 | 0.9571 | 0.4312 | 0.0141 | 0.0261 | 0.0419 | 0.0274 | 2.16 |
| F a | 0.2177 | 0.9452 | 0.7522 | 0.0110 | 0.0144 | 0.0267 | 0.0174 | 1.37 |
| F a | 0.5251 | 0.7119 | 0.0639 | 0.0111 | 0.0254 | 0.0310 | 0.0225 | 1.77 |
| F a | 0.6706 | 0.9303 | 0.8210 | 0.0107 | 0.0199 | 0.0290 | 0.0198 | 1.57 |
| F a | 0.1377 | 0.1121 | 0.5193 | 0.0092 | 0.0147 | 0.0195 | 0.0145 | 1.14 |
| F a | 0.9830 | 0.7885 | 0.0141 | 0.0106 | 0.0174 | 0.0255 | 0.0178 | 1.41 |
| F a | 0.3664 | 0.2791 | 0.6056 | 0.0148 | 0.0264 | 0.0572 | 0.0328 | 2.59 |
| F a | 0.8226 | 0.6143 | 0.2643 | 0.0091 | 0.0191 | 0.0274 | 0.0185 | 1.46 |
| F a | 0.5824 | 0.4207 | 0.9836 | 0.0088 | 0.0155 | 0.0319 | 0.0187 | 1.48 |
| F a | 0.0650 | 0.2073 | 0.2776 | 0.0092 | 0.0149 | 0.0311 | 0.0184 | 1.45 |
| F a | 0.2002 | 0.5238 | 0.7961 | 0.0095 | 0.0194 | 0.0407 | 0.0232 | 1.83 |
| F a | 0.6826 | 0.4571 | 0.1764 | 0.0103 | 0.0132 | 0.0233 | 0.0156 | 1.23 |
| F a | 0.6415 | 0.0483 | 0.5776 | 0.0093 | 0.0185 | 0.0232 | 0.0170 | 1.34 |
| F a | 0.9527 | 0.8331 | 0.2665 | 0.0156 | 0.0373 | 0.0400 | 0.0310 | 2.45 |
| F a | 0.1023 | 0.6718 | 0.5140 | 0.0100 | 0.0236 | 0.0372 | 0.0236 | 1.87 |
| F a | 0.4293 | 0.7029 | 0.8399 | 0.0123 | 0.0217 | 0.0344 | 0.0228 | 1.80 |
| Ti a | 0.8587 | 0.1124 | 0.4277 | 0.0083 | 0.0103 | 0.0137 | 0.0108 | 0.85 |
| Ti a | 0.5342 | 0.8583 | 0.7188 | 0.0107 | 0.0114 | 0.0131 | 0.0117 | 0.92 |
| Ti a | 0.8262 | 0.6296 | 0.0922 | 0.0082 | 0.0099 | 0.0112 | 0.0098 | 0.77 |
| Ti a | 0.0940 | 0.2825 | 0.5349 | 0.0082 | 0.0138 | 0.0152 | 0.0124 | 0.98 |
| Ti a | 0.9844 | 0.6639 | 0.3741 | 0.0095 | 0.0106 | 0.0166 | 0.0123 | 0.97 |
| Ti a | 0.8961 | 0.4516 | 0.8915 | 0.0071 | 0.0089 | 0.0149 | 0.0103 | 0.81 |
| Co a | 0.9581 | 0.9847 | 0.8580 | 0.0092 | 0.0114 | 0.0130 | 0.0112 | 0.89 |
| Sb a | 0.3824 | 0.0815 | 0.0335 | 0.0094 | 0.0103 | 0.0201 | 0.0132 | 1.05 |
| Yb a | 0.3685 | 0.3433 | 0.1778 | 0.0074 | 0.0087 | 0.0112 | 0.0091 | 0.72 |
| Au a | 0.4239 | 0.5997 | 0.6255 | 0.0088 | 0.0103 | 0.0172 | 0.0121 | 0.96 |

| T (K) | Mean U of F | Mean U of Ti | Mean U of Co | Mean U of Sb | Mean U of Yb | Mean U of Au |
| --- | --- | --- | --- | --- | --- | --- |
| 0 | 0.0047 | 0.0019 | 0.0020 | 0.0015 | 0.0011 | 0.0013 |
| 100 | 0.0087 | 0.0043 | 0.0043 | 0.0047 | 0.0032 | 0.0042 |
| 200 | 0.0150 | 0.0077 | 0.0077 | 0.0089 | 0.0061 | 0.0081 |
| 300 | 0.0217 | 0.0112 | 0.0112 | 0.0132 | 0.0091 | 0.0121 |
| 400 | 0.0286 | 0.0148 | 0.0148 | 0.0176 | 0.0121 | 0.0161 |
| 600 | 0.0425 | 0.0220 | 0.0221 | 0.0263 | 0.0181 | 0.0241 |
| 900 | 0.0634 | 0.0329 | 0.0330 | 0.0395 | 0.0271 | 0.0362 |

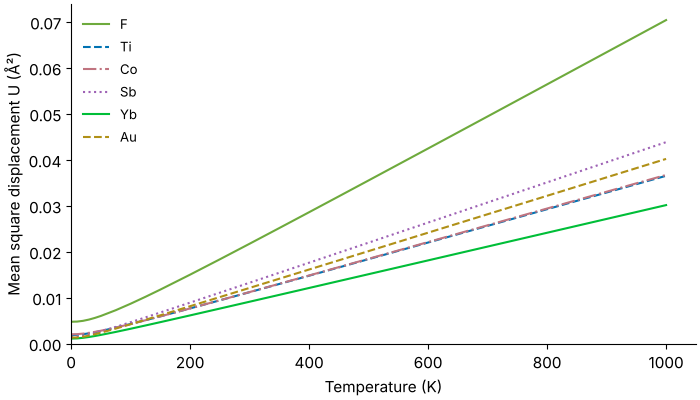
The harmonic mean square displacement along one direction in S22, averaged over directions and over each element's atoms. What remains at 0 K is zero-point motion.

#### The strongest X-ray line, worked through

For 0 1 −1, d = 5.9891 Å, so 2θ = 14.78° and sin θ/λ = 0.0835 per Å. Each element's sum is over its atoms in the calculated cell of 46, and holds their phases and thermal factors.

| Element | f (electrons) | Sum, real part | Imaginary part |
| --- | --- | --- | --- |
| F | 8.50 | 0.087 | 1.274 |
| Ti | 20.02 | −1.913 | −0.780 |
| Co | 25.33 | 0.695 | 0.710 |
| Sb | 48.24 | 0.944 | 0.294 |
| Yb | 66.94 | 0.504 | 0.858 |
| Au | 76.24 | 0.980 | −0.160 |

Adding f times each sum gives |F| = 152.4 electrons. The line's strength is |F|² times the number of equivalent reflections, 2, times the Lorentz and polarisation factor (1 + cos²2θ)/(sin²θ·cos θ) = 117.9. Neutrons have the same form without the factor 1 + cos²2θ.

#### Lines

From 2θ = 3.1° to 70°, 457 distinct reflections reach 1% of the strongest for X-rays or for neutrons. These are the 150 strongest. Reflections that overlap are listed apart.

| h k l | d (Å) | 2θ (°) | Equivalents | X-ray F (electrons) | X-ray strength (strongest = 100) | Neutron F (fm) | Neutron strength (strongest = 100) |
| --- | --- | --- | --- | --- | --- | --- | --- |
| 0 0 1 | 10.3894 | 8.50 | 2 | 29.1 | 11.1 | 20.0 | 49.4 |
| 0 1 0 | 10.0510 | 8.79 | 2 | 59.8 | 44.0 | 13.1 | 19.8 |
| 0 1 1 | 9.7836 | 9.03 | 2 | 53.1 | 32.8 | 11.2 | 13.7 |
| 0 1 −1 | 5.9891 | 14.78 | 2 | 152.4 | 100.0 | 35.9 | 53.0 |
| 0 1 2 | 5.8198 | 15.21 | 2 | 60.8 | 15.0 | 10.0 | 3.9 |
| 0 2 1 | 5.6409 | 15.70 | 2 | 150.1 | 85.8 | 27.9 | 28.4 |
| 1 0 0 | 5.3231 | 16.64 | 2 | 78.8 | 21.0 | 21.8 | 15.5 |
| 0 0 2 | 5.1947 | 17.06 | 2 | 100.1 | 32.2 | 15.7 | 7.7 |
| 0 2 0 | 5.0255 | 17.63 | 2 | 85.5 | 21.9 | 9.1 | 2.4 |
| 1 1 1 | 4.9799 | 17.80 | 2 | 84.2 | 20.9 | 14.2 | 5.8 |
| 1 0 1 | 4.9051 | 18.07 | 2 | 51.3 | 7.5 | 17.6 | 8.6 |
| 0 2 2 | 4.8918 | 18.12 | 2 | 80.5 | 18.4 | 13.0 | 4.6 |
| 1 −1 0 | 4.5829 | 19.35 | 2 | 90.5 | 20.3 | 20.8 | 10.5 |
| −1 1 1 | 4.4214 | 20.07 | 2 | 152.7 | 53.6 | 12.3 | 3.4 |
| 1 2 1 | 4.1211 | 21.55 | 2 | 88.6 | 15.6 | 14.6 | 4.2 |
| 1 −1 1 | 3.9968 | 22.22 | 2 | 200.7 | 74.9 | 14.2 | 3.7 |
| 1 1 −1 | 3.9608 | 22.43 | 2 | 210.2 | 80.6 | 21.5 | 8.4 |
| 0 1 −2 | 3.9409 | 22.54 | 2 | 112.2 | 22.7 | 15.4 | 4.2 |
| 1 2 2 | 3.8851 | 22.87 | 2 | 110.7 | 21.4 | 14.6 | 3.7 |
| 1 0 2 | 3.8818 | 22.89 | 2 | 189.8 | 62.9 | 23.8 | 9.9 |
| 0 2 3 | 3.7614 | 23.63 | 2 | 136.4 | 30.4 | 26.3 | 11.3 |
| 0 3 1 | 3.7215 | 23.89 | 2 | 172.6 | 47.6 | 16.3 | 4.3 |
| −1 1 2 | 3.6955 | 24.06 | 2 | 95.9 | 14.5 | 14.5 | 3.3 |
| 0 3 2 | 3.6798 | 24.17 | 2 | 126.2 | 24.9 | 15.5 | 3.8 |
| −1 2 1 | 3.6623 | 24.28 | 2 | 91.2 | 12.8 | 17.9 | 5.0 |
| 1 0 −2 | 3.5729 | 24.90 | 2 | 216.5 | 68.7 | 16.2 | 3.9 |
| −1 2 2 | 3.3727 | 26.40 | 2 | 124.7 | 20.1 | 13.8 | 2.5 |
| 0 3 0 | 3.3503 | 26.58 | 2 | 121.1 | 18.7 | 22.3 | 6.5 |
| 1 2 3 | 3.2943 | 27.05 | 2 | 243.6 | 73.1 | 21.9 | 6.1 |
| 0 3 3 | 3.2612 | 27.32 | 2 | 139.6 | 23.5 | 27.4 | 9.3 |
| 1 3 2 | 3.2293 | 27.60 | 2 | 140.1 | 23.1 | 30.5 | 11.4 |
| 1 −1 2 | 3.2255 | 27.63 | 2 | 102.8 | 12.4 | 17.9 | 3.9 |
| 1 3 1 | 3.2069 | 27.80 | 2 | 156.9 | 28.6 | 14.3 | 2.5 |
| 1 2 −1 | 3.1665 | 28.16 | 2 | 123.4 | 17.2 | 4.5 | 0.2 |
| 1 −2 1 | 3.1093 | 28.69 | 2 | 144.3 | 22.6 | 6.2 | 0.4 |
| 0 2 −2 | 2.9945 | 29.81 | 2 | 117.9 | 13.9 | 8.5 | 0.8 |
| 1 3 3 | 2.9739 | 30.02 | 2 | 90.3 | 8.0 | 11.2 | 1.3 |
| −1 3 1 | 2.9141 | 30.65 | 2 | 153.3 | 22.2 | 25.9 | 6.7 |
| 0 2 4 | 2.9099 | 30.70 | 2 | 122.7 | 14.1 | 8.0 | 0.6 |
| 0 1 −3 | 2.8937 | 30.88 | 2 | 152.9 | 21.7 | 11.5 | 1.3 |
| −1 2 3 | 2.8892 | 30.93 | 2 | 152.3 | 21.5 | 13.0 | 1.7 |
| 0 1 4 | 2.8482 | 31.38 | 2 | 143.8 | 18.5 | 11.9 | 1.4 |
| 0 3 −1 | 2.8341 | 31.54 | 2 | 111.7 | 11.1 | 36.8 | 12.9 |
| 0 4 2 | 2.8204 | 31.70 | 2 | 152.9 | 20.5 | 19.2 | 3.5 |
| 1 0 −3 | 2.7989 | 31.95 | 2 | 101.0 | 8.8 | 26.2 | 6.4 |
| 0 3 4 | 2.7448 | 32.60 | 2 | 105.9 | 9.3 | 27.0 | 6.5 |
| 0 4 3 | 2.7001 | 33.15 | 2 | 39.3 | 1.2 | 49.0 | 20.8 |
| 2 1 1 | 2.6652 | 33.60 | 2 | 119.3 | 11.0 | 5.7 | 0.3 |
| 2 0 0 | 2.6615 | 33.65 | 2 | 205.9 | 32.7 | 16.8 | 2.4 |
| 1 1 4 | 2.6337 | 34.01 | 2 | 132.0 | 13.1 | 10.9 | 1.0 |
| 1 4 2 | 2.6232 | 34.15 | 2 | 58.2 | 2.5 | 39.7 | 12.9 |
| −1 3 3 | 2.6211 | 34.18 | 2 | 125.1 | 11.6 | 19.9 | 3.2 |
| 1 −2 2 | 2.6201 | 34.19 | 2 | 27.9 | 0.6 | 41.8 | 14.2 |
| 1 3 4 | 2.5925 | 34.57 | 2 | 77.7 | 4.4 | 30.9 | 7.6 |
| 2 1 2 | 2.5493 | 35.18 | 2 | 132.0 | 12.2 | 28.0 | 6.1 |
| 1 4 1 | 2.5368 | 35.35 | 2 | 65.3 | 2.9 | 52.7 | 21.3 |
| 1 3 −1 | 2.5357 | 35.37 | 2 | 109.9 | 8.3 | 11.1 | 0.9 |
| 0 4 0 | 2.5128 | 35.70 | 2 | 166.2 | 18.7 | 19.6 | 2.9 |
| 2 2 2 | 2.4899 | 36.04 | 2 | 51.1 | 1.7 | 38.1 | 10.7 |
| −2 1 1 | 2.4811 | 36.17 | 2 | 78.3 | 4.0 | 55.1 | 22.3 |
| 2 0 2 | 2.4525 | 36.61 | 2 | 87.8 | 4.9 | 62.7 | 28.3 |
| 2 1 −1 | 2.4240 | 37.06 | 2 | 103.5 | 6.7 | 45.4 | 14.5 |
| −1 2 4 | 2.4239 | 37.06 | 2 | 67.4 | 2.8 | 34.7 | 8.5 |
| 2 2 0 | 2.4177 | 37.16 | 2 | 12.5 | 0.1 | 74.6 | 38.9 |
| 1 0 4 | 2.4144 | 37.21 | 2 | 17.8 | 0.2 | 45.9 | 14.7 |
| −1 1 4 | 2.4046 | 37.37 | 2 | 126.5 | 9.8 | 83.0 | 47.8 |
| 0 2 −3 | 2.3886 | 37.63 | 2 | 139.4 | 11.7 | 25.6 | 4.5 |
| 0 3 −2 | 2.3673 | 37.98 | 2 | 73.3 | 3.2 | 93.3 | 58.6 |
| −1 4 1 | 2.3521 | 38.23 | 2 | 12.9 | 0.1 | 69.9 | 32.5 |
| 1 4 0 | 2.3314 | 38.59 | 2 | 118.7 | 8.0 | 3.4 | 0.1 |
| 0 2 5 | 2.3310 | 38.59 | 2 | 83.2 | 3.9 | 105.3 | 72.5 |
| 2 2 3 | 2.3300 | 38.61 | 2 | 116.4 | 7.7 | 36.0 | 8.5 |
| 2 1 3 | 2.3218 | 38.75 | 2 | 50.7 | 1.5 | 39.8 | 10.3 |
| −2 1 2 | 2.3094 | 38.97 | 2 | 56.3 | 1.8 | 44.3 | 12.6 |
| −2 2 1 | 2.3047 | 39.05 | 2 | 15.2 | 0.1 | 87.6 | 49.1 |
| 2 3 2 | 2.3032 | 39.08 | 2 | 95.8 | 5.1 | 49.7 | 15.8 |
| 0 3 5 | 2.2944 | 39.23 | 2 | 84.5 | 3.9 | 43.8 | 12.2 |
| 2 −2 0 | 2.2914 | 39.29 | 2 | 61.6 | 2.1 | 37.4 | 8.8 |
| −1 4 3 | 2.2874 | 39.36 | 2 | 86.7 | 4.1 | 47.2 | 14.1 |
| 2 3 1 | 2.2771 | 39.54 | 2 | 69.8 | 2.6 | 61.1 | 23.4 |
| 0 1 −4 | 2.2763 | 39.56 | 2 | 48.5 | 1.3 | 45.1 | 12.7 |
| 1 0 −4 | 2.2617 | 39.83 | 2 | 78.0 | 3.2 | 78.2 | 37.8 |
| 1 2 5 | 2.2387 | 40.25 | 2 | 111.3 | 6.4 | 59.0 | 21.1 |
| 0 5 3 | 2.2355 | 40.31 | 2 | 126.4 | 8.3 | 128.6 | 100.0 |
| 0 4 −1 | 2.2222 | 40.56 | 2 | 66.5 | 2.3 | 41.2 | 10.2 |
| 2 3 3 | 2.2211 | 40.58 | 2 | 145.3 | 10.8 | 92.3 | 50.9 |
| 1 3 5 | 2.2194 | 40.62 | 2 | 4.5 | 0.0 | 51.1 | 15.6 |
| 1 −4 0 | 2.2175 | 40.65 | 2 | 180.7 | 16.6 | 39.2 | 9.1 |
| 2 2 −1 | 2.2154 | 40.69 | 2 | 62.8 | 2.0 | 42.7 | 10.8 |
| 1 −2 3 | 2.2010 | 40.97 | 2 | 97.3 | 4.7 | 92.2 | 50.0 |
| 2 0 3 | 2.2001 | 40.99 | 2 | 45.1 | 1.0 | 37.4 | 8.2 |
| 2 −2 1 | 2.1762 | 41.46 | 2 | 107.1 | 5.6 | 65.6 | 24.8 |
| 1 3 −2 | 2.1695 | 41.59 | 2 | 76.9 | 2.9 | 44.7 | 11.4 |
| 2 1 −2 | 2.1684 | 41.62 | 2 | 31.0 | 0.5 | 41.1 | 9.7 |
| 1 −3 2 | 2.1566 | 41.85 | 2 | 91.0 | 3.9 | 73.7 | 30.7 |
| 2 3 0 | 2.1530 | 41.93 | 2 | 97.6 | 4.5 | 66.5 | 25.0 |
| 1 −1 4 | 2.1382 | 42.23 | 2 | 40.3 | 0.8 | 37.8 | 8.0 |
| −1 4 4 | 2.1124 | 42.77 | 2 | 80.5 | 2.9 | 50.4 | 13.8 |
| 2 2 4 | 2.1052 | 42.93 | 2 | 34.4 | 0.5 | 50.5 | 13.8 |
| 1 4 −1 | 2.0801 | 43.47 | 2 | 94.3 | 3.9 | 69.9 | 25.9 |
| 1 5 4 | 2.0735 | 43.62 | 2 | 159.7 | 11.1 | 38.1 | 7.6 |
| −2 3 1 | 2.0677 | 43.74 | 2 | 142.4 | 8.7 | 18.3 | 1.8 |
| 2 3 4 | 2.0610 | 43.89 | 2 | 139.7 | 8.4 | 73.0 | 27.7 |
| 2 4 2 | 2.0605 | 43.90 | 2 | 138.8 | 8.2 | 72.3 | 27.2 |
| 2 1 4 | 2.0600 | 43.92 | 2 | 116.9 | 5.8 | 38.5 | 7.7 |
| −2 2 3 | 2.0434 | 44.29 | 2 | 131.6 | 7.3 | 81.5 | 34.0 |
| 2 4 3 | 2.0370 | 44.44 | 2 | 33.1 | 0.5 | 44.6 | 10.1 |
| 2 −3 0 | 2.0212 | 44.81 | 2 | 58.4 | 1.4 | 41.3 | 8.6 |
| 2 −1 3 | 2.0102 | 45.06 | 2 | 106.6 | 4.6 | 58.2 | 16.9 |
| −1 1 5 | 1.9976 | 45.36 | 2 | 46.6 | 0.9 | 42.2 | 8.8 |
| −1 5 2 | 1.9970 | 45.38 | 2 | 91.9 | 3.3 | 56.1 | 15.5 |
| 0 4 −2 | 1.9420 | 46.74 | 2 | 172.6 | 11.1 | 27.9 | 3.6 |
| 2 0 4 | 1.9409 | 46.77 | 2 | 172.3 | 11.0 | 59.6 | 16.6 |
| 0 3 6 | 1.9399 | 46.79 | 2 | 80.4 | 2.4 | 60.8 | 17.2 |
| −2 3 3 | 1.9328 | 46.97 | 2 | 129.3 | 6.1 | 51.2 | 12.2 |
| 1 5 5 | 1.9267 | 47.13 | 2 | 25.0 | 0.2 | 43.5 | 8.7 |
| 1 5 0 | 1.9222 | 47.25 | 2 | 50.5 | 0.9 | 53.1 | 12.9 |
| 2 1 −3 | 1.9114 | 47.53 | 2 | 203.8 | 14.8 | 60.8 | 16.8 |
| 2 −3 1 | 1.9097 | 47.58 | 2 | 139.0 | 6.9 | 48.5 | 10.7 |
| −1 4 5 | 1.9048 | 47.71 | 2 | 106.7 | 4.0 | 48.4 | 10.6 |
| 2 4 0 | 1.8892 | 48.12 | 2 | 105.0 | 3.8 | 44.4 | 8.8 |
| −1 5 4 | 1.8873 | 48.18 | 2 | 106.8 | 4.0 | 42.4 | 8.0 |
| 1 0 −5 | 1.8835 | 48.28 | 2 | 152.7 | 8.0 | 64.2 | 18.2 |
| 0 4 6 | 1.8807 | 48.36 | 2 | 43.1 | 0.6 | 43.0 | 8.1 |
| 2 2 5 | 1.8712 | 48.62 | 2 | 216.6 | 15.9 | 37.8 | 6.2 |
| 1 −2 4 | 1.8708 | 48.63 | 2 | 122.1 | 5.1 | 45.6 | 9.1 |
| 0 1 6 | 1.8534 | 49.12 | 2 | 143.2 | 6.8 | 43.9 | 8.3 |
| −2 1 4 | 1.8467 | 49.31 | 2 | 185.4 | 11.3 | 25.0 | 2.7 |
| 1 6 3 | 1.8423 | 49.43 | 2 | 162.8 | 8.7 | 38.1 | 6.2 |
| 1 4 −2 | 1.8357 | 49.62 | 2 | 117.3 | 4.5 | 47.1 | 9.4 |
| 1 1 6 | 1.8076 | 50.44 | 2 | 192.1 | 11.5 | 35.5 | 5.2 |
| 2 4 5 | 1.8032 | 50.58 | 2 | 147.4 | 6.7 | 52.7 | 11.4 |
| 2 −2 3 | 1.8014 | 50.63 | 2 | 180.3 | 10.1 | 13.6 | 0.8 |
| 0 6 1 | 1.7865 | 51.08 | 2 | 112.3 | 3.8 | 44.2 | 7.9 |
| 2 5 4 | 1.7835 | 51.18 | 2 | 149.0 | 6.7 | 49.4 | 9.8 |
| 2 −4 0 | 1.7707 | 51.57 | 2 | 164.6 | 8.0 | 64.2 | 16.3 |
| 0 5 6 | 1.7691 | 51.62 | 2 | 166.2 | 8.2 | 28.7 | 3.3 |
| 2 2 −3 | 1.7549 | 52.07 | 2 | 104.9 | 3.2 | 46.1 | 8.3 |
| 1 5 −1 | 1.7501 | 52.23 | 2 | 205.5 | 12.2 | 52.1 | 10.5 |
| 1 1 −5 | 1.7331 | 52.78 | 2 | 169.3 | 8.1 | 27.0 | 2.8 |
| 0 3 −4 | 1.7102 | 53.54 | 2 | 104.2 | 3.0 | 48.2 | 8.6 |
| 3 2 3 | 1.6980 | 53.96 | 2 | 216.5 | 12.6 | 52.8 | 10.2 |
| 3 1 −1 | 1.6971 | 53.99 | 2 | 198.7 | 10.6 | 46.1 | 7.8 |
| 3 −1 2 | 1.6411 | 55.99 | 2 | 175.9 | 7.6 | 33.1 | 3.8 |
| 0 5 −2 | 1.6403 | 56.02 | 2 | 76.8 | 1.5 | 49.6 | 8.5 |
| 1 4 7 | 1.6375 | 56.12 | 2 | 195.2 | 9.3 | 50.8 | 8.9 |
| 1 −2 5 | 1.6147 | 56.99 | 2 | 166.2 | 6.5 | 56.6 | 10.8 |
| −1 5 6 | 1.6119 | 57.09 | 2 | 143.1 | 4.8 | 53.8 | 9.7 |
| 2 0 −5 | 1.5758 | 58.53 | 2 | 137.4 | 4.2 | 55.9 | 10.1 |
| 1 0 7 | 1.4613 | 63.62 | 2 | 169.6 | 5.3 | 69.8 | 13.9 |

### Limits

As a test, six supercells were drawn from the harmonic phonons' own distribution of displacements, with zero-point motion. This is the rms force that the harmonic constants miss in them, as a share of the whole, at the first of 100, 300 and 600 K where it passes 40%. The test's supercell is smaller than the phonons', and has harmonic constants of its own. A large share need not shift an element's mean frequency much.

| T (K) | All atoms of S22 | F | Ti | Co | Sb | Yb | Au |
| --- | --- | --- | --- | --- | --- | --- | --- |
| 600 | 44% | 47% | 40% | 51% | 35% | 43% | 39% |

Texture, absorption, anomalous scattering and diffuse scattering are left out. The neutron pattern is the nuclei's alone, with no magnetic lines. In S22 44% of the rms force at 600 K isn't harmonic, so its values at that temperature and above are rough. No separate long-range electric term is added to the phonons, so the splitting of longitudinal from transverse optical modes is missing at Γ and rough near it. Fluorescence from Co would raise the background at this wavelength (copper Kα₁).

DFT did not finish relaxing S22, so its peaks' angles, and their shifts in the learned potential's cell, are for a cell that isn't at DFT's minimum.

## Local structure and the atoms' vibrations of polymorph S22

The phonons here are calculated in the learned interatomic potential that was used for the structure search.

Total scattering and X-ray absorption fine structure see distances between atoms, blurred by vibration. Neighbours tend to move together, so the blur is less than their separate motions would give. For two atoms joined by the unit vector d, the mean square relative displacement is σ² = d·U₁·d + d·U₂·d − 2⟨(d·u₁)(d·u₂)⟩, where U is an atom's own mean square displacement and the last term is summed over all the phonons with their phases.

### Polymorph S22

The phonons are the learned potential's, from a supercell of 2898 atoms and a mesh of 10×6×6 wave vectors. Distances are those of its static structure, with no thermal expansion.

#### Near contacts

Each row is a set of contacts that symmetry makes equal, in the first shell of its two elements. Two elements are listed if their shortest distance is within 1.25 times the larger of their nearest-neighbour distances. A shell ends at the widest gap in their distances that begins within 1.35 times the shortest. σ² is in Å². The last column is the share of the two atoms' separate motion at 300 K that their moving together removes.

| Pair | Length (Å) | In the primitive cell | σ² at 20 K | σ² at 100 K | σ² at 200 K | σ² at 300 K | σ² at 450 K | σ² at 600 K | Correlation |
| --- | --- | --- | --- | --- | --- | --- | --- | --- | --- |
| Ti–F | 1.719 | 1 | 0.0016 | 0.0016 | 0.0016 | 0.0017 | 0.0019 | 0.0022 | 95% |
| Ti–F | 1.724 | 1 | 0.0016 | 0.0016 | 0.0016 | 0.0017 | 0.0019 | 0.0022 | 94% |
| Ti–F | 1.727 | 1 | 0.0016 | 0.0016 | 0.0016 | 0.0017 | 0.0020 | 0.0023 | 94% |
| Ti–F | 1.731 | 1 | 0.0016 | 0.0016 | 0.0016 | 0.0017 | 0.0020 | 0.0023 | 92% |
| Ti–F | 1.739 | 1 | 0.0016 | 0.0016 | 0.0017 | 0.0018 | 0.0020 | 0.0023 | 94% |
| Ti–F | 1.742 | 1 | 0.0016 | 0.0016 | 0.0017 | 0.0018 | 0.0020 | 0.0023 | 93% |
| Ti–F | 1.756 | 1 | 0.0017 | 0.0017 | 0.0018 | 0.0019 | 0.0021 | 0.0025 | 92% |
| Ti–F | 1.773 | 1 | 0.0018 | 0.0018 | 0.0018 | 0.0019 | 0.0023 | 0.0027 | 92% |
| Ti–F | 1.805 | 1 | 0.0019 | 0.0020 | 0.0020 | 0.0022 | 0.0026 | 0.0032 | 92% |
| Ti–F | 1.833 | 1 | 0.0021 | 0.0022 | 0.0023 | 0.0025 | 0.0031 | 0.0038 | 88% |
| Ti–F | 1.836 | 1 | 0.0022 | 0.0022 | 0.0023 | 0.0026 | 0.0033 | 0.0040 | 87% |
| Ti–F | 1.841 | 1 | 0.0021 | 0.0021 | 0.0022 | 0.0025 | 0.0031 | 0.0037 | 87% |
| Ti–F | 1.844 | 1 | 0.0022 | 0.0022 | 0.0023 | 0.0026 | 0.0032 | 0.0039 | 87% |
| Ti–F | 1.859 | 1 | 0.0023 | 0.0023 | 0.0025 | 0.0028 | 0.0035 | 0.0043 | 90% |
| Ti–F | 1.859 | 1 | 0.0022 | 0.0022 | 0.0024 | 0.0027 | 0.0033 | 0.0040 | 86% |
| Ti–F | 1.862 | 1 | 0.0023 | 0.0024 | 0.0025 | 0.0029 | 0.0037 | 0.0045 | 83% |
| Ti–F | 1.868 | 1 | 0.0022 | 0.0023 | 0.0024 | 0.0028 | 0.0034 | 0.0042 | 86% |
| Ti–F | 1.871 | 1 | 0.0023 | 0.0023 | 0.0025 | 0.0028 | 0.0035 | 0.0043 | 86% |
| Ti–F | 1.878 | 1 | 0.0024 | 0.0024 | 0.0026 | 0.0030 | 0.0038 | 0.0047 | 83% |
| Ti–F | 1.883 | 1 | 0.0023 | 0.0023 | 0.0025 | 0.0028 | 0.0036 | 0.0044 | 84% |
| Ti–F | 1.886 | 1 | 0.0025 | 0.0025 | 0.0028 | 0.0032 | 0.0041 | 0.0051 | 83% |
| Ti–F | 1.887 | 1 | 0.0024 | 0.0025 | 0.0027 | 0.0032 | 0.0040 | 0.0050 | 83% |
| Ti–F | 1.918 | 1 | 0.0026 | 0.0027 | 0.0029 | 0.0035 | 0.0045 | 0.0056 | 83% |
| Ti–F | 1.921 | 1 | 0.0024 | 0.0024 | 0.0026 | 0.0030 | 0.0039 | 0.0048 | 87% |
| Ti–F | 1.922 | 1 | 0.0024 | 0.0025 | 0.0027 | 0.0031 | 0.0039 | 0.0049 | 88% |
| Ti–F | 1.932 | 1 | 0.0025 | 0.0025 | 0.0028 | 0.0033 | 0.0043 | 0.0053 | 85% |
| Ti–F | 1.937 | 1 | 0.0027 | 0.0028 | 0.0031 | 0.0037 | 0.0048 | 0.0061 | 80% |
| Ti–F | 1.938 | 1 | 0.0028 | 0.0029 | 0.0033 | 0.0039 | 0.0052 | 0.0066 | 82% |
| Ti–F | 1.945 | 1 | 0.0026 | 0.0026 | 0.0029 | 0.0034 | 0.0044 | 0.0055 | 83% |
| Ti–F | 1.946 | 1 | 0.0026 | 0.0027 | 0.0031 | 0.0036 | 0.0047 | 0.0060 | 82% |
| Ti–F | 1.980 | 1 | 0.0031 | 0.0032 | 0.0038 | 0.0048 | 0.0064 | 0.0082 | 83% |
| Ti–F | 1.982 | 1 | 0.0029 | 0.0030 | 0.0035 | 0.0043 | 0.0058 | 0.0073 | 84% |
| Ti–F | 2.002 | 1 | 0.0031 | 0.0032 | 0.0038 | 0.0048 | 0.0064 | 0.0082 | 83% |
| Ti–F | 2.062 | 1 | 0.0035 | 0.0037 | 0.0046 | 0.0059 | 0.0081 | 0.0105 | 77% |
| Ti–F | 2.117 | 1 | 0.0035 | 0.0038 | 0.0048 | 0.0063 | 0.0086 | 0.0112 | 72% |
| Ti–F | 2.140 | 1 | 0.0039 | 0.0044 | 0.0059 | 0.0078 | 0.0110 | 0.0143 | 74% |
| Co–F | 1.947 | 1 | 0.0026 | 0.0027 | 0.0032 | 0.0038 | 0.0051 | 0.0064 | 82% |
| Co–F | 1.952 | 1 | 0.0027 | 0.0028 | 0.0032 | 0.0039 | 0.0052 | 0.0066 | 81% |
| Co–F | 2.063 | 1 | 0.0032 | 0.0036 | 0.0048 | 0.0062 | 0.0086 | 0.0112 | 72% |
| Co–F | 2.076 | 1 | 0.0033 | 0.0037 | 0.0050 | 0.0066 | 0.0092 | 0.0119 | 70% |
| Co–F | 2.125 | 1 | 0.0042 | 0.0048 | 0.0067 | 0.0091 | 0.0129 | 0.0169 | 63% |
| Co–F | 2.183 | 1 | 0.0050 | 0.0063 | 0.0094 | 0.0131 | 0.0190 | 0.0249 | 49% |
| Sb–F | 1.846 | 1 | 0.0015 | 0.0015 | 0.0015 | 0.0016 | 0.0018 | 0.0022 | 96% |
| Sb–F | 1.852 | 1 | 0.0015 | 0.0015 | 0.0015 | 0.0016 | 0.0019 | 0.0022 | 93% |
| Sb–F | 1.857 | 1 | 0.0015 | 0.0015 | 0.0016 | 0.0017 | 0.0019 | 0.0023 | 96% |
| Sb–F | 1.907 | 1 | 0.0017 | 0.0017 | 0.0018 | 0.0020 | 0.0024 | 0.0029 | 90% |
| Sb–F | 1.913 | 1 | 0.0018 | 0.0018 | 0.0019 | 0.0021 | 0.0026 | 0.0031 | 90% |
| Sb–F | 1.921 | 1 | 0.0018 | 0.0018 | 0.0019 | 0.0021 | 0.0026 | 0.0032 | 90% |
| Yb–F | 2.135 | 1 | 0.0024 | 0.0026 | 0.0031 | 0.0038 | 0.0051 | 0.0065 | 82% |
| Yb–F | 2.167 | 1 | 0.0025 | 0.0027 | 0.0034 | 0.0043 | 0.0058 | 0.0075 | 78% |
| Yb–F | 2.203 | 1 | 0.0026 | 0.0029 | 0.0037 | 0.0048 | 0.0066 | 0.0085 | 72% |
| Yb–F | 2.226 | 1 | 0.0028 | 0.0031 | 0.0041 | 0.0054 | 0.0074 | 0.0096 | 74% |
| Yb–F | 2.230 | 1 | 0.0030 | 0.0034 | 0.0045 | 0.0059 | 0.0082 | 0.0107 | 71% |
| Yb–F | 2.258 | 1 | 0.0031 | 0.0037 | 0.0052 | 0.0070 | 0.0099 | 0.0129 | 62% |
| Yb–F | 2.311 | 1 | 0.0033 | 0.0042 | 0.0062 | 0.0086 | 0.0122 | 0.0160 | 54% |
| Yb–F | 2.382 | 1 | 0.0038 | 0.0050 | 0.0076 | 0.0105 | 0.0152 | 0.0200 | 56% |
| Au–F | 2.051 | 1 | 0.0022 | 0.0023 | 0.0027 | 0.0033 | 0.0043 | 0.0055 | 84% |
| Au–F | 2.070 | 1 | 0.0022 | 0.0024 | 0.0029 | 0.0036 | 0.0048 | 0.0061 | 82% |
| Au–F | 2.133 | 1 | 0.0026 | 0.0028 | 0.0036 | 0.0046 | 0.0063 | 0.0081 | 80% |
| Au–F | 2.140 | 1 | 0.0026 | 0.0030 | 0.0038 | 0.0050 | 0.0069 | 0.0089 | 76% |
| Au–F | 2.568 | 1 | 0.0050 | 0.0067 | 0.0107 | 0.0151 | 0.0220 | 0.0291 | 59% |

Where a shell is narrow, a measurement sees its thermal σ² and the static variance of its lengths added together. By kind, and split at any gap of over 0.2 Å, these are:

| Pair | Contacts in the primitive cell | Mean length (Å) | Static variance (Å²) | Thermal σ² at 20 K (Å²) | At 300 K | Range of lengths (Å) | Range of σ² at 300 K |
| --- | --- | --- | --- | --- | --- | --- | --- |
| Ti–F | 36 | 1.880 | 0.0109 | 0.0024 | 0.0032 | 1.719 to 2.140 | 0.0017 to 0.0078 |
| Co–F | 6 | 2.058 | 0.0073 | 0.0035 | 0.0071 | 1.947 to 2.183 | 0.0038 to 0.0131 |
| Sb–F | 6 | 1.883 | 0.0010 | 0.0016 | 0.0018 | 1.846 to 1.921 | 0.0016 to 0.0021 |
| Yb–F | 8 | 2.239 | 0.0054 | 0.0029 | 0.0063 | 2.135 to 2.382 | 0.0038 to 0.0105 |
| Au–F from 2.05 Å | 4 | 2.099 | 0.0015 | 0.0024 | 0.0041 | 2.051 to 2.140 | 0.0033 to 0.0050 |
| Au–F from 2.57 Å | 1 | 2.568 | 0.0000 | 0.0050 | 0.0151 | 2.568 to 2.568 | 0.0151 to 0.0151 |

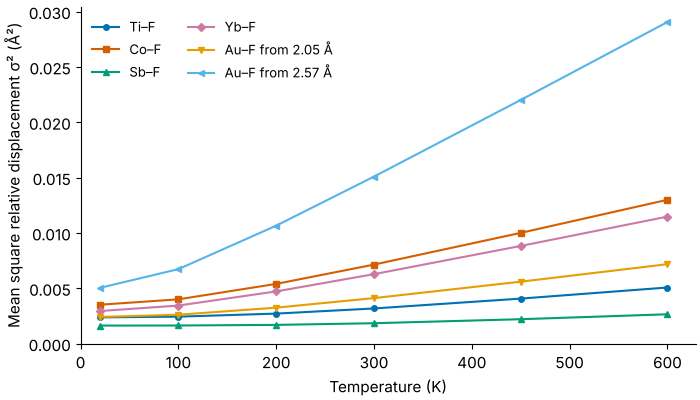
The mean σ² of each kind of near contact in S22. A stiff bond has a small value that rises slowly.

#### Pair distribution

Every pair within 13.5 Å adds a Gaussian of variance σ² at its distance. With ρᵢⱼ(r) the pairs of two elements per Å and per atom, each counted from both of its atoms, ρ the atoms per Å³ and w an element's weight, G(r) = Σ wᵢ·wⱼ·ρᵢⱼ(r)/(⟨w⟩²·r) − 4πr·ρ. Here ρ = 1/13.811. For X-rays w is taken as the atomic number, and for neutrons it is the natural element's scattering length in pymatgen's table. That length is negative for Ti, whose pairs with the other elements give negative peaks. At 300 K, in 1/Å²:

| r (Å) | X-rays | neutrons |
| --- | --- | --- |
| 1.20 | −1.09 | −1.09 |
| 1.30 | −1.18 | −1.18 |
| 1.40 | −1.27 | −1.27 |
| 1.50 | −1.36 | −1.36 |
| 1.60 | −1.44 | −1.47 |
| 1.70 | −0.35 | −2.78 |
| 1.80 | 1.10 | −3.16 |
| 1.90 | 3.11 | −2.91 |
| 2.00 | 0.68 | −2.03 |
| 2.10 | 1.09 | −0.15 |
| 2.20 | 0.65 | 0.42 |
| 2.30 | −0.74 | −0.44 |
| 2.40 | −1.32 | −0.25 |
| 2.50 | −0.89 | 2.51 |
| 2.60 | −0.22 | 5.86 |
| 2.70 | −0.41 | 5.68 |
| 2.80 | −1.11 | 3.30 |
| 2.90 | −1.63 | 1.49 |
| 3.00 | −1.92 | 0.51 |
| 3.10 | −1.99 | −0.14 |
| 3.20 | −2.00 | −0.72 |
| 3.30 | −2.07 | −1.33 |
| 3.40 | −1.85 | −1.85 |
| 3.50 | −1.53 | −2.11 |
| 3.60 | −0.69 | −1.60 |
| 3.70 | 1.32 | −0.25 |
| 3.80 | 3.36 | −0.25 |
| 3.90 | 4.50 | −1.02 |
| 4.00 | 3.42 | −1.12 |
| 4.10 | 0.97 | −0.98 |
| 4.20 | −0.59 | −1.00 |
| 4.30 | −0.92 | −0.91 |
| 4.40 | −0.56 | −0.78 |
| 4.50 | −0.05 | −0.42 |
| 4.60 | 0.23 | 0.17 |
| 4.70 | 0.17 | 0.66 |
| 4.80 | −0.30 | 0.76 |
| 4.90 | −0.91 | 0.72 |
| 5.00 | −1.22 | 0.92 |
| 5.10 | −1.12 | 1.24 |
| 5.20 | −0.61 | 1.51 |
| 5.30 | 0.46 | 1.81 |
| 5.40 | 1.47 | 1.85 |
| 5.50 | 1.31 | 1.25 |
| 5.60 | 1.14 | 0.56 |
| 5.70 | 1.48 | −0.09 |
| 5.80 | 0.93 | −1.05 |
| 5.90 | −0.18 | −1.58 |
| 6.00 | −0.83 | −1.50 |
| 6.10 | −0.89 | −1.30 |
| 6.20 | −0.59 | −1.17 |
| 6.30 | −0.28 | −0.98 |
| 6.40 | −0.33 | −0.67 |
| 6.50 | −0.61 | −0.36 |
| 6.60 | −0.82 | −0.10 |
| 6.70 | −0.88 | 0.07 |
| 6.80 | −0.79 | 0.11 |
| 6.90 | −0.56 | 0.09 |
| 7.00 | −0.17 | 0.09 |
| 7.10 | 0.38 | 0.14 |
| 7.20 | 0.81 | 0.24 |
| 7.30 | 0.84 | 0.37 |
| 7.40 | 0.52 | 0.55 |
| 7.50 | 0.28 | 0.77 |
| 7.60 | 0.13 | 1.02 |
| 7.70 | −0.03 | 1.20 |
| 7.80 | −0.26 | 1.13 |
| 7.90 | −0.28 | 0.81 |
| 8.00 | 0.14 | 0.40 |

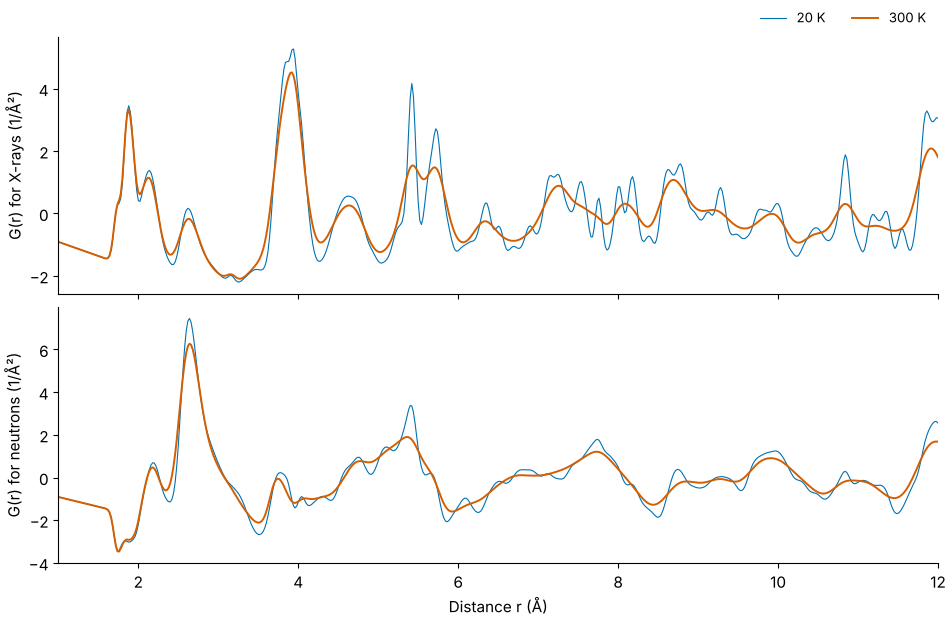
The reduced pair distribution function of S22 at 20 and 300 K, weighted for X-rays and for neutrons. The peaks' widths come from harmonic vibration alone, with no instrument's blur.

#### Kinetic energies and isotopes

An atom's kinetic energy K is half of its share of every mode's energy, and its mean force constant is its mass times its mean square angular frequency. K exceeds the classical 3kT/2 by an amount that, when hot, goes as the force constant over the mass, so among one element's sites the stiffest draws the heavy isotopes most. Modes too soft to count elsewhere are given their classical energy here. For a nominal isotope one unit heavier than the element's mean mass m, whether or not it has one, ln β = (K/kT − 3/2)/(m + 1), to first order in the mass. For the first site below at 300 K that is (47.838/25.852 − 1.5)/(19.00 + 1) = 17.52×10⁻³. Between two phases at equilibrium the difference of their 1000 ln β is the vibrational part of the fractionation, per thousand. In the heaviest elements the nucleus's size matters more.

| Element | Atoms | Nearest neighbour (Å) | K at 20 K (meV) | K at 300 K | K at 600 K | Force constant (N/m) | 1000 ln β at 300 K | At 600 K |
| --- | --- | --- | --- | --- | --- | --- | --- | --- |
| F | 1 | 1.886 | 30.810 | 47.838 | 82.348 | 147 | 17.52 | 4.63 |
| F | 1 | 1.982 | 31.469 | 48.151 | 82.499 | 152 | 18.13 | 4.78 |
| F | 1 | 1.859 | 28.495 | 47.249 | 82.072 | 139 | 16.38 | 4.37 |
| F | 1 | 1.836 | 27.616 | 46.942 | 81.925 | 135 | 15.79 | 4.23 |
| F | 1 | 1.773 | 29.037 | 48.622 | 82.960 | 169 | 19.04 | 5.23 |
| F | 1 | 1.862 | 28.925 | 47.212 | 82.041 | 138 | 16.31 | 4.34 |
| F | 1 | 1.907 | 30.214 | 48.712 | 82.923 | 166 | 19.21 | 5.19 |
| F | 1 | 1.913 | 30.868 | 48.597 | 82.825 | 163 | 18.99 | 5.10 |
| F | 1 | 1.846 | 30.744 | 49.839 | 83.652 | 191 | 21.39 | 5.90 |
| F | 1 | 1.852 | 31.655 | 49.934 | 83.681 | 191 | 21.58 | 5.92 |
| F | 1 | 1.921 | 30.256 | 48.377 | 82.705 | 159 | 18.57 | 4.98 |
| F | 1 | 1.857 | 31.381 | 49.759 | 83.566 | 187 | 21.24 | 5.81 |
| F | 1 | 1.887 | 29.159 | 47.244 | 82.041 | 138 | 16.38 | 4.34 |
| F | 1 | 1.932 | 27.775 | 47.190 | 82.060 | 139 | 16.27 | 4.36 |
| F | 1 | 1.878 | 27.676 | 46.912 | 81.895 | 134 | 15.73 | 4.20 |
| F | 1 | 1.805 | 27.766 | 47.562 | 82.316 | 148 | 16.99 | 4.60 |
| F | 1 | 1.841 | 29.355 | 47.898 | 82.465 | 152 | 17.64 | 4.75 |
| F | 1 | 1.945 | 28.661 | 47.027 | 81.922 | 134 | 15.96 | 4.22 |
| F | 1 | 1.742 | 29.087 | 49.288 | 83.427 | 185 | 20.33 | 5.68 |
| F | 1 | 1.727 | 29.997 | 49.769 | 83.717 | 194 | 21.26 | 5.96 |
| F | 1 | 1.724 | 28.624 | 49.482 | 83.606 | 192 | 20.70 | 5.85 |
| F | 1 | 1.921 | 28.866 | 47.464 | 82.189 | 143 | 16.80 | 4.48 |
| F | 1 | 1.731 | 29.735 | 49.599 | 83.622 | 191 | 20.93 | 5.87 |
| F | 1 | 1.922 | 28.665 | 47.423 | 82.163 | 142 | 16.72 | 4.46 |
| F | 1 | 1.938 | 33.121 | 49.049 | 82.996 | 167 | 19.87 | 5.26 |
| F | 1 | 1.833 | 28.060 | 47.247 | 82.100 | 141 | 16.38 | 4.39 |
| F | 1 | 1.739 | 28.014 | 49.040 | 83.307 | 181 | 19.85 | 5.56 |
| F | 1 | 1.937 | 29.555 | 47.619 | 82.254 | 145 | 17.10 | 4.54 |
| F | 1 | 1.859 | 29.789 | 47.914 | 82.444 | 151 | 17.67 | 4.73 |
| F | 1 | 1.883 | 29.646 | 47.872 | 82.416 | 150 | 17.59 | 4.70 |
| F | 1 | 1.868 | 28.596 | 47.767 | 82.402 | 150 | 17.39 | 4.69 |
| F | 1 | 1.918 | 28.155 | 46.587 | 81.669 | 126 | 15.11 | 3.98 |
| F | 1 | 1.844 | 30.523 | 48.248 | 82.625 | 157 | 18.32 | 4.90 |
| F | 1 | 1.719 | 29.179 | 49.758 | 83.766 | 197 | 21.24 | 6.01 |
| F | 1 | 1.871 | 27.853 | 47.156 | 82.034 | 138 | 16.21 | 4.33 |
| F | 1 | 1.756 | 29.454 | 48.989 | 83.204 | 177 | 19.75 | 5.46 |
| Ti | 1 | 1.724 | 35.297 | 51.815 | 84.731 | 566 | 10.32 | 2.84 |
| Ti | 1 | 1.756 | 35.039 | 52.051 | 84.884 | 578 | 10.51 | 2.90 |
| Ti | 1 | 1.731 | 34.730 | 51.176 | 84.333 | 533 | 9.81 | 2.68 |
| Ti | 1 | 1.739 | 34.377 | 51.332 | 84.440 | 542 | 9.94 | 2.72 |
| Ti | 1 | 1.719 | 34.546 | 51.811 | 84.796 | 573 | 10.32 | 2.87 |
| Ti | 1 | 1.727 | 35.016 | 51.351 | 84.432 | 540 | 9.95 | 2.72 |
| Co | 1 | 1.947 | 19.049 | 42.636 | 79.549 | 188 | 2.49 | 0.64 |
| Sb | 1 | 1.846 | 23.714 | 46.643 | 81.865 | 862 | 2.48 | 0.68 |
| Yb | 1 | 2.135 | 12.666 | 40.637 | 78.508 | 263 | 0.41 | 0.11 |
| Au | 1 | 2.051 | 10.146 | 40.241 | 78.310 | 238 | 0.29 | 0.07 |

### Limits

As a test, six supercells were drawn from the harmonic phonons' own distribution of displacements, with zero-point motion. This is the rms force that the harmonic constants miss in them, as a share of the whole, at the first of 100, 300 and 600 K where it passes 40%. The test's supercell is smaller than the phonons', and has harmonic constants of its own. A large share need not shift an element's mean frequency much.

| T (K) | All atoms of S22 | F | Ti | Co | Sb | Yb | Au |
| --- | --- | --- | --- | --- | --- | --- | --- |
| 600 | 44% | 47% | 40% | 51% | 35% | 43% | 39% |

The motion is harmonic, so the peaks are symmetric. These values have no error bar of their own. The potential has no spins, so magnetic order, its heat capacity and its coupling to the lattice are left out. In S22 44% of the rms force at 600 K isn't harmonic, so its values at that temperature and above are rough. No separate long-range electric term is added to the phonons, so the splitting of longitudinal from transverse optical modes is missing at Γ and rough near it.

## Optical properties of YbTi6CoSbAuF36 in polymorph S22

It is one ordered structure, in space group P1.

#### Set-up

The cell has 46 atoms, and these vectors in Å, which fix the axes x, y and z and all fractional coordinates: a₁ = (5.3431, 0.0000, 0.0000); a₂ = (1.3277, 11.1618, 0.0000); a₃ = (1.4821, 5.3161, 10.3696). The ground state is that of r²SCAN+rVV10 in VASP, at 600 eV on a 3×2×2 mesh, with 399 valence electrons. A Hubbard U − J of 3.7 eV on the d shell of Co and 5 eV on the f shell of Yb is added, as calculated in VASP for this composition (for Co chosen within the range tried to match half of HSE06's gap; for Yb chosen within the range tried to match HSE06's moment), and the structure is kept as it was relaxed, without a U and with the relaxation's own spins. The spins are in the lowest collinear order that was found for a cell of 46 atoms, with opposed sublattices.

```
       N       E                     dE             d eps       ncg     rms          rms(c)
DAV:   1    -0.462873418331E+03   -0.46287E+03   -0.98938E-04 14220   0.187E-01    0.946E-02
DAV:   2    -0.462873431409E+03   -0.13077E-04   -0.13808E-04 11010   0.506E-02    0.100E-01
DAV:   3    -0.462873433699E+03   -0.22902E-05   -0.20706E-05  7550   0.383E-02    0.114E-01
DAV:   4    -0.462873434269E+03   -0.57057E-06   -0.86632E-06  6560   0.722E-02    0.302E-02
DAV:   5    -0.462873434504E+03   -0.23421E-06   -0.52915E-06  5930   0.250E-02
   1 F= -.46287343E+03 E0= -.46287343E+03  d E =-.178001E-30  mag=     3.0000
```

Its density was then held while many empty bands were found on other meshes. ε₂ is the sum of the squared dipoles of all the vertical transitions at each energy, broadened by Gaussians of 0.1 eV, since tetrahedra need too much memory in so large a cell. This treats electrons and holes as independent, so it has no excitons, no local fields and no transitions that need a phonon. These are the optical run's main settings.

```
ENCUT = 600
NBANDS = 382
ISMEAR = 0
SIGMA = 0.1
ISPIN = 2
LDAU = True
LDAUL = -1 -1 2 -1 3 -1
LDAUU = 0.0 0.0 3.7 0.0 5.0 0.0
METAGGA = R2SCAN
LUSE_VDW = True
BPARAM = 11.95
CPARAM = 0.0093
ICHARG = 11
LOPTICS = True
OMEGAMAX = 120
NEDOS = 12001
CSHIFT = 1e-06
```

#### Convergence

On the 3×1×1 mesh VASP's real part begins with the static tensor:

```
  frequency dependent      REAL DIELECTRIC FUNCTION (independent particle, no local field effects) density-density
     E(ev)        X           Y           Z
    0.000000    2.687674    2.545183    2.637329
```

On the 4×2×2 mesh VASP's real part begins with the static tensor:

```
  frequency dependent      REAL DIELECTRIC FUNCTION (independent particle, no local field effects) density-density
     E(ev)        X           Y           Z
    0.000000    2.703478    2.558896    2.654300
```

| Mesh | Distinct points | Bands | Complete to (eV) | Least direct gap (eV) | ε₁(0) along x | Along y | Along z | Mean |
| --- | --- | --- | --- | --- | --- | --- | --- | --- |
| 3×1×1 | 2 | 400 | 27.64 | 0.588 | 2.687 | 2.545 | 2.637 | 2.623 |
| 4×2×2 | 12 | 420 | 29.01 | 0.588 | 2.703 | 2.559 | 2.654 | 2.639 |

A run is complete up to its top band's lowest level, measured from the valence top. VASP rounds the number of bands up to suit its processors, so two meshes can have unlike numbers. The finer mesh is the one used from here on. As a check, the static limit was also summed directly from the dipoles at the mesh's points, as ε = 1 + (8π e²/V) Σ w r²/ΔE, where r² is the squared dipole as a mean over x, y and z, with e² = 14.400 eV Å, V = 618.43 Å³ and w each point's weight with its spins. That gives 2.639, against 2.639 from VASP. Up to 25 eV, where both runs are complete, this sum is 2.477 on the coarser mesh and 2.475 on the finer. The table shows how this sum and the oscillator strengths build up with the transitions' energy.

| Up to (eV) | ε₁(0) so far | Electrons' worth of strength |
| --- | --- | --- |
| 1 | 1.000 | 0.00 |
| 2 | 1.000 | 0.00 |
| 3 | 1.008 | 0.02 |
| 4 | 1.034 | 0.17 |
| 5 | 1.090 | 0.69 |
| 6 | 1.245 | 2.92 |
| 7 | 1.513 | 7.92 |
| 8 | 1.636 | 10.96 |
| 10 | 1.921 | 21.56 |
| 12 | 2.074 | 29.55 |
| 14 | 2.163 | 36.34 |
| 16 | 2.231 | 43.10 |
| 18 | 2.290 | 50.77 |
| 20 | 2.349 | 60.28 |
| 22 | 2.404 | 71.18 |
| 24 | 2.453 | 82.93 |
| 26 | 2.496 | 94.94 |
| 28 | 2.533 | 106.93 |
| 30 | 2.560 | 117.00 |
| all | 2.639 | 166.98 |

A complete set of bands would give about the cell's 399 electrons, so 232 are missing, all in transitions above 29.01 eV. One electron's strength at the energy ΔE adds (4π e² ħ²/mV)/ΔE² = 2.23 eV²/ΔE² to the static permittivity. So the permittivity here is too low, by at most 232 × 2.23/29.01² = 0.61, and by less as far as those transitions lie higher.

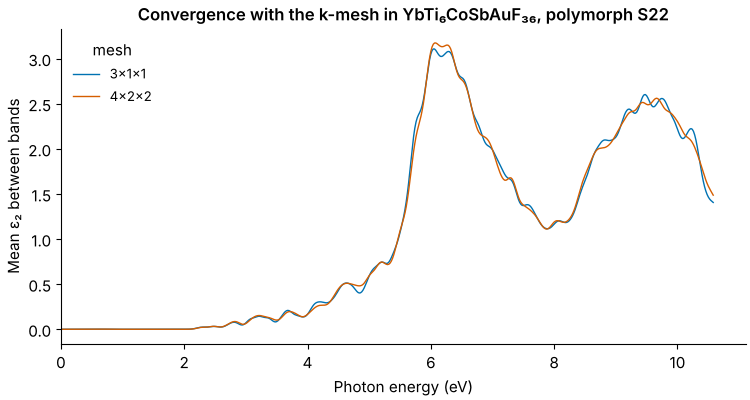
The mean ε₂ of transitions between bands on each k-mesh, as calculated, with no shift and no further smoothing.

#### The gap

The band edges were sought on the finer mesh and in a further run at the held density, at Γ and at the points where the band edges lay without a U. These are VASP's levels in eV round the gap, where the edges and the least direct gap lie.

```
 spin component 2
 k-point     6 :       0.5000    0.5000    0.0000
  band No.  band energies     occupation
    197       0.5987      1.00000
    198       0.6938      0.99991
    199       1.4818      0.00000
    200       2.9248      0.00000
 spin component 2
 k-point     1 :       0.0000    0.0000    0.0000
  band No.  band energies     occupation
    197       0.5868      1.00000
    198       0.6329      1.00000
    199       1.2206      0.00000
    200       2.9156      0.00000
```

So r²SCAN+rVV10+U has the valence top at (0.5, 0.5, 0), spin 2 and the conduction bottom at Γ, spin 2, and its gap is 1.2206 − 0.6938 = 0.527 eV. The least direct gap is 0.588 eV, at Γ, spin 2.

A semilocal functional tends to make gaps too narrow, so the levels were calculated again in the hybrid HSE06, with no U. A gap needs fewer k-points than a spectrum does. It was run at 500 eV on a 3×2×1 mesh, with the points where the band edges lay without a U added at no weight where the mesh lacks them. r²SCAN+U was run first with the same settings and no rVV10, to give the starting orbitals and a gap to compare with.

```
 spin component 1
 k-point     1 :       0.0000    0.0000    0.0000
  band No.  band energies     occupation
    200      -0.3301      1.00000
    201      -0.3185      1.00000
    202       2.3910      0.00000
    203       2.8935      0.00000
 k-point     2 :       0.3333    0.0000    0.0000
  band No.  band energies     occupation
    200      -0.3996      1.00000
    201      -0.1756      1.00000
    202       2.3941      0.00000
    203       2.8860      0.00000
 k-point     3 :       0.0000    0.5000    0.0000
  band No.  band energies     occupation
    200      -0.3305      1.00000
    201      -0.3180      1.00000
    202       2.3909      0.00000
    203       2.8949      0.00000
 k-point     4 :       0.3333    0.5000    0.0000
  band No.  band energies     occupation
    200      -0.3990      1.00000
    201      -0.1756      1.00000
    202       2.3941      0.00000
    203       2.8878      0.00000
 spin component 2
 k-point     1 :       0.0000    0.0000    0.0000
  band No.  band energies     occupation
    197       0.5559      1.00000
    198       0.6702      1.00000
    199       1.2247      0.00000
    200       2.9197      0.00000
 k-point     2 :       0.3333    0.0000    0.0000
  band No.  band energies     occupation
    197       0.5378      1.00000
    198       0.6995      1.00000
    199       1.4146      0.00000
    200       2.9180      0.00000
 k-point     3 :       0.0000    0.5000    0.0000
  band No.  band energies     occupation
    197       0.5557      1.00000
    198       0.6704      1.00000
    199       1.2247      0.00000
    200       2.9238      0.00000
 k-point     4 :       0.3333    0.5000    0.0000
  band No.  band energies     occupation
    197       0.5375      1.00000
    198       0.6996      1.00000
    199       1.4148      0.00000
    200       2.9207      0.00000
```

Its gap is 1.2247 − 0.6996 = 0.525 eV, and its least direct gap among these few points 0.554 eV. The hybrid then took these settings and cycles.

```
ENCUT = 500
NBANDS = 224
ISPIN = 2
GGA = PE
LHFCALC = True
HFSCREEN = 0.20787
PRECFOCK = Fast
```

```
       N       E                     dE             d eps       ncg     rms          rms(c)
DAV:   1    -0.353597943851E+03   -0.35360E+03   -0.49710E+00  6600   0.347E+01    0.120E+01
DAV:   2    -0.353611680871E+03   -0.13737E-01   -0.15317E+00  7168   0.108E+01    0.160E+01
DAV:   3    -0.353584527559E+03    0.27153E-01   -0.51338E-01  6816   0.612E+00    0.138E+01
DAV:   4    -0.353584873071E+03   -0.34551E-03   -0.11284E-01  6096   0.607E+00    0.100E+01
DAV:   5    -0.353592312712E+03   -0.74396E-02   -0.12291E-01  6688   0.192E+00    0.933E+00
DAV:   6    -0.353591556053E+03    0.75666E-03   -0.17993E-02  4856   0.163E+00    0.658E+00
DAV:   7    -0.353591427083E+03    0.12897E-03   -0.12512E-02  4064   0.152E+00    0.582E+00
DAV:   8    -0.353591504566E+03   -0.77483E-04   -0.74922E-03  3680   0.692E-01    0.462E+00
DAV:   9    -0.353591385387E+03    0.11918E-03   -0.24665E-03  2648   0.575E-01
   1 F= -.35359139E+03 E0= -.35359139E+03  d E =-.361131E-49  mag=     3.0000
```

These are its levels at every point that was run.

```
 spin component 1
 k-point     1 :       0.0000    0.0000    0.0000
  band No.  band energies     occupation
    200      -1.1527      1.00000
    201      -0.8552      1.00000
    202       2.9057      0.00000
    203       3.5256      0.00000
 k-point     2 :       0.3333    0.0000    0.0000
  band No.  band energies     occupation
    200      -1.0206      1.00000
    201      -0.9509      1.00000
    202       2.9100      0.00000
    203       3.5177      0.00000
 k-point     3 :       0.0000    0.5000    0.0000
  band No.  band energies     occupation
    200      -1.1530      1.00000
    201      -0.8550      1.00000
    202       2.9055      0.00000
    203       3.5278      0.00000
 k-point     4 :       0.3333    0.5000    0.0000
  band No.  band energies     occupation
    200      -1.0203      1.00000
    201      -0.9507      1.00000
    202       2.9100      0.00000
    203       3.5204      0.00000
 spin component 2
 k-point     1 :       0.0000    0.0000    0.0000
  band No.  band energies     occupation
    197       0.1966      1.00000
    198       0.2979      1.00000
    199       1.9228      0.00000
    200       3.5376      0.00000
 k-point     2 :       0.3333    0.0000    0.0000
  band No.  band energies     occupation
    197       0.1840      1.00000
    198       0.3209      1.00000
    199       2.1420      0.00000
    200       3.5445      0.00000
 k-point     3 :       0.0000    0.5000    0.0000
  band No.  band energies     occupation
    197       0.1964      1.00000
    198       0.2981      1.00000
    199       1.9228      0.00000
    200       3.5435      0.00000
 k-point     4 :       0.3333    0.5000    0.0000
  band No.  band energies     occupation
    197       0.1838      1.00000
    198       0.3211      1.00000
    199       2.1422      0.00000
    200       3.5497      0.00000
```

The valence top lies at (0.333, 0.5, 0) in spin 2 and the conduction bottom at Γ in spin 2, so the gap is 1.9228 − 0.3211 = 1.602 eV. Among these points the least direct gap is 1.625 eV, at (0, 0.5, 0). At the same settings the hybrid thus changes the gap by +1.077 eV. Those settings, with no rVV10, a lower cutoff and fewer points, take the gap from r²SCAN+rVV10+U's 0.527 to 0.525 eV, which no error bar here covers. Against the gap of the spectrum's own bands, HSE06's lies 1.6017 − 0.5268 = 1.0749 eV higher. Moving all their empty levels up by that puts their least direct gap at 0.588 + 1.075 = 1.66 eV.

HSE06's gap in this composition was used in choosing U, so the two gaps aren't independent.

These are the gaps within each spin, from the levels of those two runs.

| Spin | r²SCAN+U (eV) | HSE06 (eV) | Change |
| --- | --- | --- | --- |
| 1 | 2.566 | 3.760 | +1.194 |
| 2 | 0.525 | 1.602 | +1.077 |

For an error bar both were run again on a 2×1×1 mesh. First r²SCAN+U, then HSE06:

```
 spin component 2
 k-point     1 :       0.0000    0.0000    0.0000
  band No.  band energies     occupation
    197       0.6676      1.00000
    198       0.7688      1.00000
    199       1.2103      0.00000
    200       2.9147      0.00000
```

```
 spin component 2
 k-point     2 :       0.5000    0.0000    0.0000
  band No.  band energies     occupation
    197       0.2123      1.00000
    198       0.3262      1.00000
    199       2.2221      0.00000
    200       3.5505      0.00000
 spin component 2
 k-point     3 :       0.0000    0.5000    0.0000
  band No.  band energies     occupation
    197       0.2362      1.00000
    198       0.2861      1.00000
    199       1.9216      0.00000
    200       3.5417      0.00000
```

Here the gaps are 1.2103 − 0.7688 = 0.441 eV and 1.9216 − 0.3262 = 1.595 eV, so the hybrid's change is +1.154 eV. HSE06's gaps on the two meshes differ by |1.6017 − 1.5954| = 0.0063 eV.

Heavy atoms' orbitals make up part of the band edges, but the run with spin–orbit coupling gave no result, because it ran out of time.

#### Which transitions are allowed

A transition's oscillator strength along an axis is f = ΔE |r|² / (ħ²/2m), with r the dipole between its two states, read from VASP's file WAVEDER. It is added up over degenerate levels, for one spin. ħ²/2m is 3.810 eV Å². Here and below, physical constants are CODATA's. V1 is the highest filled band and C1 the lowest empty one. Here a transition counts as allowed if f reaches 0.05 along some axis, as forbidden if it stays under 0.001, and as weak in between. These are the lowest at the points of the further run, among those from at most the 11 highest filled bands to at most the 7 lowest empty ones, with r²SCAN+rVV10+U's own energies.

At Γ:

| ΔE (eV) | Spin | From | To | r² along x, y, z (Å²) | f along x | f along y | f along z | Kind |
| --- | --- | --- | --- | --- | --- | --- | --- | --- |
| 0.588 | 2 | V1 (Co d 87% and F p 12%) | C1 (Au d 65%, F p 20% and Ti d 11%) | 0.0000, 0.0007, 0.0001 | 0.0000 | 0.0001 | 0.0000 | forbidden |
| 0.634 | 2 | V2 (Co d 89%) | C1 (Au d 65%, F p 20% and Ti d 11%) | 0.0002, 0.0008, 0.0000 | 0.0000 | 0.0001 | 0.0000 | forbidden |
| 2.139 | 2 | V3 (Au d 69% and F p 26%) | C1 (Au d 65%, F p 20% and Ti d 11%) | 0.0005, 0.0002, 0.0006 | 0.0003 | 0.0001 | 0.0003 | forbidden |
| 2.283 | 2 | V1 (Co d 87% and F p 12%) | C2 (Ti d 87% and F p 11%) | 0.0000, 0.0018, 0.0010 | 0.0000 | 0.0011 | 0.0006 | weak |
| 2.295 | 2 | V1 (Co d 87% and F p 12%) | C3 (Ti d 87% and F p 11%) | 0.0001, 0.0003, 0.0005 | 0.0001 | 0.0002 | 0.0003 | forbidden |
| 2.316 | 2 | V1 (Co d 87% and F p 12%) | C4 (Ti d 87% and F p 11%) | 0.0001, 0.0006, 0.0006 | 0.0000 | 0.0004 | 0.0004 | forbidden |
| 2.329 | 2 | V2 (Co d 89%) | C2 (Ti d 87% and F p 11%) | 0.0000, 0.0009, 0.0010 | 0.0000 | 0.0006 | 0.0006 | forbidden |
| 2.341 | 2 | V2 (Co d 89%) | C3 (Ti d 87% and F p 11%) | 0.0001, 0.0010, 0.0001 | 0.0001 | 0.0006 | 0.0001 | forbidden |
| 2.362 | 2 | V2 (Co d 89%) | C4 (Ti d 87% and F p 11%) | 0.0001, 0.0001, 0.0009 | 0.0000 | 0.0001 | 0.0006 | forbidden |
| 2.464 | 2 | V1 (Co d 87% and F p 12%) | C5 (Ti d 86% and F p 12%) | 0.0013, 0.0012, 0.0117 | 0.0008 | 0.0008 | 0.0075 | weak |
| 2.470 | 2 | V1 (Co d 87% and F p 12%) | C6 (Ti d 84% and F p 14%) | 0.0001, 0.0001, 0.0001 | 0.0001 | 0.0000 | 0.0001 | forbidden |
| 2.509 | 2 | V1 (Co d 87% and F p 12%) | C7 (Ti d 87% and F p 12%) | 0.0003, 0.0000, 0.0000 | 0.0002 | 0.0000 | 0.0000 | forbidden |

At (0, 0.5, 0):

| ΔE (eV) | Spin | From | To | r² along x, y, z (Å²) | f along x | f along y | f along z | Kind |
| --- | --- | --- | --- | --- | --- | --- | --- | --- |
| 0.588 | 2 | V1 (Co d 87% and F p 12%) | C1 (Au d 65%, F p 20% and Ti d 11%) | 0.0000, 0.0004, 0.0000 | 0.0000 | 0.0001 | 0.0000 | forbidden |
| 0.634 | 2 | V2 (Co d 89%) | C1 (Au d 65%, F p 20% and Ti d 11%) | 0.0001, 0.0012, 0.0000 | 0.0000 | 0.0002 | 0.0000 | forbidden |
| 2.136 | 2 | V3 (Au d 69% and F p 26%) | C1 (Au d 65%, F p 20% and Ti d 11%) | 0.0005, 0.0002, 0.0006 | 0.0003 | 0.0001 | 0.0003 | forbidden |
| 2.285 | 2 | V1 (Co d 87% and F p 12%) | C2 (Ti d 87% and F p 11%) | 0.0001, 0.0001, 0.0000 | 0.0001 | 0.0001 | 0.0000 | forbidden |
| 2.297 | 2 | V1 (Co d 87% and F p 12%) | C3 (Ti d 87% and F p 11%) | 0.0000, 0.0004, 0.0003 | 0.0000 | 0.0003 | 0.0002 | forbidden |
| 2.312 | 2 | V1 (Co d 87% and F p 12%) | C4 (Ti d 87% and F p 11%) | 0.0000, 0.0014, 0.0006 | 0.0000 | 0.0009 | 0.0004 | forbidden |
| 2.331 | 2 | V2 (Co d 89%) | C2 (Ti d 87% and F p 11%) | 0.0001, 0.0000, 0.0003 | 0.0001 | 0.0000 | 0.0002 | forbidden |
| 2.343 | 2 | V2 (Co d 89%) | C3 (Ti d 87% and F p 11%) | 0.0000, 0.0005, 0.0001 | 0.0000 | 0.0003 | 0.0001 | forbidden |
| 2.358 | 2 | V2 (Co d 89%) | C4 (Ti d 87% and F p 11%) | 0.0000, 0.0003, 0.0008 | 0.0000 | 0.0002 | 0.0005 | forbidden |
| 2.465 | 2 | V1 (Co d 87% and F p 12%) | C5 (Ti d 86% and F p 12%) | 0.0016, 0.0015, 0.0121 | 0.0010 | 0.0010 | 0.0078 | weak |
| 2.471 | 2 | V1 (Co d 87% and F p 12%) | C6 (Ti d 84% and F p 14%) | 0.0001, 0.0001, 0.0002 | 0.0001 | 0.0001 | 0.0001 | forbidden |
| 2.506 | 2 | V1 (Co d 87% and F p 12%) | C7 (Ti d 87% and F p 11%) | 0.0002, 0.0001, 0.0003 | 0.0001 | 0.0001 | 0.0002 | forbidden |

The lowest transition, at Γ, goes from Co d 87% and F p 12% to Au d 65%, F p 20% and Ti d 11%. It is forbidden. None of the transitions listed is allowed.

#### The spectrum

These are rows of VASP's imaginary part, every 0.1 eV and then every 0.5, on the 4×2×2 mesh, from just under the gap, before any shift.

```
  frequency dependent IMAGINARY DIELECTRIC FUNCTION (independent particle, no local field effects) density-density
     E(ev)      X         Y         Z
    0.300000    0.000001    0.000000    0.000000
    0.400000    0.000008    0.000025    0.000013
    0.500000    0.000160    0.000540    0.000257
    0.600000    0.000736    0.002307    0.001039
    0.700000    0.001137    0.002533    0.001262
    0.800000    0.000491    0.000980    0.000634
    0.900000    0.000060    0.000240    0.000288
    1.000000    0.000003    0.000037    0.000061
    1.100000    0.000000    0.000001    0.000002
    1.200000    0.000000    0.000000    0.000000
    1.300000    0.000000    0.000000    0.000000
    1.400000    0.000000    0.000000    0.000000
    1.500000    0.000000    0.000000    0.000000
    1.600000    0.000003    0.000000    0.000007
    1.700000    0.000010    0.000000    0.000027
    1.800000    0.000007    0.000001    0.000038
    1.900000    0.000006    0.000002    0.000031
    2.000000    0.000100    0.000048    0.000138
    2.100000    0.000758    0.001066    0.002365
    2.200000    0.002778    0.009470    0.020547
    2.300000    0.005508    0.019136    0.042895
    2.400000    0.008331    0.016920    0.052807
    2.500000    0.018898    0.015508    0.061035
    2.600000    0.025285    0.016604    0.037536
    2.700000    0.044085    0.049064    0.066570
    2.800000    0.128459    0.049828    0.081095
    2.900000    0.139934    0.015929    0.038708
    3.000000    0.143928    0.004481    0.045481
    3.100000    0.192513    0.004993    0.164614
    3.200000    0.173519    0.007846    0.268170
    3.300000    0.162165    0.011325    0.243178
    3.400000    0.155116    0.016083    0.201449
    3.500000    0.140944    0.031174    0.134866
    3.600000    0.206448    0.097017    0.131036
    3.700000    0.263152    0.162106    0.163538
    3.800000    0.220202    0.130356    0.184883
    3.900000    0.147690    0.089453    0.186020
    4.000000    0.163172    0.095234    0.240592
    4.100000    0.281456    0.110726    0.292929
    4.200000    0.343641    0.107652    0.339870
    4.300000    0.320360    0.102396    0.387058
    4.400000    0.392819    0.123814    0.497772
    4.500000    0.586142    0.137292    0.622551
    4.600000    0.686572    0.135609    0.690377
    4.700000    0.676883    0.156950    0.679639
    4.800000    0.631619    0.195713    0.633708
    4.900000    0.615296    0.235615    0.639321
    5.000000    0.762353    0.284202    0.737575
    5.100000    0.795418    0.435937    0.783517
    5.200000    0.818463    0.569970    0.843431
    5.300000    0.744594    0.610788    0.785283
    5.400000    0.839418    0.798578    0.853362
    5.500000    1.171527    1.034113    1.070533
    5.600000    1.669525    1.033364    1.367952
    5.700000    2.565404    1.206958    1.821432
    5.800000    2.984263    1.505028    2.278247
    5.900000    3.235848    1.963254    2.586013
    6.000000    3.631172    2.656865    2.946920
    6.100000    3.529135    3.156354    2.819935
    6.200000    3.559882    3.365076    2.486805
    6.300000    3.434599    3.397423    2.582384
    6.400000    2.977117    3.072631    2.693207
    6.500000    2.792851    2.666707    2.838113
    6.600000    2.693917    2.325307    2.862379
    6.700000    2.371194    2.134601    2.534857
    6.800000    2.160748    2.197123    2.135050
    6.900000    2.086177    2.180889    2.082084
    7.000000    1.992974    1.892695    2.071929
    7.100000    1.765088    1.584873    1.982209
    7.200000    1.677975    1.475364    1.811617
    7.300000    1.785744    1.575828    1.679433
    7.400000    1.541797    1.397709    1.576427
    7.500000    1.387192    1.238198    1.500285
    7.600000    1.314549    1.227133    1.449150
    7.700000    1.224329    1.192671    1.359699
    7.800000    1.131128    1.126018    1.206266
    7.900000    1.113189    1.107938    1.118463
    8.000000    1.188805    1.177465    1.190449
    8.100000    1.093410    1.199151    1.289859
    8.200000    1.057519    1.171761    1.353139
    8.300000    1.156732    1.289131    1.404096
    8.400000    1.318258    1.623325    1.526824
    8.500000    1.530765    2.014558    1.578907
    8.600000    1.710722    2.307229    1.612598
    8.700000    1.815441    2.455755    1.694045
    8.800000    1.848456    2.407853    1.767203
    8.900000    1.897609    2.231514    2.025496
    9.000000    2.019129    2.282382    2.178175
    9.100000    2.202694    2.476246    2.159326
    9.200000    2.520938    2.502361    2.140747
    9.300000    2.719916    2.455162    2.067197
    9.400000    2.940921    2.444386    2.105242
    9.500000    2.929165    2.385643    2.180744
    9.600000    2.725945    2.594955    2.264551
    9.700000    2.481254    2.797306    2.359659
    9.800000    2.220949    2.609129    2.473533
    9.900000    2.067365    2.661424    2.467758
   10.000000    2.008357    2.507586    2.397793
   10.100000    2.016781    2.168466    2.346330
   10.200000    1.902355    1.970296    2.438875
   10.300000    1.767778    1.747198    2.424902
   10.400000    1.752251    1.458230    2.136839
   10.500000    1.727703    1.239302    1.792018
   11.000000    1.142838    1.023691    1.071307
   11.500000    0.969953    0.908520    0.906233
   12.000000    0.920450    0.912031    0.916922
   12.500000    0.846736    1.039525    0.909733
   13.000000    1.001994    0.993827    0.941210
   13.500000    0.924987    0.852298    0.823082
   14.000000    0.824736    0.858345    0.830771
   14.500000    0.780092    0.850838    0.865330
   15.000000    0.736103    0.825207    0.727170
   15.500000    0.763608    0.779446    0.710491
   16.000000    0.782337    0.746426    0.766144
   16.500000    0.755378    0.740427    0.776453
   17.000000    0.786038    0.829399    0.778874
   17.500000    0.798188    0.809926    0.783897
   18.000000    0.833820    0.867937    0.874721
   18.500000    0.854332    0.840475    0.834447
   19.000000    0.877258    0.891233    0.891131
   19.500000    0.876971    0.906179    0.904960
   20.000000    0.903180    0.941715    0.907520
   20.500000    0.920957    0.911268    0.885793
   21.000000    0.948354    0.933844    0.882677
   21.500000    0.960076    0.940090    0.874705
   22.000000    0.931995    0.929016    0.887404
   22.500000    0.916726    0.889283    0.866449
   23.000000    0.928697    0.897694    0.881535
   23.500000    0.887850    0.893941    0.908357
```

Every transition under 30 eV was moved up by the 1.075 eV that brings the gap to HSE06's, with its dipole kept, and ε₁ was found again. That takes the mean static permittivity from 2.64 to 2.47, with principal values from 2.40 to 2.53.

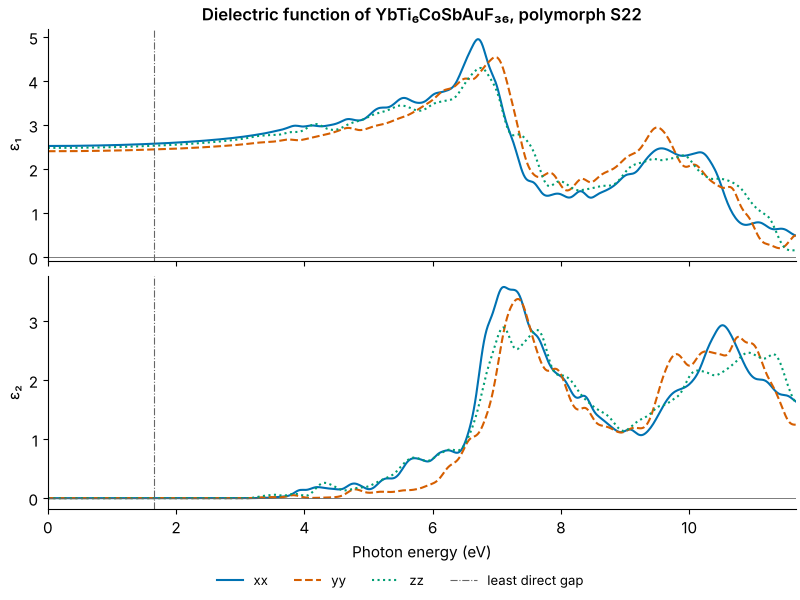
The real (top) and imaginary (bottom) diagonal parts of the dielectric tensor from independent transitions in r²SCAN+rVV10+U, moved up by 1.07 eV to HSE06's gap, smoothed by 0.05 eV.

The table gives the tensor that results, in the axes above, each value as a mean over 0.02 eV. The complex index is n + ik = √ε, the absorption coefficient is α = 4πk/λ, and the reflectance face on is |(√ε − 1)/(√ε + 1)|². In the table n, k and α are those of the mean of the tensor's diagonal, and R is the mean over its three principal polarisations.

| Energy (eV) | ε₁ xx | ε₁ yy | ε₁ zz | ε₁ xy | ε₁ xz | ε₁ yz | ε₂ xx | ε₂ yy | ε₂ zz | ε₂ xy | ε₂ xz | ε₂ yz | n | k | α (1/µm) | R (%) |
| --- | --- | --- | --- | --- | --- | --- | --- | --- | --- | --- | --- | --- | --- | --- | --- | --- |
| 0.0 | 2.52 | 2.40 | 2.48 | -0.01 | 0.00 | 0.00 | 0.00 | 0.00 | 0.00 | 0.00 | 0.00 | 0.00 | 1.571 | 0.000 | 0.00 | 4.9 |
| 0.5 | 2.53 | 2.41 | 2.48 | -0.01 | 0.00 | 0.00 | 0.00 | 0.00 | 0.00 | 0.00 | 0.00 | 0.00 | 1.573 | 0.000 | 0.00 | 5.0 |
| 0.7 | 2.53 | 2.41 | 2.49 | -0.01 | 0.00 | 0.00 | 0.00 | 0.00 | 0.00 | 0.00 | 0.00 | 0.00 | 1.574 | 0.000 | 0.00 | 5.0 |
| 0.8 | 2.54 | 2.41 | 2.49 | -0.01 | 0.00 | 0.00 | 0.00 | 0.00 | 0.00 | 0.00 | 0.00 | 0.00 | 1.575 | 0.000 | 0.00 | 5.0 |
| 0.9 | 2.54 | 2.42 | 2.49 | -0.01 | 0.00 | 0.00 | 0.00 | 0.00 | 0.00 | 0.00 | 0.00 | 0.00 | 1.576 | 0.000 | 0.00 | 5.0 |
| 1.0 | 2.54 | 2.42 | 2.50 | -0.01 | 0.00 | 0.00 | 0.00 | 0.00 | 0.00 | 0.00 | 0.00 | 0.00 | 1.577 | 0.000 | 0.00 | 5.0 |
| 1.1 | 2.55 | 2.42 | 2.50 | -0.01 | 0.00 | 0.00 | 0.00 | 0.00 | 0.00 | 0.00 | 0.00 | 0.00 | 1.578 | 0.000 | 0.00 | 5.0 |
| 1.2 | 2.55 | 2.43 | 2.50 | -0.01 | 0.00 | 0.00 | 0.00 | 0.00 | 0.00 | 0.00 | 0.00 | 0.00 | 1.579 | 0.000 | 0.00 | 5.0 |
| 1.3 | 2.55 | 2.43 | 2.51 | -0.02 | 0.00 | -0.01 | 0.00 | 0.00 | 0.00 | 0.00 | 0.00 | 0.00 | 1.580 | 0.000 | 0.00 | 5.1 |
| 1.4 | 2.56 | 2.43 | 2.51 | -0.02 | 0.00 | -0.01 | 0.00 | 0.00 | 0.00 | 0.00 | 0.00 | 0.00 | 1.582 | 0.000 | 0.00 | 5.1 |
| 1.5 | 2.57 | 2.44 | 2.52 | -0.02 | 0.00 | 0.00 | 0.00 | 0.00 | 0.00 | 0.00 | 0.00 | 0.00 | 1.584 | 0.000 | 0.00 | 5.1 |
| 1.6 | 2.57 | 2.44 | 2.53 | -0.02 | 0.00 | 0.00 | 0.00 | 0.00 | 0.00 | 0.00 | 0.00 | 0.00 | 1.585 | 0.000 | 0.00 | 5.1 |
| 1.7 | 2.58 | 2.45 | 2.53 | -0.02 | 0.00 | -0.01 | 0.00 | 0.00 | 0.00 | 0.00 | 0.00 | 0.00 | 1.587 | 0.001 | 0.01 | 5.2 |
| 1.8 | 2.58 | 2.45 | 2.54 | -0.01 | 0.00 | -0.01 | 0.00 | 0.00 | 0.00 | 0.00 | 0.00 | 0.00 | 1.589 | 0.000 | 0.01 | 5.2 |
| 1.9 | 2.59 | 2.46 | 2.55 | -0.01 | 0.00 | -0.01 | 0.00 | 0.00 | 0.00 | 0.00 | 0.00 | 0.00 | 1.591 | 0.000 | 0.00 | 5.2 |
| 2.0 | 2.60 | 2.46 | 2.55 | -0.02 | 0.00 | -0.01 | 0.00 | 0.00 | 0.00 | 0.00 | 0.00 | 0.00 | 1.593 | 0.000 | 0.00 | 5.2 |
| 2.1 | 2.61 | 2.47 | 2.56 | -0.02 | 0.00 | -0.01 | 0.00 | 0.00 | 0.00 | 0.00 | 0.00 | 0.00 | 1.596 | 0.000 | 0.00 | 5.3 |
| 2.2 | 2.62 | 2.48 | 2.57 | -0.02 | 0.00 | -0.01 | 0.00 | 0.00 | 0.00 | 0.00 | 0.00 | 0.00 | 1.599 | 0.000 | 0.00 | 5.3 |
| 2.3 | 2.63 | 2.48 | 2.58 | -0.02 | 0.00 | -0.01 | 0.00 | 0.00 | 0.00 | 0.00 | 0.00 | 0.00 | 1.601 | 0.000 | 0.00 | 5.3 |
| 2.4 | 2.64 | 2.49 | 2.59 | -0.02 | 0.00 | -0.01 | 0.00 | 0.00 | 0.00 | 0.00 | 0.00 | 0.00 | 1.605 | 0.000 | 0.00 | 5.4 |
| 2.5 | 2.65 | 2.50 | 2.60 | -0.02 | 0.00 | -0.01 | 0.00 | 0.00 | 0.00 | 0.00 | 0.00 | 0.00 | 1.608 | 0.000 | 0.00 | 5.4 |
| 2.6 | 2.66 | 2.51 | 2.62 | -0.02 | 0.00 | -0.01 | 0.00 | 0.00 | 0.00 | 0.00 | 0.00 | 0.00 | 1.611 | 0.000 | 0.00 | 5.5 |
| 2.7 | 2.68 | 2.52 | 2.63 | -0.02 | 0.00 | -0.01 | 0.00 | 0.00 | 0.00 | 0.00 | 0.00 | 0.00 | 1.615 | 0.000 | 0.00 | 5.5 |
| 2.8 | 2.69 | 2.53 | 2.64 | -0.02 | 0.00 | -0.01 | 0.00 | 0.00 | 0.00 | 0.00 | 0.00 | 0.00 | 1.619 | 0.000 | 0.00 | 5.6 |
| 2.9 | 2.71 | 2.54 | 2.66 | -0.01 | 0.00 | -0.01 | 0.00 | 0.00 | 0.00 | 0.00 | 0.00 | 0.00 | 1.624 | 0.000 | 0.00 | 5.7 |
| 3.0 | 2.73 | 2.55 | 2.68 | -0.01 | -0.01 | -0.01 | 0.00 | 0.00 | 0.00 | 0.00 | 0.00 | 0.00 | 1.629 | 0.000 | 0.00 | 5.7 |
| 3.1 | 2.74 | 2.57 | 2.70 | -0.01 | -0.01 | -0.01 | 0.00 | 0.00 | 0.00 | 0.00 | 0.00 | 0.00 | 1.634 | 0.000 | 0.00 | 5.8 |
| 3.2 | 2.77 | 2.59 | 2.73 | -0.01 | -0.01 | -0.02 | 0.00 | 0.00 | 0.00 | 0.00 | 0.00 | 0.00 | 1.641 | 0.001 | 0.03 | 5.9 |
| 3.3 | 2.79 | 2.60 | 2.76 | -0.01 | -0.01 | -0.02 | 0.00 | 0.01 | 0.03 | 0.00 | -0.01 | -0.01 | 1.648 | 0.005 | 0.15 | 6.0 |
| 3.4 | 2.81 | 2.61 | 2.76 | -0.01 | 0.00 | -0.02 | 0.01 | 0.02 | 0.04 | 0.00 | -0.01 | -0.02 | 1.652 | 0.007 | 0.24 | 6.0 |
| 3.5 | 2.85 | 2.62 | 2.78 | -0.01 | 0.00 | -0.01 | 0.01 | 0.02 | 0.06 | 0.01 | -0.01 | -0.03 | 1.658 | 0.009 | 0.31 | 6.1 |
| 3.6 | 2.88 | 2.64 | 2.77 | -0.01 | 0.01 | 0.00 | 0.02 | 0.01 | 0.05 | 0.00 | -0.01 | -0.02 | 1.662 | 0.009 | 0.32 | 6.2 |
| 3.7 | 2.91 | 2.67 | 2.82 | 0.00 | 0.00 | -0.01 | 0.03 | 0.02 | 0.04 | 0.01 | -0.01 | -0.02 | 1.673 | 0.009 | 0.33 | 6.3 |
| 3.8 | 2.98 | 2.67 | 2.84 | -0.01 | 0.02 | 0.00 | 0.05 | 0.06 | 0.07 | 0.03 | -0.02 | -0.05 | 1.682 | 0.018 | 0.71 | 6.5 |
| 3.9 | 2.99 | 2.65 | 2.84 | -0.03 | 0.04 | 0.04 | 0.14 | 0.04 | 0.07 | 0.03 | 0.00 | -0.04 | 1.681 | 0.025 | 1.01 | 6.5 |
| 4.0 | 2.96 | 2.67 | 2.88 | -0.04 | 0.03 | 0.04 | 0.13 | 0.01 | 0.03 | 0.01 | 0.02 | -0.01 | 1.685 | 0.018 | 0.71 | 6.5 |
| 4.1 | 3.00 | 2.71 | 3.00 | -0.04 | 0.03 | 0.03 | 0.16 | 0.00 | 0.07 | 0.00 | 0.03 | 0.00 | 1.704 | 0.022 | 0.93 | 6.8 |
| 4.2 | 2.98 | 2.74 | 3.03 | -0.03 | 0.02 | 0.02 | 0.20 | 0.01 | 0.20 | 0.00 | 0.07 | 0.00 | 1.708 | 0.039 | 1.65 | 6.9 |
| 4.3 | 2.97 | 2.77 | 2.95 | -0.03 | -0.04 | 0.03 | 0.17 | 0.01 | 0.28 | 0.00 | 0.07 | 0.00 | 1.703 | 0.045 | 1.95 | 6.8 |
| 4.4 | 3.00 | 2.81 | 2.89 | -0.02 | -0.06 | 0.03 | 0.16 | 0.01 | 0.24 | 0.00 | 0.02 | 0.01 | 1.703 | 0.040 | 1.79 | 6.8 |
| 4.5 | 3.03 | 2.85 | 2.89 | -0.02 | -0.04 | 0.03 | 0.15 | 0.02 | 0.18 | 0.00 | 0.00 | 0.02 | 1.710 | 0.034 | 1.56 | 6.9 |
| 4.6 | 3.10 | 2.91 | 2.95 | -0.02 | -0.02 | 0.04 | 0.15 | 0.04 | 0.13 | 0.00 | 0.00 | 0.03 | 1.729 | 0.030 | 1.41 | 7.1 |
| 4.7 | 3.15 | 2.95 | 3.03 | -0.02 | -0.02 | 0.03 | 0.23 | 0.12 | 0.14 | 0.01 | 0.02 | 0.07 | 1.744 | 0.047 | 2.24 | 7.4 |
| 4.8 | 3.10 | 2.89 | 3.08 | -0.03 | -0.05 | -0.03 | 0.26 | 0.16 | 0.17 | 0.01 | 0.01 | 0.09 | 1.740 | 0.056 | 2.73 | 7.3 |
| 4.9 | 3.11 | 2.88 | 3.11 | -0.02 | -0.05 | -0.08 | 0.20 | 0.12 | 0.18 | 0.01 | -0.01 | 0.04 | 1.742 | 0.048 | 2.38 | 7.3 |
| 5.0 | 3.20 | 2.93 | 3.19 | -0.01 | -0.02 | -0.07 | 0.14 | 0.09 | 0.19 | 0.01 | -0.03 | -0.01 | 1.763 | 0.040 | 2.00 | 7.6 |
| 5.1 | 3.35 | 2.98 | 3.25 | -0.02 | 0.00 | -0.04 | 0.19 | 0.10 | 0.26 | 0.03 | 0.00 | -0.03 | 1.788 | 0.051 | 2.61 | 8.0 |
| 5.2 | 3.40 | 3.01 | 3.29 | -0.03 | -0.03 | -0.02 | 0.31 | 0.11 | 0.31 | 0.04 | 0.04 | -0.04 | 1.800 | 0.067 | 3.55 | 8.2 |
| 5.3 | 3.39 | 3.05 | 3.33 | -0.05 | -0.08 | -0.01 | 0.34 | 0.10 | 0.35 | 0.04 | 0.01 | -0.04 | 1.806 | 0.074 | 3.96 | 8.3 |
| 5.4 | 3.47 | 3.11 | 3.41 | -0.06 | -0.10 | 0.00 | 0.33 | 0.11 | 0.41 | 0.03 | -0.03 | -0.04 | 1.826 | 0.076 | 4.18 | 8.6 |
| 5.5 | 3.61 | 3.16 | 3.45 | -0.07 | -0.10 | 0.01 | 0.44 | 0.13 | 0.53 | 0.04 | -0.09 | -0.05 | 1.849 | 0.099 | 5.52 | 9.0 |
| 5.6 | 3.61 | 3.21 | 3.42 | -0.09 | -0.02 | 0.07 | 0.63 | 0.14 | 0.64 | 0.03 | -0.17 | -0.05 | 1.853 | 0.126 | 7.17 | 9.2 |
| 5.7 | 3.52 | 3.29 | 3.35 | -0.09 | 0.09 | 0.09 | 0.69 | 0.14 | 0.70 | -0.01 | -0.12 | 0.01 | 1.846 | 0.138 | 7.97 | 9.1 |
| 5.8 | 3.50 | 3.38 | 3.31 | -0.07 | 0.10 | 0.06 | 0.67 | 0.16 | 0.67 | -0.01 | -0.03 | 0.04 | 1.847 | 0.135 | 7.93 | 9.1 |
| 5.9 | 3.54 | 3.47 | 3.37 | -0.08 | 0.05 | 0.05 | 0.62 | 0.21 | 0.62 | 0.01 | 0.03 | 0.05 | 1.865 | 0.129 | 7.73 | 9.3 |
| 6.0 | 3.70 | 3.56 | 3.48 | -0.10 | -0.02 | 0.04 | 0.65 | 0.24 | 0.66 | -0.02 | 0.01 | 0.05 | 1.897 | 0.136 | 8.29 | 9.8 |
| 6.1 | 3.74 | 3.71 | 3.52 | -0.06 | 0.00 | 0.05 | 0.78 | 0.31 | 0.75 | -0.05 | -0.06 | 0.07 | 1.919 | 0.160 | 9.90 | 10.2 |
| 6.2 | 3.77 | 3.82 | 3.56 | -0.03 | 0.06 | 0.04 | 0.81 | 0.48 | 0.80 | -0.02 | -0.04 | 0.15 | 1.936 | 0.180 | 11.31 | 10.5 |
| 6.3 | 3.82 | 3.83 | 3.57 | -0.04 | 0.07 | -0.09 | 0.81 | 0.58 | 0.84 | 0.04 | -0.01 | 0.18 | 1.943 | 0.191 | 12.18 | 10.7 |
| 6.4 | 4.04 | 3.95 | 3.70 | -0.08 | 0.05 | -0.17 | 0.75 | 0.64 | 0.79 | 0.04 | 0.01 | 0.07 | 1.983 | 0.183 | 11.85 | 11.2 |
| 6.5 | 4.42 | 4.08 | 3.94 | -0.09 | 0.07 | -0.14 | 0.91 | 0.87 | 0.90 | 0.06 | 0.00 | -0.03 | 2.048 | 0.217 | 14.32 | 12.3 |
| 6.6 | 4.72 | 4.01 | 4.14 | -0.12 | 0.10 | -0.09 | 1.26 | 1.05 | 1.14 | 0.09 | 0.06 | -0.07 | 2.090 | 0.275 | 18.38 | 13.1 |
| 6.7 | 5.03 | 4.11 | 4.29 | -0.20 | 0.03 | -0.03 | 1.87 | 1.05 | 1.47 | 0.15 | 0.13 | -0.07 | 2.143 | 0.341 | 23.18 | 14.2 |
| 6.8 | 4.74 | 4.32 | 4.30 | -0.39 | -0.07 | 0.01 | 2.74 | 1.28 | 1.96 | 0.11 | 0.09 | -0.05 | 2.160 | 0.461 | 31.77 | 15.3 |
| 6.9 | 4.22 | 4.48 | 4.05 | -0.52 | -0.08 | 0.02 | 3.02 | 1.60 | 2.35 | -0.05 | 0.03 | 0.01 | 2.132 | 0.544 | 38.06 | 15.7 |
| 7.0 | 3.95 | 4.59 | 3.82 | -0.57 | -0.07 | -0.02 | 3.37 | 2.13 | 2.70 | -0.28 | -0.02 | 0.03 | 2.129 | 0.642 | 45.58 | 16.6 |
| 7.1 | 3.28 | 4.32 | 3.26 | -0.50 | -0.01 | -0.06 | 3.63 | 2.82 | 2.96 | -0.58 | -0.03 | 0.01 | 2.050 | 0.765 | 55.07 | 17.0 |
| 7.2 | 2.84 | 3.74 | 2.76 | -0.20 | 0.01 | -0.06 | 3.52 | 3.22 | 2.72 | -0.78 | -0.01 | -0.05 | 1.942 | 0.812 | 59.22 | 16.5 |
| 7.3 | 2.43 | 3.15 | 2.79 | 0.09 | 0.00 | 0.01 | 3.55 | 3.39 | 2.47 | -0.78 | 0.03 | -0.08 | 1.869 | 0.840 | 62.16 | 16.4 |
| 7.4 | 1.89 | 2.48 | 2.77 | 0.38 | -0.03 | 0.04 | 3.33 | 3.35 | 2.62 | -0.65 | -0.04 | -0.01 | 1.773 | 0.875 | 65.59 | 16.4 |
| 7.5 | 1.71 | 2.01 | 2.60 | 0.45 | 0.09 | 0.03 | 2.88 | 2.95 | 2.72 | -0.42 | -0.03 | 0.00 | 1.681 | 0.849 | 64.50 | 15.4 |
| 7.6 | 1.70 | 1.83 | 2.33 | 0.51 | 0.06 | -0.03 | 2.79 | 2.58 | 2.87 | -0.31 | 0.14 | 0.06 | 1.631 | 0.843 | 64.91 | 14.9 |
| 7.7 | 1.43 | 1.81 | 1.86 | 0.54 | -0.09 | -0.09 | 2.62 | 2.26 | 2.82 | -0.15 | 0.10 | -0.05 | 1.546 | 0.829 | 64.73 | 14.2 |
| 7.8 | 1.38 | 1.93 | 1.56 | 0.56 | -0.07 | 0.03 | 2.30 | 2.13 | 2.40 | 0.01 | 0.03 | -0.12 | 1.487 | 0.766 | 60.58 | 12.7 |
| 7.9 | 1.44 | 1.88 | 1.68 | 0.48 | -0.08 | 0.13 | 2.13 | 2.22 | 2.10 | 0.21 | 0.04 | -0.03 | 1.481 | 0.726 | 58.13 | 11.6 |
| 8.0 | 1.44 | 1.61 | 1.74 | 0.29 | -0.13 | 0.09 | 2.07 | 2.13 | 2.09 | 0.32 | 0.05 | 0.11 | 1.455 | 0.721 | 58.49 | 11.2 |
| 8.1 | 1.34 | 1.48 | 1.64 | 0.10 | -0.19 | -0.05 | 1.95 | 1.80 | 2.06 | 0.31 | -0.04 | 0.10 | 1.402 | 0.691 | 56.73 | 10.3 |
| 8.2 | 1.38 | 1.60 | 1.54 | -0.01 | -0.14 | -0.04 | 1.71 | 1.53 | 1.94 | 0.21 | -0.16 | -0.01 | 1.379 | 0.627 | 52.14 | 8.9 |
| 8.3 | 1.54 | 1.80 | 1.51 | -0.07 | -0.04 | 0.03 | 1.71 | 1.49 | 1.77 | 0.09 | -0.20 | 0.03 | 1.402 | 0.590 | 49.65 | 8.4 |
| 8.4 | 1.38 | 1.73 | 1.54 | 0.02 | 0.06 | -0.04 | 1.76 | 1.56 | 1.66 | -0.02 | -0.17 | 0.06 | 1.383 | 0.599 | 51.03 | 8.5 |
| 8.5 | 1.34 | 1.69 | 1.57 | 0.07 | 0.10 | -0.06 | 1.48 | 1.34 | 1.56 | 0.04 | -0.11 | -0.02 | 1.350 | 0.540 | 46.53 | 7.2 |
| 8.6 | 1.46 | 1.84 | 1.61 | 0.05 | 0.13 | 0.01 | 1.38 | 1.23 | 1.49 | 0.03 | -0.07 | -0.05 | 1.373 | 0.497 | 43.36 | 6.7 |
| 8.7 | 1.51 | 1.93 | 1.62 | 0.09 | 0.13 | 0.06 | 1.29 | 1.22 | 1.43 | 0.05 | 0.03 | 0.00 | 1.383 | 0.475 | 41.85 | 6.4 |
| 8.8 | 1.59 | 1.98 | 1.62 | 0.05 | 0.03 | 0.03 | 1.20 | 1.18 | 1.32 | 0.10 | 0.06 | 0.06 | 1.389 | 0.444 | 39.57 | 5.9 |
| 8.9 | 1.71 | 2.09 | 1.72 | 0.01 | -0.02 | 0.02 | 1.11 | 1.11 | 1.17 | 0.07 | 0.01 | 0.05 | 1.415 | 0.400 | 36.07 | 5.6 |
| 9.0 | 1.87 | 2.25 | 1.93 | 0.00 | -0.02 | 0.03 | 1.13 | 1.12 | 1.13 | 0.02 | -0.04 | 0.09 | 1.471 | 0.383 | 34.98 | 5.9 |
| 9.1 | 1.88 | 2.33 | 2.08 | 0.06 | 0.02 | -0.01 | 1.18 | 1.20 | 1.22 | 0.00 | -0.08 | 0.12 | 1.502 | 0.399 | 36.83 | 6.4 |
| 9.2 | 1.96 | 2.39 | 2.13 | 0.07 | 0.07 | -0.07 | 1.07 | 1.19 | 1.31 | 0.07 | -0.07 | 0.13 | 1.521 | 0.391 | 36.47 | 6.5 |
| 9.3 | 2.17 | 2.59 | 2.16 | 0.03 | 0.10 | -0.14 | 1.07 | 1.18 | 1.36 | 0.06 | -0.07 | 0.08 | 1.567 | 0.385 | 36.30 | 7.1 |
| 9.4 | 2.34 | 2.85 | 2.23 | 0.08 | 0.17 | -0.12 | 1.19 | 1.35 | 1.43 | 0.03 | -0.02 | -0.01 | 1.625 | 0.408 | 38.83 | 7.9 |
| 9.5 | 2.46 | 2.98 | 2.22 | 0.13 | 0.17 | -0.05 | 1.37 | 1.73 | 1.56 | 0.11 | 0.07 | -0.03 | 1.665 | 0.467 | 44.94 | 9.0 |
| 9.6 | 2.47 | 2.86 | 2.19 | 0.08 | 0.15 | 0.00 | 1.58 | 2.09 | 1.57 | 0.20 | 0.11 | 0.03 | 1.668 | 0.524 | 50.94 | 9.7 |
| 9.7 | 2.41 | 2.64 | 2.25 | 0.01 | 0.12 | 0.00 | 1.74 | 2.36 | 1.64 | 0.23 | 0.20 | 0.11 | 1.662 | 0.575 | 56.51 | 10.3 |
| 9.8 | 2.33 | 2.31 | 2.24 | -0.10 | 0.00 | -0.09 | 1.83 | 2.47 | 1.70 | 0.25 | 0.22 | 0.17 | 1.634 | 0.613 | 60.85 | 10.7 |
| 9.9 | 2.29 | 2.05 | 2.33 | -0.20 | -0.04 | -0.19 | 1.86 | 2.36 | 1.83 | 0.18 | 0.18 | 0.15 | 1.616 | 0.624 | 62.57 | 10.8 |
| 10.0 | 2.32 | 2.06 | 2.25 | -0.24 | -0.07 | -0.27 | 1.92 | 2.21 | 2.08 | 0.08 | 0.16 | 0.09 | 1.618 | 0.640 | 64.87 | 11.1 |
| 10.1 | 2.36 | 2.13 | 2.03 | -0.18 | -0.09 | -0.33 | 2.05 | 2.34 | 2.18 | -0.01 | 0.16 | -0.03 | 1.621 | 0.675 | 69.06 | 11.6 |
| 10.2 | 2.40 | 1.95 | 1.89 | -0.14 | -0.17 | -0.22 | 2.28 | 2.49 | 2.15 | 0.01 | 0.16 | -0.15 | 1.610 | 0.716 | 74.03 | 12.2 |
| 10.3 | 2.24 | 1.78 | 1.79 | -0.22 | -0.21 | -0.14 | 2.59 | 2.49 | 2.13 | 0.04 | 0.06 | -0.09 | 1.585 | 0.758 | 79.15 | 12.7 |
| 10.4 | 2.01 | 1.67 | 1.77 | -0.28 | -0.17 | -0.21 | 2.79 | 2.45 | 2.07 | -0.12 | 0.02 | -0.03 | 1.558 | 0.781 | 82.38 | 13.0 |
| 10.5 | 1.63 | 1.57 | 1.78 | -0.16 | -0.16 | -0.29 | 2.97 | 2.45 | 2.13 | -0.24 | 0.01 | -0.11 | 1.528 | 0.822 | 87.50 | 13.6 |
| 10.6 | 1.20 | 1.59 | 1.75 | -0.01 | -0.18 | -0.29 | 2.88 | 2.39 | 2.20 | -0.23 | 0.02 | -0.19 | 1.488 | 0.837 | 89.88 | 13.8 |
| 10.7 | 0.92 | 1.56 | 1.68 | 0.04 | -0.22 | -0.29 | 2.67 | 2.69 | 2.29 | -0.12 | -0.02 | -0.27 | 1.464 | 0.870 | 94.34 | 14.5 |
| 10.8 | 0.75 | 1.13 | 1.58 | 0.02 | -0.26 | -0.29 | 2.42 | 2.75 | 2.39 | -0.07 | -0.10 | -0.40 | 1.401 | 0.899 | 98.43 | 15.0 |
| 10.9 | 0.72 | 0.98 | 1.38 | -0.01 | -0.21 | -0.18 | 2.18 | 2.61 | 2.48 | -0.04 | -0.25 | -0.56 | 1.353 | 0.896 | 99.03 | 14.7 |
| 11.0 | 0.77 | 0.72 | 1.17 | -0.07 | -0.06 | 0.06 | 2.03 | 2.65 | 2.44 | -0.04 | -0.30 | -0.65 | 1.308 | 0.908 | 101.18 | 14.7 |
| 11.1 | 0.80 | 0.39 | 1.04 | -0.12 | 0.09 | 0.31 | 2.01 | 2.42 | 2.39 | -0.11 | -0.24 | -0.55 | 1.252 | 0.908 | 102.13 | 15.0 |
| 11.2 | 0.71 | 0.29 | 0.97 | -0.04 | 0.10 | 0.42 | 2.00 | 2.10 | 2.35 | -0.22 | -0.08 | -0.38 | 1.206 | 0.892 | 101.26 | 15.0 |
| 11.3 | 0.62 | 0.25 | 0.78 | 0.08 | 0.00 | 0.50 | 1.87 | 1.92 | 2.47 | -0.15 | -0.05 | -0.20 | 1.164 | 0.896 | 102.62 | 15.5 |
| 11.4 | 0.65 | 0.19 | 0.40 | 0.03 | -0.02 | 0.40 | 1.76 | 1.68 | 2.37 | -0.07 | -0.10 | 0.01 | 1.094 | 0.885 | 102.31 | 15.7 |
| 11.5 | 0.64 | 0.24 | 0.17 | -0.04 | -0.02 | 0.25 | 1.75 | 1.39 | 2.04 | -0.14 | -0.14 | 0.04 | 1.027 | 0.841 | 97.97 | 14.8 |
| 11.6 | 0.52 | 0.45 | 0.15 | 0.05 | 0.05 | 0.18 | 1.70 | 1.23 | 1.72 | -0.23 | -0.18 | -0.03 | 0.993 | 0.782 | 91.95 | 13.4 |
| 12.0 | 0.57 | 0.73 | 0.50 | 0.20 | 0.17 | 0.24 | 1.20 | 1.03 | 1.11 | 0.04 | 0.01 | 0.17 | 0.966 | 0.577 | 70.17 | 8.8 |
| 12.5 | 0.76 | 0.88 | 0.83 | 0.00 | 0.01 | 0.01 | 0.95 | 0.93 | 0.88 | 0.00 | 0.02 | 0.13 | 1.014 | 0.453 | 57.44 | 4.9 |
| 13.0 | 1.00 | 1.05 | 1.01 | 0.06 | 0.05 | -0.04 | 0.88 | 0.92 | 0.90 | 0.04 | 0.00 | 0.05 | 1.091 | 0.413 | 54.48 | 4.0 |
| 13.5 | 1.03 | 1.22 | 1.00 | 0.03 | -0.01 | 0.00 | 0.83 | 0.98 | 0.91 | -0.02 | 0.03 | 0.02 | 1.118 | 0.406 | 55.52 | 3.9 |
| 14.0 | 1.10 | 1.00 | 1.08 | -0.01 | -0.02 | -0.01 | 0.99 | 1.02 | 0.94 | 0.03 | -0.07 | 0.05 | 1.120 | 0.440 | 62.43 | 4.5 |
| 14.5 | 0.97 | 1.03 | 0.96 | 0.01 | 0.08 | -0.05 | 0.97 | 0.87 | 0.86 | -0.01 | 0.02 | 0.00 | 1.078 | 0.417 | 61.24 | 4.0 |
| 15.0 | 1.01 | 1.09 | 1.10 | 0.02 | 0.01 | -0.05 | 0.84 | 0.85 | 0.82 | 0.00 | -0.01 | 0.00 | 1.100 | 0.381 | 57.86 | 3.4 |
| 15.5 | 0.97 | 1.05 | 1.03 | -0.01 | -0.04 | -0.02 | 0.80 | 0.87 | 0.87 | 0.02 | 0.05 | -0.01 | 1.083 | 0.391 | 61.35 | 3.6 |
| 16.0 | 1.08 | 1.09 | 1.03 | -0.01 | -0.02 | -0.01 | 0.73 | 0.82 | 0.74 | 0.02 | -0.02 | -0.02 | 1.090 | 0.351 | 56.84 | 2.9 |
| 16.5 | 1.12 | 1.08 | 1.12 | -0.02 | 0.00 | -0.03 | 0.78 | 0.77 | 0.70 | 0.00 | 0.00 | -0.01 | 1.105 | 0.340 | 56.87 | 2.8 |
| 17.0 | 1.14 | 1.11 | 1.15 | -0.01 | -0.02 | 0.00 | 0.77 | 0.76 | 0.78 | -0.01 | -0.02 | -0.08 | 1.119 | 0.345 | 59.53 | 2.9 |
| 17.5 | 1.14 | 1.14 | 1.17 | 0.00 | 0.03 | 0.04 | 0.76 | 0.74 | 0.78 | -0.01 | -0.06 | -0.02 | 1.125 | 0.338 | 59.97 | 2.8 |
| 18.0 | 1.20 | 1.23 | 1.18 | 0.00 | 0.04 | 0.02 | 0.75 | 0.80 | 0.78 | -0.03 | -0.01 | -0.02 | 1.147 | 0.340 | 61.95 | 2.9 |
| 18.5 | 1.11 | 1.19 | 1.16 | 0.00 | 0.06 | 0.04 | 0.82 | 0.81 | 0.79 | -0.01 | -0.01 | -0.02 | 1.133 | 0.356 | 66.83 | 3.1 |
| 19.0 | 1.17 | 1.15 | 1.18 | 0.01 | 0.02 | 0.02 | 0.82 | 0.87 | 0.87 | -0.03 | 0.03 | 0.01 | 1.143 | 0.373 | 71.93 | 3.4 |
| 19.5 | 1.17 | 1.13 | 1.15 | 0.02 | 0.00 | 0.03 | 0.83 | 0.84 | 0.83 | 0.00 | -0.01 | 0.00 | 1.133 | 0.368 | 72.70 | 3.3 |
| 20.0 | 1.14 | 1.11 | 1.12 | 0.04 | 0.03 | 0.01 | 0.87 | 0.89 | 0.91 | 0.00 | 0.01 | 0.02 | 1.131 | 0.392 | 79.49 | 3.6 |
| 20.5 | 1.09 | 1.11 | 1.09 | 0.03 | 0.01 | 0.01 | 0.86 | 0.87 | 0.90 | 0.02 | 0.03 | 0.02 | 1.119 | 0.392 | 81.51 | 3.6 |
| 21.0 | 1.08 | 1.05 | 1.04 | 0.01 | -0.01 | -0.01 | 0.90 | 0.95 | 0.92 | 0.01 | 0.03 | 0.01 | 1.109 | 0.416 | 88.53 | 4.0 |
| 21.5 | 1.07 | 1.01 | 1.03 | 0.01 | -0.03 | 0.00 | 0.91 | 0.92 | 0.87 | 0.01 | 0.03 | 0.00 | 1.098 | 0.408 | 89.00 | 3.9 |
| 22.0 | 1.02 | 1.01 | 0.98 | 0.01 | -0.02 | 0.00 | 0.95 | 0.93 | 0.89 | 0.01 | -0.01 | 0.00 | 1.087 | 0.425 | 94.73 | 4.1 |
| 22.5 | 0.97 | 0.98 | 0.99 | 0.01 | -0.02 | 0.01 | 0.95 | 0.92 | 0.86 | 0.01 | -0.02 | 0.03 | 1.077 | 0.423 | 96.37 | 4.1 |
| 23.0 | 0.90 | 0.89 | 0.93 | 0.01 | 0.01 | 0.01 | 0.94 | 0.95 | 0.88 | 0.01 | -0.01 | 0.00 | 1.050 | 0.440 | 102.53 | 4.5 |
| 23.5 | 0.86 | 0.86 | 0.87 | 0.00 | 0.01 | 0.02 | 0.92 | 0.89 | 0.89 | 0.01 | 0.00 | 0.01 | 1.028 | 0.438 | 104.43 | 4.5 |
| 24.0 | 0.82 | 0.83 | 0.88 | -0.01 | 0.02 | 0.01 | 0.93 | 0.89 | 0.89 | 0.01 | -0.02 | 0.03 | 1.021 | 0.444 | 107.95 | 4.6 |
| 24.5 | 0.80 | 0.82 | 0.86 | 0.00 | 0.02 | -0.01 | 0.86 | 0.89 | 0.90 | -0.01 | 0.02 | 0.02 | 1.010 | 0.438 | 108.81 | 4.5 |
| 25.0 | 0.76 | 0.77 | 0.79 | 0.02 | 0.00 | -0.03 | 0.87 | 0.89 | 0.93 | 0.00 | 0.01 | 0.01 | 0.988 | 0.453 | 114.87 | 4.9 |

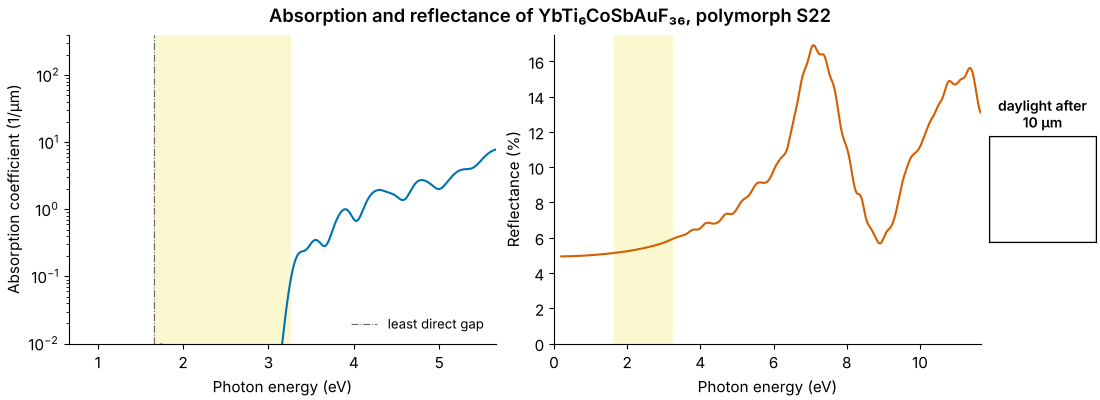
The absorption coefficient of the mean permittivity (left), and the reflectance face on as a mean over polarisations, smoothed by 0.05 eV (middle), moved up by 1.07 eV to HSE06's gap. Yellow marks the visible range. The square is the colour of daylight after 10 µm of the crystal, with no loss to reflection.

Daylight that has passed 10 µm of the crystal has the CIELAB coordinates L* 100, a* 0, b* 0, which is colourless. With no shift it has L* 75, a* 40, b* 89, which is orange. Daylight and the eye are the CIE's standards, D65 and the observer of 1931. Excitons, which are left out, absorb below the gap, and so could colour it.

These are the most prominent peaks of the mean ε₂ between bands below 12 eV, after smoothing by 0.1 eV. The shares are those of the transitions within 0.25 eV of each, by the shells on which they start and end.

| Energy (eV) | ε₂ | Largest shares |
| --- | --- | --- |
| 7.24 | 3.13 | F p → Ti d 72% and F p → F p 12% |
| 10.70 | 2.52 | F p → Ti d 49% and F p → F p 14% |

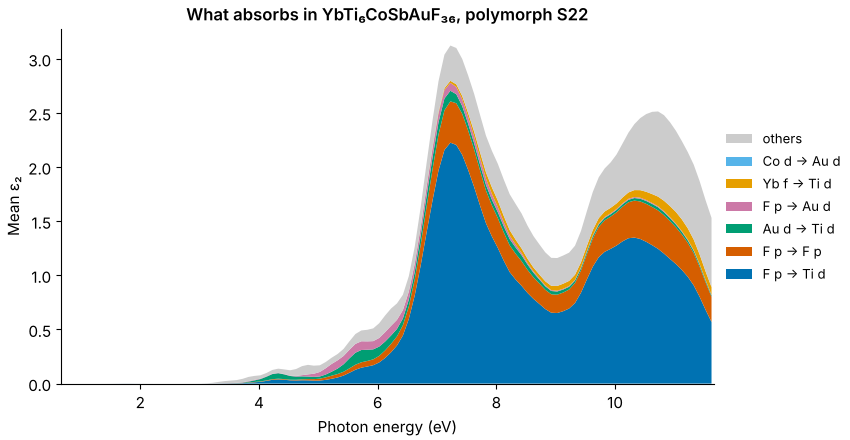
The mean ε₂, moved up by 1.07 eV to HSE06's gap, smoothed by 0.1 eV and split by the shells on which its transitions start and end. The shares are those at the coarser mesh's points, by the states' weights in the atoms' spheres.

#### Energy loss and films

A fast electron loses energy in proportion to −Im(1/ε), which peaks at a plasmon, where ε₁ passes through zero. A peak at which ε₁ stays far from zero comes from transitions between bands, and the main plasmon can lie above the range shown. Local fields, which are left out, move such peaks, and transitions above 30 eV count here only by their static part.

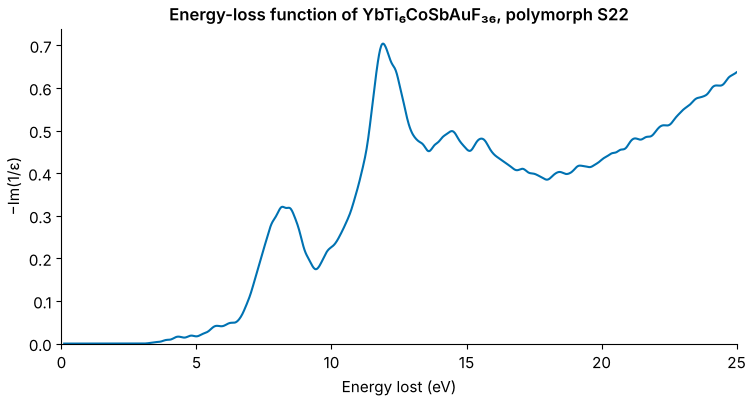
The loss function of the mean permittivity, as fast electrons would see it at small angles, moved up by 1.07 eV to HSE06's gap, smoothed by 0.1 eV.

| Peak (eV) | −Im(1/ε) | ε₁ there | ε₂ there |
| --- | --- | --- | --- |
| 8.18 | 0.32 | 1.49 | 1.77 |
| 11.90 | 0.70 | 0.51 | 1.16 |

A free-standing film of thickness d passes the share |(1 − r²) e^(iδ) / (1 − r² e^(2iδ))|² of the light, with r = (√ε − 1)/(√ε + 1) and δ = 2π √ε d/λ. The table gives it in %, for the mean permittivity.

| Wavelength (nm) | 50 nm | 200 nm | 1000 nm |
| --- | --- | --- | --- |
| 193 | 48.3 | 7.0 | 0.0 |
| 248 | 75.1 | 60.8 | 11.6 |
| 355 | 77.4 | 89.8 | 61.9 |
| 405 | 80.9 | 81.4 | 99.0 |
| 486 | 84.6 | 84.9 | 82.7 |
| 589 | 88.3 | 98.4 | 81.9 |
| 656 | 90.1 | 99.7 | 95.1 |
| 1064 | 95.7 | 83.0 | 99.8 |
| 1550 | 97.9 | 83.2 | 99.8 |
| 2500 | 99.2 | 90.0 | 89.7 |

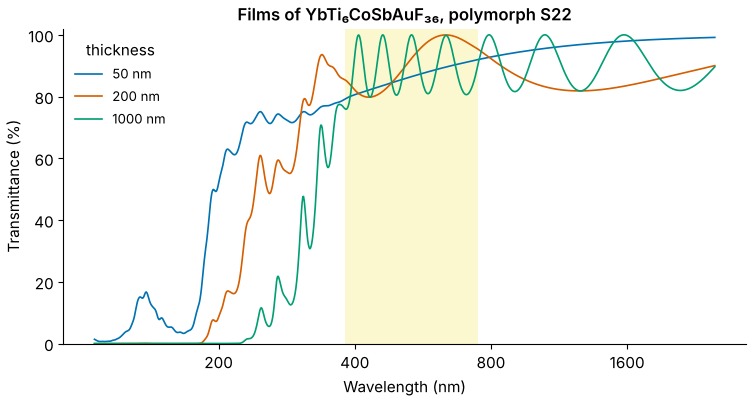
The transmittance of free-standing films of fine grains, with their interference fringes, moved up by 1.07 eV to HSE06's gap. Yellow marks the visible range.

#### Refractive index

Under the gap the principal indices are the roots of the tensor's eigenvalues, and the birefringence is the greatest less the least. The lattice's part, which lowers the index in the infrared, is left out.

| Wavelength (nm) | Least | Middle | Greatest | Mean | Birefringence |
| --- | --- | --- | --- | --- | --- |
| 1064 | 1.556 | 1.582 | 1.597 | 1.579 | 0.041 |
| 1550 | 1.553 | 1.578 | 1.593 | 1.575 | 0.040 |
| 2500 | 1.551 | 1.576 | 1.591 | 1.573 | 0.040 |
| 5000 | 1.550 | 1.575 | 1.590 | 1.572 | 0.039 |

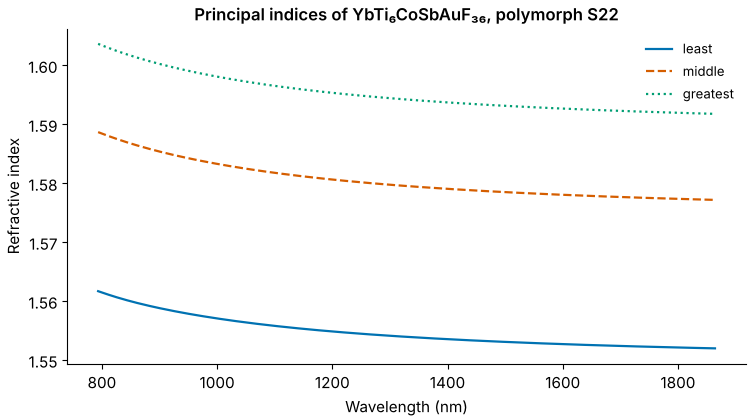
The three principal refractive indices where the crystal doesn't absorb by direct transitions, moved up by 1.07 eV to HSE06's gap. The lattice's part is left out.

Up to 1.25 eV the mean permittivity fits Sellmeier's form n² = 1.7695 + 0.7000 λ²/(λ² − 0.03527), with λ in µm, and misses by 2.0e-06 as a root mean square. From it come the group index, n − λ dn/dλ, and the dispersion of the group velocity, λ³/(2πc²) d²n/dλ². The lattice's part, which turns the dispersion negative in the infrared, is left out.

| Wavelength (nm) | Index | Group index | Dispersion (fs²/mm) |
| --- | --- | --- | --- |
| 1064 | 1.579 | 1.593 | 86 |
| 1550 | 1.575 | 1.581 | 56 |
| 2500 | 1.573 | 1.575 | 34 |

#### As a solar absorber

A film of thickness d with a mirror behind it absorbs the share 1 − exp(−2αd) of each energy in the standard spectrum AM1.5G (ASTM G173, 1000 W/m²), which gives its short-circuit current J. Its dark current is taken as the emission of a perfect absorber with its gap of 1.6017 eV, without spin–orbit coupling, at 300 K: J₀ = 2πq (kT)³ (x² + 2x + 2) exp(−x)/(h³c²) = 1.34e-21 mA/cm², with q the electron's charge and x the gap over kT. So a weak edge lowers the current, and isn't allowed to raise the open-circuit voltage, V = kT ln(J/J₀ + 1)/q. The efficiency is the greatest power on the diode's curve, J × V × the fill factor, over the sunlight's. All the sunlight above the gap would give 25.4 mA/cm² and 30.5%, which is Shockley and Queisser's limit. Defects, reflection and transport are left out.

| Thickness (nm) | J (mA/cm²) | Share of the light above the gap (%) | V (V) | Fill factor | Efficiency (%) |
| --- | --- | --- | --- | --- | --- |
| 50 | 0.04 | 0 | 1.157 | 0.895 | 0.0 |
| 100 | 0.07 | 0 | 1.174 | 0.896 | 0.1 |
| 200 | 0.14 | 1 | 1.191 | 0.897 | 0.1 |
| 500 | 0.31 | 1 | 1.212 | 0.898 | 0.3 |
| 1000 | 0.54 | 2 | 1.226 | 0.899 | 0.6 |
| 2000 | 0.86 | 3 | 1.239 | 0.900 | 1.0 |
| 5000 | 1.43 | 6 | 1.252 | 0.901 | 1.6 |

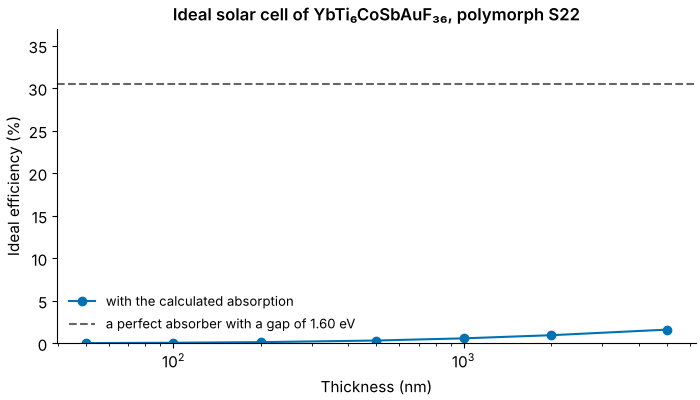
An ideal solar cell's efficiency against the film's thickness, with two passes of the light and a perfect absorber's dark current.

#### Error bars

Each value was found again from the coarser mesh's spectrum, and with the gap raised by its own error bar. Its error bar is the root of the sum of the two changes' squares. That covers the sampling of the Brillouin zone alone. The last column has each value with r²SCAN+rVV10+U's own gap. Neither covers excitons, local fields or the lattice's motion.

|  | Finer mesh | Coarser mesh | Gap raised by its error bar | ± | With no shift |
| --- | --- | --- | --- | --- | --- |
| Mean electronic permittivity after the shift | 2.469 | 2.471 | 2.469 | 0.001 | 2.639 |
| Least principal permittivity | 2.403 | 2.406 | 2.402 | 0.003 | 2.557 |
| Greatest principal permittivity | 2.526 | 2.526 | 2.525 | 0.001 | 2.705 |
| Mean index at 1064 nm | 1.5785 | 1.5789 | 1.5783 | 0.0004 | – |
| Birefringence at 1064 nm without local fields | 0.0408 | 0.0398 | 0.0408 | 0.0011 | – |
| Energy at which absorption first reaches 1 per µm (eV) | 3.891 | 4.091 | 3.892 | 0.200 | 3.083 |
| Absorption 0.5 eV above the least direct gap (1/µm) | 0.00 | 0.00 | 0.00 | 0.00 | 0.00 |
| Absorption 1 eV above the least direct gap (1/µm) | 0.00 | 0.00 | 0.00 | 0.00 | 0.00 |
| Ideal solar efficiency of a 500 nm film (%) | 0.34 | 0.33 | 0.33 | 0.01 | 0.61 |
| Ideal solar efficiency of a 2 µm film (%) | 0.96 | 0.94 | 0.96 | 0.02 | 1.47 |
| Solar limit of a perfect absorber with the same gap (%) | 30.49 | 30.49 | 30.39 | 0.10 | 16.15 |
| Reflectance at 589 nm (%) | 5.27 | 5.28 | 5.27 | 0.01 | 6.29 |

The error bar of HSE06's gaps is the 0.0063 eV between its two meshes, and covers the mesh alone.

#### Limits

The run with spin–orbit coupling gave no result, because it ran out of time.

The least gap is 0.06 eV under the least direct one, and absorption between the two, which needs a phonon, a turned spin or both, is left out.

HSE06's own direct gap is as low as 1.62 eV at its few points, so the single shift's 1.66 eV is too high.

The filling of the f shell comes from one start, and other fillings weren't searched here.

The shift rests on HSE06. Another hybrid can give another gap, which the error bars don't cover.

Local fields differ between the axes, so they can change the birefringence by far more than its error bar here. A self-consistent response to a field includes them, and this spectrum doesn't.

Gaussians at a few k-points give the absorption just above the edge as separate bumps, and what they spill under the least direct gap is cut from ε₂ but kept in ε₁. So the onset and any thin film's efficiency are rough.

Transitions within an open shell (d–d or f–f), which are weak but can set a crystal's colour, aren't described by independent electrons. Nor are the multiplets and the pull of a hole left in such a shell, so an edge that starts on one is rough.

Not in the loss function: the higher bands that are left out lower its peak, often by over 10% in height, and can make another peak the highest. They also raise the permittivity, by up to about 8% in other structures.

## Carrier masses of YbTi6CoSbAuF36 (S22)

The bands are VASP's, in r²SCAN, with a Hubbard U where the polymorph has one.

The values are those of state S22, which stands for the polymorph.

### The bands

The cell, in Å, is the one relaxed in r²SCAN+rVV10, with 46 atoms. Tensors below are in its Cartesian frame, directions in square brackets are the nearest short multiples of its vectors, within 8°, and k-points are fractions of its reciprocal vectors.

```
    5.3431     0.0000     0.0000
    1.3277    11.1618     0.0000
    1.4821     5.3161    10.3696
```

The density was found in r²SCAN+U without spin–orbit coupling, in VASP, with plane waves to 500 eV on a 5×3×3 mesh. rVV10, which serves the forces, is left out. The density didn't settle in the first tries, of 100 and 200 steps, which the time below includes. The energy was then minimised directly in 172 steps, and the iterations shown are a restart from those orbitals. U − J is 3.7 eV on Co d, as fixed by matching half of HSE06's gap in this compound; 5 eV on Yb f, as fixed by matching HSE06's moment in this compound. The moments were started opposed, as in the lowest of the calculated orders that fit this cell, and the cell ended with 3.0 μB. That state is kept at every temperature. That parts the two spins' edges by 812 meV for holes and 1164 meV for electrons. Once heat disorders the moments both spins would count alike, which can double a band's effective density of states and add up to (k/e) ln 2 to the size of its Seebeck coefficient.

VASP printed these iterations, with the energy, its change and the residuals:

```
       N       E                     dE             d eps       ncg     rms          rms(c)
DAV:   1    -0.476371159686E+03   -0.47637E+03   -0.11051E-03 33330   0.152E-01    0.463E-02
DAV:   2    -0.476371167840E+03   -0.81543E-05   -0.79654E-05 21165   0.547E-02    0.465E-02
DAV:   3    -0.476371169646E+03   -0.18057E-05   -0.17342E-05 16380   0.450E-02    0.452E-02
DAV:   4    -0.476371170337E+03   -0.69138E-06   -0.95564E-06 15705   0.354E-02    0.288E-02
DAV:   5    -0.476371171041E+03   -0.70373E-06   -0.73209E-06 15555   0.319E-02
   1 F= -.47637117E+03 E0= -.47637117E+03  d E =-.589653E-31  mag=     3.0000
```

Transport needs the bands' slopes within a few kT of each edge, which a uniform mesh smooths over where a valley is narrow. So the levels were found on a 6×4×4 mesh. No band bends sharply enough near an edge to need a finer spacing there. The mesh has 52 distinct k-points. 4 valence and 2 conduction levels come within 1.2 eV of the edges, and BoltzTraP2 fitted each by a Fourier series that reaches 77 Å in real space. The density, the levels and the fit took 23719 s on 60 CPUs (AMD EPYC).

These are the levels in eV that VASP returned at those k-points, beginning with the nearest to either edge. V1 is the highest valence level and C1 the lowest conduction level.

| k | V3 | V2 | V1 | C1 | C2 |
| --- | --- | --- | --- | --- | --- |
| (0.5, 0.5, 0.25) | −0.1240 | 0.5909 | 0.6889 | 1.4860 | 2.3929 |
| (0, 0, 0) | −0.3192 | 0.5804 | 0.6255 | 1.2248 | 2.3887 |
| (0, 0.25, 0) | −0.3188 | 0.5803 | 0.6255 | 1.2248 | 2.3886 |
| (0.5, 0.25, 0.5) | −0.1249 | 0.5908 | 0.6888 | 1.4861 | 2.3928 |
| (0.5, 0.25, −0.25) | −0.1240 | 0.5907 | 0.6888 | 1.4860 | 2.3929 |
| (0.5, 0.5, 0) | −0.1231 | 0.5907 | 0.6888 | 1.4858 | 2.3930 |
| (0.5, 0.5, 0.5) | −0.1249 | 0.5909 | 0.6888 | 1.4861 | 2.3928 |
| (0, 0.5, 0) | −0.3182 | 0.5803 | 0.6255 | 1.2249 | 2.3886 |
| (0.5, 0, 0.5) | −0.1249 | 0.5907 | 0.6887 | 1.4861 | 2.3928 |
| (0.5, 0.25, 0) | −0.1230 | 0.5908 | 0.6887 | 1.4858 | 2.3930 |
| (0.5, 0.25, 0.25) | −0.1239 | 0.5910 | 0.6887 | 1.4860 | 2.3929 |
| (0.5, 0, 0.25) | −0.1240 | 0.5909 | 0.6886 | 1.4859 | 2.3929 |
| (0.5, 0, 0) | −0.1231 | 0.5910 | 0.6885 | 1.4857 | 2.3930 |
| (0, 0, 0.25) | −0.3185 | 0.5802 | 0.6255 | 1.2256 | 2.3890 |
| (0, 0.25, 0.25) | −0.3180 | 0.5802 | 0.6254 | 1.2257 | 2.3888 |
| (0, 0.25, −0.25) | −0.3179 | 0.5802 | 0.6255 | 1.2258 | 2.3890 |
| (0, 0.5, 0.25) | −0.3175 | 0.5802 | 0.6255 | 1.2259 | 2.3888 |
| (0, 0, 0.5) | −0.3177 | 0.5800 | 0.6254 | 1.2265 | 2.3893 |
| (0, 0.25, 0.5) | −0.3173 | 0.5801 | 0.6255 | 1.2267 | 2.3891 |
| (0, 0.5, 0.5) | −0.3170 | 0.5801 | 0.6255 | 1.2267 | 2.3889 |
| (0.333, 0.5, 0) | −0.1760 | 0.5944 | 0.6692 | 1.4150 | 2.3915 |
| (0.333, 0.5, 0.25) | −0.1779 | 0.5946 | 0.6692 | 1.4140 | 2.3914 |
| (0.333, 0.25, 0) | −0.1760 | 0.5947 | 0.6691 | 1.4149 | 2.3916 |
| (0.333, 0.25, 0.5) | −0.1789 | 0.5945 | 0.6691 | 1.4144 | 2.3916 |
| (0.333, 0.25, −0.25) | −0.1769 | 0.5945 | 0.6691 | 1.4155 | 2.3917 |
| (0.333, 0.5, −0.25) | −0.1770 | 0.5945 | 0.6691 | 1.4154 | 2.3916 |
| (0.333, −0.25, 0.25) | −0.1778 | 0.5945 | 0.6691 | 1.4141 | 2.3914 |
| (0.333, 0, 0.25) | −0.1780 | 0.5946 | 0.6690 | 1.4139 | 2.3914 |
| (0.333, 0, 0.5) | −0.1788 | 0.5946 | 0.6690 | 1.4146 | 2.3916 |
| (0.333, 0.25, 0.25) | −0.1780 | 0.5947 | 0.6690 | 1.4139 | 2.3915 |
| (0.333, 0.5, 0.5) | −0.1789 | 0.5947 | 0.6690 | 1.4144 | 2.3916 |
| (0.333, −0.25, 0) | −0.1760 | 0.5946 | 0.6689 | 1.4148 | 2.3915 |
| (0.333, −0.25, 0.5) | −0.1788 | 0.5947 | 0.6689 | 1.4145 | 2.3915 |
| (0.333, 0, 0) | −0.1760 | 0.5948 | 0.6688 | 1.4148 | 2.3915 |
| (0.333, 0, −0.25) | −0.1769 | 0.5948 | 0.6688 | 1.4154 | 2.3917 |
| (0.333, −0.25, −0.25) | −0.1770 | 0.5948 | 0.6688 | 1.4153 | 2.3916 |
| (0.167, 0, 0.25) | −0.2773 | 0.5947 | 0.6324 | 1.2835 | 2.3895 |
| (0.167, 0.25, 0.5) | −0.2771 | 0.5945 | 0.6324 | 1.2849 | 2.3898 |
| (0.167, 0.5, 0) | −0.2748 | 0.5946 | 0.6324 | 1.2847 | 2.3894 |
| (0.167, 0.5, 0.25) | −0.2770 | 0.5947 | 0.6324 | 1.2836 | 2.3894 |
| (0.167, 0.5, −0.25) | −0.2749 | 0.5945 | 0.6324 | 1.2859 | 2.3896 |
| (0.167, 0, 0) | −0.2752 | 0.5949 | 0.6323 | 1.2844 | 2.3894 |
| (0.167, 0, 0.5) | −0.2771 | 0.5946 | 0.6323 | 1.2848 | 2.3898 |
| (0.167, 0.25, 0) | −0.2751 | 0.5948 | 0.6323 | 1.2845 | 2.3895 |
| (0.167, 0.25, 0.25) | −0.2773 | 0.5947 | 0.6323 | 1.2835 | 2.3895 |
| (0.167, 0.25, −0.25) | −0.2750 | 0.5946 | 0.6323 | 1.2858 | 2.3898 |
| (0.167, 0.5, 0.5) | −0.2769 | 0.5946 | 0.6323 | 1.2849 | 2.3896 |
| (0.167, −0.25, 0) | −0.2750 | 0.5947 | 0.6323 | 1.2845 | 2.3893 |
| (0.167, −0.25, 0.25) | −0.2771 | 0.5947 | 0.6323 | 1.2836 | 2.3894 |
| (0.167, 0, −0.25) | −0.2750 | 0.5948 | 0.6322 | 1.2858 | 2.3898 |
| (0.167, −0.25, 0.5) | −0.2770 | 0.5947 | 0.6322 | 1.2849 | 2.3897 |
| (0.167, −0.25, −0.25) | −0.2750 | 0.5947 | 0.6322 | 1.2858 | 2.3896 |

BoltzTraP2 returned 0.6889 eV for the valence band's top and 1.2248 eV for the conduction band's bottom. Their difference is a gap of 0.536 eV, against 0.205 eV in the run that relaxed the cell, which had rVV10 and other settings, and no Hubbard term. The gap is left as it is, with no hybrid's correction.

A series can swing between its points, so 40 further k-points beside the edges were calculated and kept out of the fit:

| k | V1 calculated | V1 fitted | C1 calculated | C1 fitted |
| --- | --- | --- | --- | --- |
| (0.005, −0.018, −0.011) | 0.6255 | 0.6255 | 1.2248 | 1.2249 |
| (−0.026, −0.013, 0.028) | 0.6255 | 0.6255 | 1.2263 | 1.2264 |
| (−0.016, 0.048, −0.071) | 0.6255 | 0.6255 | 1.2254 | 1.2254 |
| (−0.068, 0.088, 0.057) | 0.6259 | 0.6257 | 1.2355 | 1.2355 |
| (0.005, −0.018, 0.239) | 0.6255 | 0.6255 | 1.2256 | 1.2255 |
| (−0.026, −0.013, 0.278) | 0.6256 | 0.6255 | 1.2276 | 1.2275 |
| (−0.016, 0.048, 0.179) | 0.6255 | 0.6255 | 1.2259 | 1.2260 |
| (−0.068, 0.088, 0.307) | 0.6259 | 0.6257 | 1.2369 | 1.2368 |
| (0.005, 0.232, −0.011) | 0.6255 | 0.6255 | 1.2248 | 1.2248 |
| (−0.026, 0.237, 0.028) | 0.6255 | 0.6255 | 1.2265 | 1.2264 |
| (−0.016, 0.298, −0.071) | 0.6255 | 0.6255 | 1.2255 | 1.2255 |
| (−0.068, 0.338, 0.057) | 0.6259 | 0.6257 | 1.2357 | 1.2356 |
| (0.005, 0.232, 0.239) | 0.6254 | 0.6254 | 1.2256 | 1.2256 |
| (−0.026, 0.237, 0.278) | 0.6255 | 0.6254 | 1.2276 | 1.2276 |
| (−0.016, 0.298, 0.179) | 0.6255 | 0.6254 | 1.2261 | 1.2261 |
| (−0.068, 0.338, 0.307) | 0.6259 | 0.6257 | 1.2369 | 1.2369 |
| (0.005, 0.482, −0.011) | 0.6255 | 0.6255 | 1.2250 | 1.2250 |
| (−0.026, 0.487, 0.028) | 0.6255 | 0.6255 | 1.2265 | 1.2265 |
| (−0.016, −0.452, −0.071) | 0.6254 | 0.6255 | 1.2255 | 1.2255 |
| (−0.068, −0.412, 0.057) | 0.6259 | 0.6258 | 1.2357 | 1.2357 |
| (−0.495, −0.018, −0.011) | 0.6885 | 0.6885 | 1.4857 | 1.4856 |
| (0.474, −0.013, 0.028) | 0.6880 | 0.6880 | 1.4838 | 1.4837 |
| (0.484, 0.048, −0.071) | 0.6884 | 0.6883 | 1.4851 | 1.4850 |
| (0.432, 0.088, 0.057) | 0.6851 | 0.6852 | 1.4726 | 1.4725 |
| (−0.495, −0.018, 0.239) | 0.6885 | 0.6886 | 1.4859 | 1.4858 |
| (0.474, −0.013, 0.278) | 0.6881 | 0.6882 | 1.4839 | 1.4838 |
| (0.484, 0.048, 0.179) | 0.6884 | 0.6884 | 1.4851 | 1.4850 |
| (0.432, 0.088, 0.307) | 0.6852 | 0.6853 | 1.4726 | 1.4724 |
| (−0.495, −0.018, 0.489) | 0.6887 | 0.6887 | 1.4860 | 1.4860 |
| (0.474, −0.013, −0.472) | 0.6882 | 0.6882 | 1.4841 | 1.4841 |
| (0.484, 0.048, 0.429) | 0.6885 | 0.6885 | 1.4853 | 1.4853 |
| (0.432, 0.088, −0.443) | 0.6852 | 0.6854 | 1.4729 | 1.4728 |
| (−0.495, 0.232, −0.011) | 0.6887 | 0.6887 | 1.4858 | 1.4857 |
| (0.474, 0.237, 0.028) | 0.6882 | 0.6882 | 1.4838 | 1.4838 |
| (0.484, 0.298, −0.071) | 0.6886 | 0.6886 | 1.4851 | 1.4851 |
| (0.432, 0.338, 0.057) | 0.6853 | 0.6855 | 1.4726 | 1.4726 |
| (−0.495, 0.232, 0.239) | 0.6887 | 0.6887 | 1.4859 | 1.4859 |
| (0.474, 0.237, 0.278) | 0.6882 | 0.6882 | 1.4839 | 1.4839 |
| (0.484, 0.298, 0.179) | 0.6885 | 0.6886 | 1.4851 | 1.4851 |
| (0.432, 0.338, 0.307) | 0.6853 | 0.6855 | 1.4724 | 1.4725 |

Over all the bands, weighted by how near each level is to its edge, the root mean square miss is 0.1 meV. The series doesn't overshoot the calculated edges.

### Valleys and band edges

A valley is a minimum of a band's distance from the gap. Minima with a barrier of under 15 meV between them count as one valley, which is placed at a point of symmetry if it holds one, and its depth is that of its lowest point. These lie within 0.3 eV of their edge. Copies are those that symmetry makes, less any that are joined in that way, and more copies or bands hold more carriers at the same energy. Each band here holds one electron to a cell, since the two spins are counted apart.

| Carriers | k | Depth (eV) | Copies | Bands |
| --- | --- | --- | --- | --- |
| holes | (0.5, 0.5, 0) | 0.000 | 1 | 1 |
| holes | (0.5, 0, 0) | 0.091 | 1 | 1 |
| electrons | (0, 0, 0) | 0.000 | 1 | 1 |

The highest valence band is 0.06 eV wide among the calculated points, and the lowest conduction band 0.26 eV.

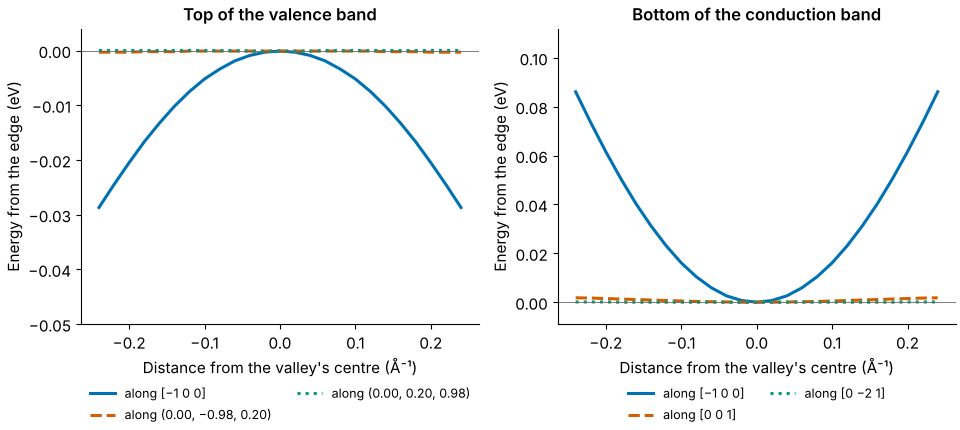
The interpolated bands of YbTi6CoSbAuF36 (S22) near each edge, in r²SCAN+U, along the three principal axes of that side's conductivity. Thick lines are the band at the edge, and thin ones any of the next three that come into view. The two panels have their own scales.

The band at the holes' edge, in eV from that edge, through k = (0.5, 0.5, 0):

| Distance (Å⁻¹) | Along [−1 0 0] | Along (0.00, −0.98, 0.20) | Along (0.00, 0.20, 0.98) |
| --- | --- | --- | --- |
| −0.24 | −0.0287 | −0.0003 | 0.0000 |
| −0.22 | −0.0245 | −0.0003 | 0.0000 |
| −0.20 | −0.0205 | −0.0003 | 0.0000 |
| −0.18 | −0.0167 | −0.0002 | 0.0000 |
| −0.16 | −0.0133 | −0.0002 | 0.0000 |
| −0.14 | −0.0102 | −0.0002 | 0.0000 |
| −0.12 | −0.0075 | −0.0001 | 0.0000 |
| −0.10 | −0.0052 | −0.0001 | 0.0000 |
| −0.08 | −0.0034 | −0.0001 | 0.0000 |
| −0.06 | −0.0019 | −0.0001 | 0.0000 |
| −0.04 | −0.0009 | −0.0001 | −0.0001 |
| −0.02 | −0.0003 | −0.0001 | −0.0001 |
| 0.00 | −0.0001 | −0.0001 | −0.0001 |
| 0.02 | −0.0003 | −0.0001 | −0.0001 |
| 0.04 | −0.0009 | −0.0001 | −0.0001 |
| 0.06 | −0.0019 | −0.0001 | 0.0000 |
| 0.08 | −0.0034 | −0.0001 | 0.0000 |
| 0.10 | −0.0052 | −0.0001 | 0.0000 |
| 0.12 | −0.0075 | −0.0001 | 0.0000 |
| 0.14 | −0.0102 | −0.0002 | 0.0000 |
| 0.16 | −0.0133 | −0.0002 | 0.0000 |
| 0.18 | −0.0167 | −0.0002 | 0.0000 |
| 0.20 | −0.0205 | −0.0003 | 0.0000 |
| 0.22 | −0.0245 | −0.0003 | 0.0000 |
| 0.24 | −0.0287 | −0.0003 | 0.0000 |

Its rise is its mean move away from the gap at ±0.04 Å⁻¹, and a parabola has m/mₑ = 3.81 eV Å² × k² over that rise. These masses are the fitted series' at this one point, and the next section's average over all the warm carriers.

| Along | Rise (meV) | Mass (mₑ) |
| --- | --- | --- |
| [−1 0 0] | 0.80 | 7.6 |
| (0.00, −0.98, 0.20) | 0.00 | flat |
| (0.00, 0.20, 0.98) | 0.00 | flat |

The band at the electrons' edge, in eV from that edge, through k = (0, 0, 0):

| Distance (Å⁻¹) | Along [−1 0 0] | Along [0 0 1] | Along [0 −2 1] |
| --- | --- | --- | --- |
| −0.24 | 0.0861 | 0.0018 | 0.0001 |
| −0.22 | 0.0735 | 0.0017 | 0.0001 |
| −0.20 | 0.0616 | 0.0015 | 0.0001 |
| −0.18 | 0.0505 | 0.0013 | 0.0000 |
| −0.16 | 0.0403 | 0.0011 | 0.0000 |
| −0.14 | 0.0312 | 0.0009 | 0.0000 |
| −0.12 | 0.0231 | 0.0007 | 0.0000 |
| −0.10 | 0.0161 | 0.0005 | 0.0000 |
| −0.08 | 0.0104 | 0.0003 | 0.0000 |
| −0.06 | 0.0059 | 0.0002 | 0.0000 |
| −0.04 | 0.0026 | 0.0001 | 0.0000 |
| −0.02 | 0.0007 | 0.0000 | 0.0000 |
| 0.00 | 0.0000 | 0.0000 | 0.0000 |
| 0.02 | 0.0007 | 0.0000 | 0.0000 |
| 0.04 | 0.0026 | 0.0001 | 0.0000 |
| 0.06 | 0.0059 | 0.0002 | 0.0000 |
| 0.08 | 0.0104 | 0.0003 | 0.0000 |
| 0.10 | 0.0161 | 0.0005 | 0.0000 |
| 0.12 | 0.0231 | 0.0007 | 0.0000 |
| 0.14 | 0.0312 | 0.0009 | 0.0000 |
| 0.16 | 0.0403 | 0.0011 | 0.0000 |
| 0.18 | 0.0505 | 0.0013 | 0.0000 |
| 0.20 | 0.0616 | 0.0015 | 0.0001 |
| 0.22 | 0.0735 | 0.0017 | 0.0001 |
| 0.24 | 0.0861 | 0.0018 | 0.0001 |

Its rises and masses are found in the same way.

| Along | Rise (meV) | Mass (mₑ) |
| --- | --- | --- |
| [−1 0 0] | 2.60 | 2.3 |
| [0 0 1] | 0.10 | flat |
| [0 −2 1] | 0.00 | flat |

### Effective masses

The mass that counts for conduction averages over every valley and band that the carriers occupy. With one time τ between collisions, σ = ne²τ/m, so the calculated σ/τ and n give the tensor 1/m without any knowledge of τ.

For holes at 300 K, BoltzTraP2 returned these densities and conductivities, with σ/τ in 10¹⁶ S/(m s):

| Fermi level into the band (eV) | Holes per cm³ | xx | xy | xz | yy | yz | zz |
| --- | --- | --- | --- | --- | --- | --- | --- |
| −0.280 | 1.26×10¹⁶ | 0.0028 | 0.0000 | 0.0000 | 0.0000 | 0.0000 | 0.0000 |
| −0.260 | 2.74×10¹⁶ | 0.0060 | 0.0000 | 0.0000 | 0.0000 | 0.0000 | 0.0000 |
| −0.240 | 5.94×10¹⁶ | 0.0130 | 0.0000 | 0.0000 | 0.0000 | 0.0000 | 0.0000 |
| −0.220 | 1.29×10¹⁷ | 0.0283 | 0.0000 | 0.0000 | 0.0000 | 0.0000 | 0.0000 |
| −0.200 | 2.79×10¹⁷ | 0.0613 | 0.0000 | 0.0000 | 0.0000 | 0.0000 | 0.0000 |
| −0.180 | 6.04×10¹⁷ | 0.1328 | 0.0000 | 0.0000 | 0.0000 | 0.0000 | 0.0000 |
| −0.160 | 1.31×10¹⁸ | 0.2875 | 0.0000 | 0.0000 | 0.0000 | 0.0000 | 0.0000 |
| −0.140 | 2.83×10¹⁸ | 0.6218 | 0.0000 | 0.0000 | 0.0000 | 0.0000 | 0.0000 |
| −0.120 | 6.12×10¹⁸ | 1.3414 | 0.0000 | 0.0000 | 0.0001 | 0.0000 | 0.0001 |
| −0.100 | 1.32×10¹⁹ | 2.8777 | 0.0000 | 0.0000 | 0.0002 | 0.0000 | 0.0001 |
| −0.080 | 2.82×10¹⁹ | 6.1009 | 0.0000 | 0.0000 | 0.0004 | 0.0000 | 0.0002 |
| −0.060 | 5.92×10¹⁹ | 12.6211 | −0.0001 | −0.0001 | 0.0009 | −0.0001 | 0.0005 |

Between those rows, the 1.0×10¹⁷ holes per cm³ of a net doping of 10¹⁷ have this σ/τ, in the same unit:

```
    0.022389     0.000000     0.000000
    0.000000     0.000002     0.000000
    0.000000     0.000000     0.000001
```

Dividing by ne²/mₑ = 0.2871, also in that unit, gives 1/m in 1/mₑ:

```
    0.07798     0.00000     0.00000
    0.00000     0.00001     0.00000
    0.00000     0.00000     0.00000
```

Its principal masses are 13 along [1 0 0], over 30 along (0.00, 0.98, −0.20) and over 30 along (0.00, 0.20, 0.98). The conductivity mass of grains side by side is their harmonic mean, 38.5 mₑ, which says only that the band is flat and its carriers are localised. The Fermi level lies 0.226 eV from the edge, inside the gap, where one parabolic band of free electrons would hold 4.00×10¹⁵ per cm³. The density-of-states mass is therefore (1.02×10¹⁷/4.00×10¹⁵)^(2/3) = 8.65 mₑ.

With four different tenths of the k-points left out of the fit, though never the two at the edges, the conductivity mass is 38.54, 38.56, 38.55 and 38.46. Its largest change, 0.093 mₑ, is taken as the error from the sampling.

For electrons at 300 K, BoltzTraP2 returned these densities and conductivities, with σ/τ in 10¹⁶ S/(m s):

| Fermi level into the band (eV) | Electrons per cm³ | xx | xy | xz | yy | yz | zz |
| --- | --- | --- | --- | --- | --- | --- | --- |
| −0.266 | 1.03×10¹⁶ | 0.0114 | 0.0000 | 0.0000 | 0.0000 | 0.0000 | 0.0000 |
| −0.246 | 2.24×10¹⁶ | 0.0248 | 0.0000 | 0.0000 | 0.0000 | 0.0000 | 0.0000 |
| −0.226 | 4.85×10¹⁶ | 0.0537 | 0.0000 | 0.0000 | 0.0000 | 0.0000 | 0.0000 |
| −0.206 | 1.05×10¹⁷ | 0.1165 | 0.0000 | 0.0000 | 0.0000 | 0.0000 | 0.0001 |
| −0.186 | 2.28×10¹⁷ | 0.2524 | 0.0000 | −0.0001 | 0.0000 | 0.0001 | 0.0002 |
| −0.166 | 4.93×10¹⁷ | 0.5467 | −0.0001 | −0.0002 | 0.0001 | 0.0002 | 0.0004 |
| −0.146 | 1.07×10¹⁸ | 1.1835 | −0.0002 | −0.0005 | 0.0002 | 0.0004 | 0.0008 |
| −0.126 | 2.31×10¹⁸ | 2.5580 | −0.0005 | −0.0010 | 0.0005 | 0.0008 | 0.0016 |
| −0.106 | 4.97×10¹⁸ | 5.5102 | −0.0011 | −0.0021 | 0.0010 | 0.0018 | 0.0035 |
| −0.086 | 1.06×10¹⁹ | 11.7851 | −0.0022 | −0.0044 | 0.0021 | 0.0038 | 0.0075 |
| −0.066 | 2.25×10¹⁹ | 24.8336 | −0.0046 | −0.0090 | 0.0043 | 0.0078 | 0.0154 |
| −0.046 | 4.61×10¹⁹ | 50.7931 | −0.0089 | −0.0174 | 0.0084 | 0.0153 | 0.0300 |
| −0.026 | 8.96×10¹⁹ | 98.3226 | −0.0154 | −0.0302 | 0.0149 | 0.0273 | 0.0535 |

Between those rows, the 1.0×10¹⁷ electrons per cm³ of a net doping of 10¹⁷ have this σ/τ, in the same unit:

```
    0.112920    -0.000022    -0.000043
   -0.000022     0.000020     0.000037
   -0.000043     0.000037     0.000073
```

Dividing by ne²/mₑ = 0.2871, also in that unit, gives 1/m in 1/mₑ:

```
    0.39331    -0.00008    -0.00015
   -0.00008     0.00007     0.00013
   -0.00015     0.00013     0.00025
```

Its principal masses are 2.5 along [1 0 0], over 30 along [0 0 1] and over 30 along [0 2 −1]. The conductivity mass of grains side by side is their harmonic mean, 7.62 mₑ. The Fermi level lies 0.207 eV from the edge, inside the gap, where one parabolic band of free electrons would hold 8.46×10¹⁵ per cm³. The density-of-states mass is therefore (1.02×10¹⁷/8.46×10¹⁵)^(2/3) = 5.25 mₑ.

With four different tenths of the k-points left out of the fit, though never the two at the edges, the conductivity mass is 7.618, 7.616, 7.621 and 7.619. Its largest change, 0.0053 mₑ, is taken as the error from the sampling. BoltzTraP2's four fits and sums, for both carriers, took 5 s on 4 CPUs (AMD EPYC).

Hotter carriers reach further from the edge, where a band is no longer a parabola and other valleys begin:

| Carriers | T (K) | Lightest | Middle | Heaviest | Conductivity mass | Density-of-states mass |
| --- | --- | --- | --- | --- | --- | --- |
| holes | 300 | 12.8 | over 30 | over 30 | over 30 | 8.65 |
| holes | 600 | 27.5 | over 30 | over 30 | over 30 | 6.37 |
| holes | 900 | over 30 | over 30 | over 30 | over 30 | 5.14 |
| electrons | 300 | 2.54 | over 30 | over 30 | 7.62 | 5.25 |
| electrons | 600 | 2.90 | over 30 | over 30 | 8.68 | 3.41 |
| electrons | 900 | 3.45 | over 30 | over 30 | 10.4 | 2.65 |

### The undoped crystal

A band holds carriers as N = 2(m kT/2πħ²)^(3/2) levels at its edge would, with m the density-of-states mass above. Heat then excites nᵢ = √(N_c N_v) exp(−E_g/2kT) of each kind. The gap is 0.536 eV, as these bands have it, and is kept at its value for atoms at rest.

| T (K) | N_c (per cm³) | N_v (per cm³) | E_g/2kT | nᵢ (per cm³) | Fermi level above the valence top (eV) |
| --- | --- | --- | --- | --- | --- |
| 300 | 3.02×10²⁰ | 6.39×10²⁰ | 10.36 | 1.39×10¹⁶ | 0.278 |
| 600 | 4.47×10²⁰ | 1.14×10²¹ | 5.18 | 4.01×10¹⁸ | 0.292 |
| 900 | 5.62×10²⁰ | 1.52×10²¹ | 3.45 | 2.92×10¹⁹ | 0.307 |

### Limits

A mass's error bar is its largest change when a tenth of the k-points is left out of the fit. That covers the sampling alone, and not the functional or the model. Spin–orbit coupling is left out of S22, though heavy elements make up much of a band edge in the run that relaxed the cell, so that side's mass is uncertain. Spin–orbit coupling is left out, though it's strong in the open f shell of Yb. So the moments are of spin alone, and wherever f states carry the current these values may be off by far more than their error bars. Any open shell's filling is the one in which the run settled, and wasn't compared with others. No Boltzmann mobility is given. Moments that heat has disordered would scatter the carriers and change their bands, which this calculation leaves out. Whether the crystal can be doped is a question for its defects.

## Thermoelectric transport in YbTi6CoSbAuF36 (S22)

The bands are VASP's, in r²SCAN, with a Hubbard U where the polymorph has one.

The values are those of state S22, which stands for the polymorph. The bands, and any rates of scattering, are those of the calculation of the carriers.

### From the bands alone

The Seebeck coefficient S is the mean entropy that a carrier takes with it, over its charge. It depends on how the time between collisions changes with energy, and not on its size, so with few carriers, all of one kind, the bands nearly settle it. Rigid bands are filled to each doping. Two simple models show how much it hangs on the scattering: one time for all carriers, and a rate in proportion to the density of states, as sound waves give. σ/τ is the conductivity for each second of that one time. A mean S is tr(σS)/tr σ, in which each direction counts by its conductivity, so off-diagonal terms can put it outside the three entries shown. The second model's rate can turn the sign of S, which is that model's doing and no prediction. Where heat excites about as many carriers as the doping gives, electrons and holes cancel in S, which then hangs on the gap and on the ratio of their times.

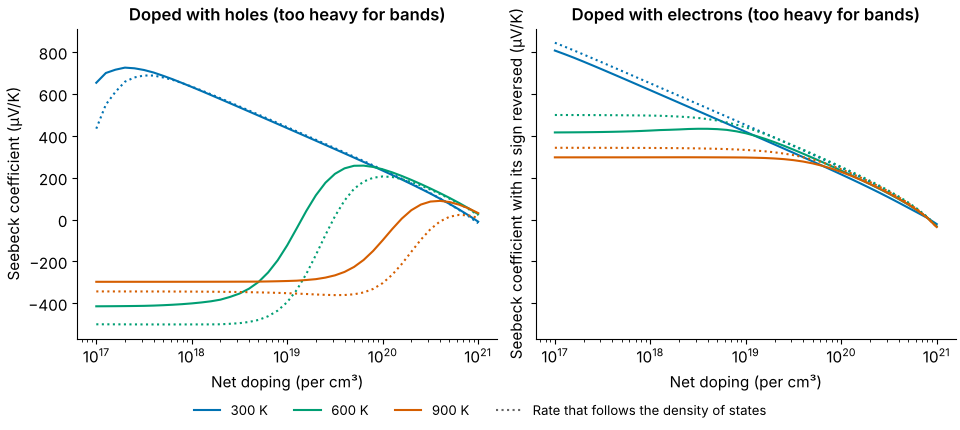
The Seebeck coefficient of YbTi6CoSbAuF36 (S22) from its bands alone, for grains side by side. Solid lines give every carrier the same time between collisions, and dotted ones a rate of scattering in proportion to the density of states. Where the carriers are too heavy for bands, the values are only formal.

With holes, which are too heavy for band transport, so that these are formal values, BoltzTraP2's sums give the following, with S in μV/K:

| T (K) | Net doping per cm³ | Fermi level into the band (eV) | S xx | S yy | S zz | Mean S | Mean S in the second model | σ/τ (S/(m s)) |
| --- | --- | --- | --- | --- | --- | --- | --- | --- |
| 300 | 10¹⁷ | −0.226 | +654 | +584 | −271 | +653 | +434 | 8.20×10¹³ |
| 300 | 3×10¹⁷ | −0.198 | +717 | +651 | +426 | +717 | +688 | 2.23×10¹⁴ |
| 300 | 10¹⁸ | −0.167 | +633 | +600 | +600 | +633 | +635 | 7.33×10¹⁴ |
| 300 | 3×10¹⁸ | −0.139 | +541 | +511 | +537 | +541 | +545 | 2.19×10¹⁵ |
| 300 | 10¹⁹ | −0.107 | +437 | +408 | +436 | +437 | +441 | 7.29×10¹⁵ |
| 300 | 3×10¹⁹ | −0.078 | +341 | +312 | +342 | +341 | +346 | 2.16×10¹⁶ |
| 300 | 10²⁰ | −0.045 | +234 | +207 | +239 | +234 | +238 | 6.94×10¹⁶ |
| 300 | 3×10²⁰ | −0.012 | +129 | +108 | +148 | +129 | +131 | 1.83×10¹⁷ |
| 300 | 10²¹ | +0.039 | −10 | +13 | +74 | −10 | −17 | 3.17×10¹⁷ |
| 600 | 10¹⁷ | −0.292 | −414 | +21 | −337 | −414 | −500 | 1.42×10¹⁶ |
| 600 | 3×10¹⁷ | −0.290 | −412 | +27 | −337 | −412 | −501 | 1.39×10¹⁶ |
| 600 | 10¹⁸ | −0.286 | −400 | +54 | −334 | −400 | −501 | 1.30×10¹⁶ |
| 600 | 3×10¹⁸ | −0.273 | −357 | +114 | −329 | −357 | −496 | 1.10×10¹⁶ |
| 600 | 10¹⁹ | −0.238 | −123 | +201 | −312 | −123 | −394 | 8.47×10¹⁵ |
| 600 | 3×10¹⁹ | −0.186 | +211 | +221 | −161 | +210 | −4 | 1.20×10¹⁶ |
| 600 | 10²⁰ | −0.123 | +240 | +223 | +158 | +240 | +206 | 3.29×10¹⁶ |
| 600 | 3×10²⁰ | −0.061 | +153 | +153 | +174 | +153 | +148 | 8.61×10¹⁶ |
| 600 | 10²¹ | +0.021 | +26 | +41 | +75 | +26 | +22 | 1.76×10¹⁷ |
| 900 | 10¹⁷ | −0.307 | −297 | +22 | −210 | −297 | −343 | 8.43×10¹⁶ |
| 900 | 3×10¹⁷ | −0.307 | −297 | +23 | −210 | −297 | −343 | 8.41×10¹⁶ |
| 900 | 10¹⁸ | −0.306 | −297 | +25 | −210 | −297 | −344 | 8.32×10¹⁶ |
| 900 | 3×10¹⁸ | −0.303 | −297 | +30 | −210 | −297 | −346 | 8.08×10¹⁶ |
| 900 | 10¹⁹ | −0.293 | −293 | +48 | −211 | −293 | −352 | 7.33×10¹⁶ |
| 900 | 3×10¹⁹ | −0.268 | −269 | +86 | −213 | −269 | −361 | 5.78×10¹⁶ |
| 900 | 10²⁰ | −0.202 | −99 | +109 | −212 | −99 | −303 | 4.24×10¹⁶ |
| 900 | 3×10²⁰ | −0.116 | +84 | +91 | −88 | +84 | −57 | 6.09×10¹⁶ |
| 900 | 10²¹ | +0.002 | +31 | +38 | +31 | +31 | +8 | 1.19×10¹⁷ |

With four different tenths of the k-points left out of the fit, the mean S at 300 K and 10¹⁹ holes per cm³ is +436.5, +436.5, +436.5 and +436.5.

With electrons, which are too heavy for band transport, so that these are formal values, BoltzTraP2's sums give the following, with S in μV/K:

| T (K) | Net doping per cm³ | Fermi level into the band (eV) | S xx | S yy | S zz | Mean S | Mean S in the second model | σ/τ (S/(m s)) |
| --- | --- | --- | --- | --- | --- | --- | --- | --- |
| 300 | 10¹⁷ | −0.207 | −807 | −687 | −737 | −807 | −845 | 3.78×10¹⁴ |
| 300 | 3×10¹⁷ | −0.179 | −721 | −630 | −651 | −721 | −754 | 1.11×10¹⁵ |
| 300 | 10¹⁸ | −0.148 | −618 | −531 | −549 | −618 | −651 | 3.70×10¹⁵ |
| 300 | 3×10¹⁸ | −0.119 | −523 | −436 | −454 | −523 | −556 | 1.11×10¹⁶ |
| 300 | 10¹⁹ | −0.088 | −419 | −332 | −350 | −419 | −452 | 3.69×10¹⁶ |
| 300 | 3×10¹⁹ | −0.058 | −323 | −235 | −254 | −323 | −356 | 1.11×10¹⁷ |
| 300 | 10²⁰ | −0.022 | −216 | −123 | −146 | −216 | −247 | 3.65×10¹⁷ |
| 300 | 3×10²⁰ | +0.022 | −110 | −7 | −43 | −110 | −137 | 1.06×10¹⁸ |
| 300 | 10²¹ | +0.169 | +21 | +38 | +37 | +22 | +29 | 2.09×10¹⁸ |
| 600 | 10¹⁷ | −0.243 | −416 | +14 | −338 | −416 | −500 | 1.45×10¹⁶ |
| 600 | 3×10¹⁷ | −0.242 | −418 | +7 | −338 | −418 | −499 | 1.48×10¹⁶ |
| 600 | 10¹⁸ | −0.237 | −425 | −21 | −341 | −425 | −497 | 1.59×10¹⁶ |
| 600 | 3×10¹⁸ | −0.225 | −434 | −94 | −346 | −434 | −486 | 1.97×10¹⁶ |
| 600 | 10¹⁹ | −0.189 | −412 | −235 | −341 | −412 | −440 | 3.74×10¹⁶ |
| 600 | 3×10¹⁹ | −0.137 | −338 | −247 | −281 | −338 | −358 | 9.86×10¹⁶ |
| 600 | 10²⁰ | −0.069 | −234 | −156 | −180 | −234 | −252 | 3.18×10¹⁷ |
| 600 | 3×10²⁰ | +0.006 | −129 | −49 | −77 | −129 | −143 | 8.97×10¹⁷ |
| 600 | 10²¹ | +0.170 | +32 | +71 | +60 | +32 | +35 | 1.64×10¹⁸ |
| 900 | 10¹⁷ | −0.229 | −297 | +21 | −210 | −297 | −343 | 8.46×10¹⁶ |
| 900 | 3×10¹⁷ | −0.229 | −297 | +21 | −210 | −297 | −343 | 8.48×10¹⁶ |
| 900 | 10¹⁸ | −0.228 | −297 | +19 | −210 | −297 | −342 | 8.57×10¹⁶ |
| 900 | 3×10¹⁸ | −0.225 | −298 | +13 | −210 | −298 | −340 | 8.82×10¹⁶ |
| 900 | 10¹⁹ | −0.215 | −296 | −8 | −210 | −296 | −333 | 9.79×10¹⁶ |
| 900 | 3×10¹⁹ | −0.189 | −285 | −61 | −207 | −285 | −310 | 1.31×10¹⁷ |
| 900 | 10²⁰ | −0.120 | −228 | −121 | −175 | −227 | −240 | 2.85×10¹⁷ |
| 900 | 3×10²⁰ | −0.019 | −130 | −65 | −90 | −130 | −139 | 7.36×10¹⁷ |
| 900 | 10²¹ | +0.177 | +35 | +74 | +63 | +36 | +37 | 1.27×10¹⁸ |

With four different tenths of the k-points left out of the fit, the mean S at 300 K and 10¹⁹ electrons per cm³ is −418.9, −418.9, −419.0 and −419.0.

### Limits

The error bar on a Seebeck coefficient from the bands alone is its largest change when a tenth of the k-points is left out of the fit. That covers the sampling alone, and not the functional or the model. Spin–orbit coupling is left out of S22, though heavy elements make up much of a band edge in the run that relaxed the cell, so that side's mass is uncertain. U − J is 3.7 eV on Co d, as fixed by matching half of HSE06's gap in this compound; 5 eV on Yb f, as fixed by matching HSE06's moment in this compound. The moments were started opposed, as in the lowest of the calculated orders that fit this cell, and the cell ended with 3.0 μB. That state is kept at every temperature. That parts the two spins' edges by 812 meV for holes and 1164 meV for electrons. Once heat disorders the moments both spins would count alike, which can double a band's effective density of states and add up to (k/e) ln 2 to the size of its Seebeck coefficient. Spin–orbit coupling is left out, though it's strong in the open f shell of Yb. So the moments are of spin alone, and wherever f states carry the current these values may be off by far more than their error bars. Any open shell's filling is the one in which the run settled, and wasn't compared with others. No power factor is given. Moments that heat has disordered would scatter the carriers and change their bands, which this calculation leaves out. The holes are so heavy that they may hop, and the Seebeck coefficient of a band then doesn't apply. The electrons are so heavy that they may hop, and the Seebeck coefficient of a band then doesn't apply. The bands are taken as rigid, and as they are at 0 K. Whether the crystal can be doped so far, or survives these temperatures, isn't decided here.

## Molecular dynamics of YbTi6CoSbAuF36, polymorph S22

Classical molecular dynamics in a learned interatomic potential, by velocity Verlet with stochastic rescaling of the velocities and of the cell, which sample the constant-temperature, constant-pressure ensemble. It asks whether the structure survives heat, where it melts, and how its atoms move. The nuclei are classical, which overstates the heat capacity and the expansion of light or stiffly bound atoms near room temperature, and understates their motion. The potential has no explicit electrons or spins. The runs last tens of picoseconds in small boxes, so surviving them shows that nothing happens quickly, and says nothing of slow decomposition.

### The box

Relaxed again in the learned potential, the cell has 46 atoms, with a = 5.421, b = 11.376 and c = 11.830 Å, α = 61.7°, β = 82.3° and γ = 83.1°. Its volume is 13.808 Å³ per atom, 2.7% more than in r²SCAN+rVV10. This is the smallest cell with its shortest edges, and all directions below refer to it.

| Atom | Element | x | y | z |
| --- | --- | --- | --- | --- |
| 1 | F | 0.8649 | 0.6067 | 0.9433 |
| 2 | F | 0.8064 | 0.2825 | 0.4415 |
| 3 | F | 0.9717 | 0.4476 | 0.5059 |
| 4 | F | 0.9241 | 0.1799 | 0.6912 |
| 5 | F | 0.8440 | 0.8036 | 0.6923 |
| 6 | F | 0.0914 | 0.3724 | 0.0296 |
| 7 | F | 0.2511 | 0.0096 | 0.9419 |
| 8 | F | 0.4935 | 0.1693 | 0.1219 |
| 9 | F | 0.4378 | 0.9175 | 0.1744 |
| 10 | F | 0.0606 | 0.1075 | 0.0967 |
| 11 | F | 0.7161 | 0.0504 | 0.9702 |
| 12 | F | 0.3890 | 0.2472 | 0.8870 |
| 13 | F | 0.2644 | 0.3454 | 0.3673 |
| 14 | F | 0.6608 | 0.6568 | 0.4589 |
| 15 | F | 0.7249 | 0.5594 | 0.7427 |
| 16 | F | 0.4150 | 0.8449 | 0.5945 |
| 17 | F | 0.5982 | 0.1813 | 0.3181 |
| 18 | F | 0.1397 | 0.5267 | 0.1319 |
| 19 | F | 0.2867 | 0.6093 | 0.3247 |
| 20 | F | 0.9141 | 0.3207 | 0.8612 |
| 21 | F | 0.9373 | 0.9632 | 0.4241 |
| 22 | F | 0.2313 | 0.9527 | 0.7496 |
| 23 | F | 0.5294 | 0.7141 | 0.0703 |
| 24 | F | 0.6709 | 0.9304 | 0.8174 |
| 25 | F | 0.1251 | 0.1094 | 0.5182 |
| 26 | F | 0.9812 | 0.7851 | 0.0128 |
| 27 | F | 0.3618 | 0.2686 | 0.6015 |
| 28 | F | 0.8313 | 0.6155 | 0.2618 |
| 29 | F | 0.5941 | 0.4172 | 0.9900 |
| 30 | F | 0.0718 | 0.2083 | 0.2764 |
| 31 | F | 0.1848 | 0.5381 | 0.7903 |
| 32 | F | 0.6654 | 0.4620 | 0.1772 |
| 33 | F | 0.6362 | 0.0470 | 0.5701 |
| 34 | F | 0.9705 | 0.8254 | 0.2721 |
| 35 | F | 0.1107 | 0.6598 | 0.5151 |
| 36 | F | 0.4301 | 0.7078 | 0.8485 |
| 37 | Ti | 0.8549 | 0.1146 | 0.4237 |
| 38 | Ti | 0.5342 | 0.8593 | 0.7224 |
| 39 | Ti | 0.8205 | 0.6291 | 0.0930 |
| 40 | Ti | 0.0917 | 0.2769 | 0.5330 |
| 41 | Ti | 0.9922 | 0.6566 | 0.3753 |
| 42 | Ti | 0.8977 | 0.4568 | 0.8901 |
| 43 | Co | 0.9599 | 0.9839 | 0.8599 |
| 44 | Sb | 0.3843 | 0.0829 | 0.0344 |
| 45 | Yb | 0.3643 | 0.3455 | 0.1757 |
| 46 | Au | 0.4260 | 0.6056 | 0.6241 |

It was repeated 2×2×2 times, which gives 368 atoms and a box 10.7 Å wide at its narrowest. The time step was 2 fs, set by the lightest atom.

### Heating until it flows

Three independent runs began at 100 K and were heated at 20 K/ps at zero pressure, with the cell free to change size and shape. The first run's table has every element. Each row is a mean over 2 ps. An element's order is the projection of its 20 strongest Bragg amplitudes on those of the crystal at rest, Re Σ F(hkl) F₀(hkl)* / Σ |F₀(hkl)|². Vibration lowers it gently, and melting takes it to 0. Its move is the mean squared shift, in Å², of its atoms' mean positions since two rows before. The order counts as lost from where its mean over the atoms stays under 0.25, which sliding layers or turning groups can bring about too. The box flows from where every element's move stays over 1.5 Å².

| T (K) | Enthalpy (meV/atom) | V (Å³/atom) | F order | Ti order | Co order | Sb order | Yb order | Au order | Mean order | F move | Ti move | Co move | Sb move | Yb move | Au move |
| --- | --- | --- | --- | --- | --- | --- | --- | --- | --- | --- | --- | --- | --- | --- | --- |
| 120 | 0.0 | 13.961 | 0.97 | 0.99 | 1.00 | 1.00 | 1.00 | 1.00 | 0.97 | 0.00 | 0.00 | 0.00 | 0.00 | 0.00 | 0.00 |
| 160 | 8.9 | 13.910 | 0.96 | 0.99 | 1.00 | 1.00 | 1.00 | 1.00 | 0.97 | 0.00 | 0.00 | 0.00 | 0.00 | 0.00 | 0.00 |
| 200 | 20.3 | 13.913 | 0.95 | 0.98 | 0.99 | 0.99 | 1.00 | 1.00 | 0.96 | 0.00 | 0.00 | 0.00 | 0.00 | 0.00 | 0.00 |
| 240 | 32.3 | 14.042 | 0.93 | 0.98 | 0.99 | 0.99 | 0.99 | 0.99 | 0.94 | 0.00 | 0.00 | 0.00 | 0.00 | 0.00 | 0.00 |
| 280 | 40.1 | 14.044 | 0.92 | 0.97 | 0.99 | 0.99 | 0.99 | 0.99 | 0.93 | 0.00 | 0.00 | 0.00 | 0.00 | 0.00 | 0.00 |
| 320 | 54.3 | 14.069 | 0.90 | 0.97 | 0.99 | 0.99 | 0.99 | 0.99 | 0.92 | 0.00 | 0.00 | 0.00 | 0.00 | 0.00 | 0.00 |
| 360 | 62.3 | 14.113 | 0.89 | 0.97 | 0.99 | 0.98 | 0.99 | 0.99 | 0.91 | 0.00 | 0.00 | 0.00 | 0.00 | 0.00 | 0.00 |
| 400 | 73.5 | 14.224 | 0.88 | 0.96 | 0.99 | 0.99 | 0.99 | 0.99 | 0.90 | 0.00 | 0.00 | 0.00 | 0.00 | 0.00 | 0.00 |
| 440 | 83.7 | 14.200 | 0.86 | 0.96 | 0.99 | 0.99 | 0.99 | 0.99 | 0.89 | 0.01 | 0.00 | 0.01 | 0.00 | 0.00 | 0.00 |
| 480 | 91.2 | 14.203 | 0.87 | 0.97 | 0.99 | 0.99 | 0.99 | 0.99 | 0.90 | 0.00 | 0.00 | 0.00 | 0.00 | 0.00 | 0.00 |
| 520 | 103.0 | 14.259 | 0.85 | 0.96 | 0.99 | 0.99 | 0.99 | 0.98 | 0.88 | 0.00 | 0.00 | 0.00 | 0.00 | 0.00 | 0.01 |
| 560 | 117.7 | 14.406 | 0.81 | 0.94 | 0.98 | 0.98 | 0.98 | 0.92 | 0.84 | 0.01 | 0.01 | 0.01 | 0.00 | 0.02 | 0.39 |
| 600 | 131.3 | 14.531 | 0.79 | 0.93 | 0.98 | 0.98 | 0.98 | 0.93 | 0.82 | 0.02 | 0.01 | 0.01 | 0.01 | 0.01 | 0.27 |
| 640 | 139.5 | 14.528 | 0.77 | 0.92 | 0.97 | 0.97 | 0.98 | 0.94 | 0.81 | 0.03 | 0.02 | 0.03 | 0.03 | 0.01 | 0.99 |
| 680 | 149.6 | 14.539 | 0.75 | 0.92 | 0.95 | 0.97 | 0.98 | 0.92 | 0.79 | 0.04 | 0.03 | 0.07 | 0.04 | 0.01 | 1.21 |
| 720 | 159.8 | 14.643 | 0.73 | 0.90 | 0.95 | 0.97 | 0.98 | 0.88 | 0.77 | 0.06 | 0.04 | 0.06 | 0.03 | 0.06 | 0.42 |
| 760 | 177.3 | 14.514 | 0.71 | 0.89 | 0.92 | 0.95 | 0.98 | 0.86 | 0.75 | 0.12 | 0.03 | 0.06 | 0.04 | 0.02 | 0.25 |
| 800 | 180.6 | 14.768 | 0.65 | 0.86 | 0.91 | 0.94 | 0.97 | 0.87 | 0.70 | 0.13 | 0.03 | 0.10 | 0.04 | 0.02 | 0.44 |
| 840 | 201.0 | 14.948 | 0.64 | 0.87 | 0.94 | 0.95 | 0.97 | 0.80 | 0.70 | 0.26 | 0.07 | 0.14 | 0.08 | 0.06 | 0.77 |
| 880 | 214.2 | 14.970 | 0.58 | 0.82 | 0.95 | 0.95 | 0.95 | 0.76 | 0.64 | 0.41 | 0.07 | 0.23 | 0.06 | 0.08 | 0.43 |
| 920 | 226.7 | 15.202 | 0.56 | 0.77 | 0.92 | 0.94 | 0.94 | 0.66 | 0.61 | 0.55 | 0.10 | 0.14 | 0.05 | 0.12 | 1.10 |
| 960 | 246.6 | 15.311 | 0.47 | 0.71 | 0.88 | 0.91 | 0.93 | 0.58 | 0.53 | 0.41 | 0.14 | 0.27 | 0.16 | 0.09 | 0.96 |
| 1000 | 244.6 | 15.047 | 0.42 | 0.67 | 0.84 | 0.88 | 0.90 | 0.60 | 0.49 | 0.78 | 0.35 | 0.25 | 0.14 | 0.22 | 1.92 |
| 1040 | 268.2 | 15.438 | 0.32 | 0.62 | 0.75 | 0.85 | 0.85 | 0.65 | 0.40 | 0.66 | 0.29 | 0.62 | 0.15 | 0.30 | 0.82 |
| 1080 | 284.6 | 16.257 | 0.10 | 0.34 | 0.56 | 0.60 | 0.73 | 0.47 | 0.17 | 2.00 | 1.14 | 2.12 | 1.17 | 0.53 | 2.74 |
| 1120 | 304.2 | 16.671 | 0.12 | 0.36 | 0.60 | 0.57 | 0.76 | 0.45 | 0.19 | 2.05 | 1.04 | 0.70 | 0.79 | 0.25 | 1.97 |
| 1160 | 314.3 | 16.742 | 0.06 | 0.29 | 0.53 | 0.69 | 0.74 | 0.42 | 0.14 | 2.24 | 1.12 | 1.21 | 1.03 | 0.25 | 1.86 |
| 1200 | 333.1 | 16.754 | 0.05 | 0.16 | 0.33 | 0.62 | 0.51 | 0.26 | 0.09 | 2.76 | 1.27 | 2.71 | 1.72 | 0.88 | 3.02 |
| 1240 | 338.7 | 16.806 | 0.03 | 0.19 | 0.29 | 0.37 | 0.49 | 0.21 | 0.08 | 4.41 | 2.74 | 2.16 | 2.28 | 1.77 | 2.91 |
| 1280 | 365.7 | 17.684 | 0.01 | 0.04 | 0.20 | 0.36 | 0.30 | 0.08 | 0.03 | 6.95 | 4.88 | 4.06 | 3.42 | 3.12 | 7.27 |
| 1320 | 384.5 | 18.461 | -0.01 | 0.02 | 0.12 | 0.24 | 0.18 | 0.17 | 0.01 | 8.77 | 6.47 | 7.33 | 3.63 | 6.58 | 9.36 |
| 1360 | 405.5 | 19.317 | 0.02 | 0.00 | 0.14 | 0.17 | 0.10 | 0.07 | 0.02 | 9.32 | 6.52 | 13.34 | 3.09 | 4.46 | 10.49 |
| 1400 | 418.5 | 20.101 | 0.00 | 0.03 | 0.16 | 0.02 | -0.01 | 0.08 | 0.01 | 13.52 | 10.04 | 12.77 | 10.75 | 5.68 | 11.41 |
| 1440 | 428.1 | 21.705 | 0.00 | 0.00 | 0.17 | 0.00 | 0.05 | -0.02 | 0.00 | 13.59 | 9.61 | 5.94 | 8.04 | 4.13 | 9.46 |
| 1480 | 455.3 | 22.037 | 0.01 | 0.00 | 0.07 | 0.03 | 0.05 | -0.04 | 0.01 | 19.01 | 16.96 | 6.34 | 12.79 | 11.13 | 22.09 |

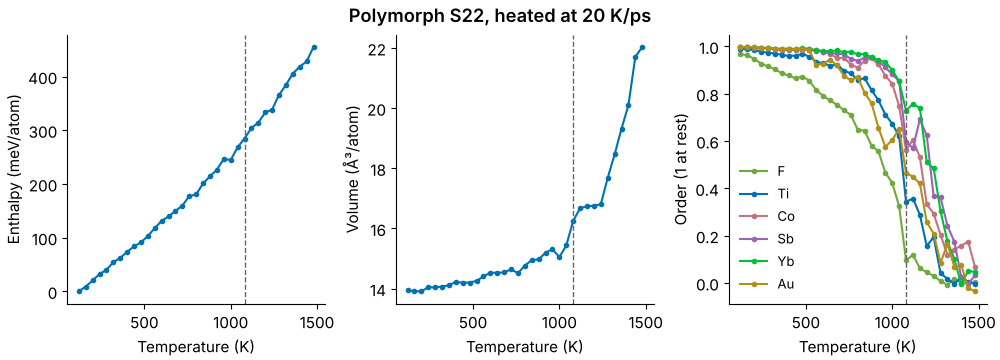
The enthalpy (from the first point), volume and each element's order as polymorph S22 is heated at 20 K/ps in the learned potential. The dashed line, at 1080 K, is where the order's mean over the atoms falls under 0.25 for good.

Heated at 20 K/ps, the crystal lost its order at about 1080 K, and all its atoms flowed from about 1240 K. A perfect crystal with no surface superheats at this rate, so it would melt below where it flowed.



### The crystal beside its own melt

A second copy of the box was melted, and cooled to 920 K. That melt and the crystal were each followed there for 8 ps at zero pressure. The enthalpy is from the crystal at rest. Errors are from five blocks, and are doubled, since blocks so short are correlated.

|  | Enthalpy (meV/atom) | V (Å³/atom) |
| --- | --- | --- |
| Crystal | 264.2 ± 4.4 | 15.248 ± 0.248 |
| Melt | 308.8 ± 6.0 | 20.420 ± 0.196 |

So the heat of melting at that temperature is 308.8 − 264.2 = 45 ± 7 meV per atom, and the volume changes by 20.420/15.248 − 1 = 34%. A melt that is thick at that temperature may not have had time to settle, which those errors leave out.

A surface takes away the barrier to melting, so such a melt was stacked on a slab of the crystal 21.3 Å thick, cut across the a axis where that leaves the least dipole. That gave 1104 atoms, 36.8 Å long, with two interfaces of 524 Å². Copies settled for 4 ps at each temperature and then ran for 40 ps at zero pressure. Melting takes up heat and freezing gives it out, so the enthalpy shows which side grows. The table has it in meV per atom, from the mean of each run's first three values.

| Time (ps) | 740 K | 830 K | 920 K | 1020 K | 1110 K | 1200 K |
| --- | --- | --- | --- | --- | --- | --- |
| 1 | 2.3 | -2.3 | 1.8 | 1.5 | 0.4 | -6.2 |
| 3 | -0.9 | -1.6 | -0.6 | -4.1 | 0.9 | 3.3 |
| 5 | -1.3 | 3.9 | -1.2 | 2.6 | -1.3 | 3.0 |
| 7 | -5.3 | 8.0 | 1.9 | 1.9 | 0.1 | 10.0 |
| 9 | -5.9 | 1.2 | 0.0 | 8.2 | 1.3 | 8.0 |
| 11 | -8.3 | 1.1 | 4.5 | 5.5 | 3.9 | 8.4 |
| 13 | -6.1 | -1.7 | 7.2 | -1.0 | 2.5 | 7.8 |
| 15 | -9.1 | 1.9 | 10.3 | 2.5 | 11.8 | 13.7 |
| 17 | -9.0 | -3.1 | 9.7 | 4.6 | 8.5 | 12.0 |
| 19 | -10.8 | -2.5 | 5.1 | 8.1 | 9.7 | 11.4 |
| 21 | -10.0 | -2.2 | 11.4 | 12.4 | 14.5 | 19.1 |
| 23 | -12.6 | -0.1 | 10.0 | 11.0 | 18.3 | 14.1 |
| 25 | -14.5 | -0.6 | 9.1 | 10.1 | 16.8 | 18.9 |
| 27 | -12.2 | -2.3 | 10.5 | 13.0 | 13.9 | 13.9 |
| 29 | -13.6 | 1.9 | 6.1 | 11.1 | 10.2 | 17.8 |
| 31 | -16.0 | -2.6 | 7.5 | 16.7 | 9.5 | 14.1 |
| 33 | -12.2 | 0.8 | 12.0 | 19.2 | 8.6 | 17.4 |
| 35 | -13.9 | 2.4 | 8.8 | 18.7 | 8.2 | 17.1 |
| 37 | -14.3 | 1.0 | 13.8 | 18.5 | 18.1 | 19.9 |
| 39 | -10.3 | -2.7 | 10.4 | 20.0 | 11.3 | 27.1 |

The mean of the last three values, over the heat of melting of 45 meV per atom, is the run's rise, which is about the share of the box that melted between those times. It misses what melted sooner, so it can be small in a hot run whose slab has gone. Its error is from the scatter between successive values, taken 1.6 times since they are correlated. The table also gives the share of each element's atoms in the slab that ended within 1.5 Å of where they began, and the share of the melt's atoms within 0.7 Å of the crystal's lattice, carried on beyond its faces, at the start and at the end. A run melts if its rise is over 6% and over twice its error. If instead no element kept 30% of its places, its slab counts as gone, by melting while it settled, provided that a colder run melted. Otherwise it has only left its places, as sliding would do too. It grows if half the melt ends on the lattice, or if the enthalpy fell by 6% and the share on the lattice rose by 10 points, since a cold melt also gives out heat by relaxing.

| T (K) | Rise (%) | F kept (%) | Ti kept (%) | Co kept (%) | Sb kept (%) | Yb kept (%) | Au kept (%) | Melt on the lattice (%) | Verdict |
| --- | --- | --- | --- | --- | --- | --- | --- | --- | --- |
| 740 | -29 ± 5 | 55 | 76 | 69 | 69 | 88 | 44 | 6 to 10 | steady |
| 830 | 0 ± 7 | 28 | 44 | 25 | 44 | 81 | 25 | 10 to 4 | steady |
| 920 | 25 ± 7 | 8 | 11 | 0 | 0 | 25 | 19 | 6 to 5 | melts |
| 1020 | 43 ± 8 | 1 | 5 | 0 | 6 | 12 | 0 | 6 to 6 | melts |
| 1110 | 28 ± 8 | 1 | 0 | 0 | 0 | 0 | 0 | 4 to 6 | melts |
| 1200 | 48 ± 9 | 0 | 1 | 0 | 0 | 0 | 0 | 6 to 4 | melts |

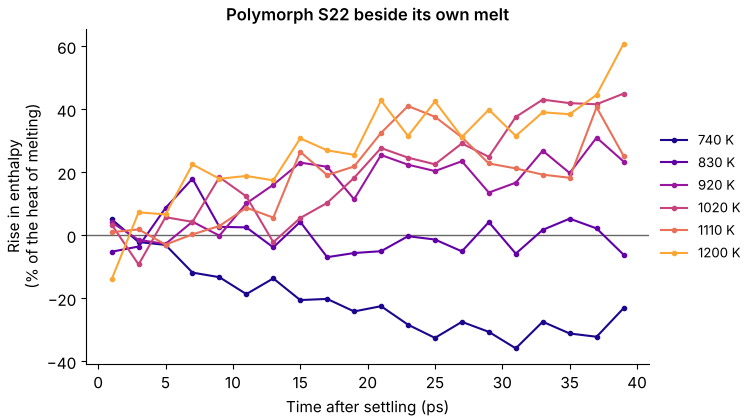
The enthalpy of a box of polymorph S22 and its melt against time, at 6 temperatures, from each run's start and as a share of the heat of melting. A rising line is melting, and a falling one is growth or a relaxing melt. A level line is a slab that neither melts nor grows, or one that has already gone.

Beside its own melt it melted from 920 K, and at 830 K did not clearly melt in 40 ps. It was never seen to grow, so the melting point may be well below 920 K, and below runs in which the slab stood. A complex crystal grows far more slowly than it melts, and a slab this thin can melt a little below the bulk. This is melting to a liquid of the same composition, and a real sample may first split into other compounds, which takes longer than any of these runs.

### Runs at fixed temperatures

Independent runs began from the crystal at rest. Each settled for 10 ps and was measured for 20 ps at zero pressure, and then ran for 20 ps in its mean cell with a weak thermostat, so that the vibrations are undisturbed. The temperatures were chosen from the runs above. The enthalpy is measured from the crystal at rest, and errors are from five blocks.

| T set (K) | T found (K) | Enthalpy (meV/atom) | V (Å³/atom) | a (Å) | b (Å) | c (Å) | α (°) | β (°) | γ (°) |
| --- | --- | --- | --- | --- | --- | --- | --- | --- | --- |
| 300 | 297 | 77.6 ± 0.5 | 14.030 ± 0.016 | 5.441 ± 0.005 | 11.505 ± 0.022 | 11.842 ± 0.009 | 61.77 ± 0.16 | 82.11 ± 0.05 | 82.81 ± 0.19 |
| 450 | 454 | 119.3 ± 1.2 | 14.267 ± 0.034 | 5.450 ± 0.014 | 11.640 ± 0.037 | 11.837 ± 0.017 | 62.15 ± 0.19 | 81.89 ± 0.13 | 83.46 ± 0.14 |
| 575 | 584 | 156.1 ± 1.9 | 14.430 ± 0.024 | 5.438 ± 0.007 | 11.828 ± 0.034 | 11.700 ± 0.020 | 63.41 ± 0.16 | 81.60 ± 0.22 | 82.59 ± 0.34 |
| 700 | 687 | 187.2 ± 2.9 | 14.803 ± 0.030 | 5.421 ± 0.017 | 12.072 ± 0.045 | 11.874 ± 0.031 | 62.92 ± 0.38 | 80.75 ± 0.31 | 82.25 ± 0.25 |
| 850 | 837 | 229.5 ± 1.3 | 15.062 ± 0.044 | 5.457 ± 0.009 | 12.185 ± 0.032 | 11.942 ± 0.031 | 61.36 ± 0.21 | 84.19 ± 0.51 | 86.60 ± 0.67 |

A run that is still changing shows a drift. These are successive tenths of each measured stretch, as the enthalpy in meV per atom and V in Å³ per atom.

| Tenth | 300 K | 450 K | 575 K | 700 K | 850 K |
| --- | --- | --- | --- | --- | --- |
| 1 | 75.3, 13.997 | 122.9, 14.178 | 162.3, 14.424 | 185.8, 14.722 | 233.0, 15.190 |
| 2 | 77.4, 14.046 | 118.1, 14.210 | 155.9, 14.317 | 186.4, 14.851 | 228.9, 15.071 |
| 3 | 80.8, 14.050 | 117.3, 14.260 | 150.5, 14.378 | 183.6, 14.918 | 227.2, 14.910 |
| 4 | 76.7, 14.127 | 112.5, 14.272 | 150.7, 14.380 | 179.3, 14.919 | 227.5, 15.048 |
| 5 | 76.4, 13.986 | 119.6, 14.354 | 159.5, 14.500 | 182.3, 14.784 | 225.0, 15.154 |
| 6 | 79.6, 14.049 | 118.1, 14.391 | 162.7, 14.403 | 186.8, 14.800 | 228.9, 15.248 |
| 7 | 81.0, 14.039 | 122.6, 14.392 | 157.4, 14.555 | 186.7, 14.800 | 238.4, 15.170 |
| 8 | 75.5, 13.942 | 122.0, 14.219 | 154.7, 14.447 | 183.8, 14.674 | 229.7, 14.818 |
| 9 | 76.5, 14.045 | 117.0, 14.097 | 152.0, 14.490 | 195.7, 14.774 | 230.0, 14.979 |
| 10 | 77.1, 14.019 | 122.5, 14.292 | 155.1, 14.408 | 201.2, 14.788 | 226.8, 15.032 |

Straight lines were put through the runs at 300, 450, 575 and 700 K. They take the two coldest runs, and further ones for as long as the framework stands, no element diffuses and the relaxed frame stays within 3 meV per atom of the coldest's (below). A line's slope is Σ (T − T̄) y / Σ (T − T̄)², where T is the temperature found and Σ (T − T̄)² = 85229 K². With y = ln V, the volume's expansion is 11.079/85229 = 130 ± 22 × 10⁻⁶/K. The same for a, b and c gives -10 ± 7, 121 ± 19 and -5 ± 27 × 10⁻⁶/K. With y the enthalpy in meV, the heat capacity is 23895/85229 = 0.2804 meV/K per atom, or 3.25 ± 0.08 k. The errors are from the blocks' errors, or from the points' scatter about the line where that is larger. These are means over that range with classical nuclei, and a classical harmonic crystal has exactly 3 k.

### Whether it survives

The last frame of each run was relaxed at 0 K, cell and all. A crystal that only vibrated returns to its starting energy, one that gathered defects ends above it, and an end below it is a lower structure or distortion that this box can hold. The framework counts as standing if the order's mean over the atoms is over 0.2 and some element's is over 0.3.

| T (K) | F order | Ti order | Co order | Sb order | Yb order | Au order | Mean order | Relaxed energy (meV/atom) | Relaxed V (Å³/atom) | Atoms off their sites |
| --- | --- | --- | --- | --- | --- | --- | --- | --- | --- | --- |
| 300 | 0.90 | 0.97 | 0.99 | 0.99 | 0.99 | 0.99 | 0.92 | 0.0 | 13.810 | 0 |
| 450 | 0.84 | 0.95 | 0.98 | 0.98 | 0.99 | 0.93 | 0.87 | -0.6 | 13.875 | 1 Au |
| 575 | 0.75 | 0.90 | 0.95 | 0.97 | 0.98 | 0.85 | 0.78 | 0.9 | 13.918 | 1 F, 2 Au |
| 700 | 0.65 | 0.81 | 0.94 | 0.95 | 0.95 | 0.73 | 0.69 | 1.2 | 13.853 | 10 F, 2 Ti, 4 Au |
| 850 | 0.57 | 0.84 | 0.95 | 0.93 | 0.96 | 0.81 | 0.64 | 4.1 | 13.928 | 39 F, 2 Ti, 3 Au |

The framework stood for 50 ps at 300, 450, 575, 700 and 850 K. Relaxed at 0 K, the last frame from 300 K returned to the starting structure. That from 450 K ended 0.6 meV per atom below the starting structure, with 1 atom more than 0.7 Å from any starting site of its element. That from 850 K ended 4.1 meV per atom above the starting structure, with 44 atoms more than 0.7 Å from any starting site of their element, and 575 and 700 K gave a higher state too. F changed place at 700 and 850 K without travelling far, whether by hops, by groups that turn or by a part that slid. Most Au atoms were at some time over 1 Å from their first site at 700 and 850 K, though no D was resolved. Wide swings, groups that turn or tilt, and a few hops can each do that.

### Thermal motion

The atoms' paths were followed over the last 40 ps of each run.

The mean squared displacement of F, in Å²:

| Time (ps) | 300 K | 450 K | 575 K | 700 K | 850 K |
| --- | --- | --- | --- | --- | --- |
| 0.05 | 0.051 | 0.078 | 0.100 | 0.123 | 0.151 |
| 0.10 | 0.098 | 0.149 | 0.195 | 0.242 | 0.304 |
| 0.15 | 0.128 | 0.197 | 0.263 | 0.332 | 0.423 |
| 0.25 | 0.152 | 0.235 | 0.329 | 0.433 | 0.566 |
| 0.45 | 0.150 | 0.229 | 0.340 | 0.494 | 0.652 |
| 0.75 | 0.147 | 0.227 | 0.339 | 0.515 | 0.689 |
| 1.35 | 0.134 | 0.218 | 0.337 | 0.515 | 0.713 |
| 2.30 | 0.139 | 0.214 | 0.333 | 0.526 | 0.791 |
| 4.00 | 0.139 | 0.216 | 0.341 | 0.550 | 0.884 |
| 6.00 | 0.135 | 0.215 | 0.352 | 0.576 | 0.962 |
| 8.00 | 0.138 | 0.221 | 0.339 | 0.589 | 1.070 |
| 10.00 | 0.137 | 0.219 | 0.328 | 0.621 | 1.098 |
| 12.00 | 0.139 | 0.230 | 0.344 | 0.603 | 1.181 |
| 14.00 | 0.139 | 0.221 | 0.331 | 0.636 | 1.246 |
| 16.00 | 0.125 | 0.225 | 0.357 | 0.656 | 1.262 |

The mean squared displacement of Ti, in Å²:

| Time (ps) | 300 K | 450 K | 575 K | 700 K | 850 K |
| --- | --- | --- | --- | --- | --- |
| 0.05 | 0.018 | 0.027 | 0.034 | 0.042 | 0.052 |
| 0.10 | 0.036 | 0.054 | 0.071 | 0.087 | 0.111 |
| 0.15 | 0.053 | 0.080 | 0.106 | 0.132 | 0.171 |
| 0.25 | 0.072 | 0.106 | 0.147 | 0.189 | 0.245 |
| 0.45 | 0.078 | 0.111 | 0.167 | 0.233 | 0.289 |
| 0.75 | 0.080 | 0.113 | 0.175 | 0.257 | 0.316 |
| 1.35 | 0.063 | 0.103 | 0.169 | 0.241 | 0.307 |
| 2.30 | 0.069 | 0.102 | 0.170 | 0.241 | 0.327 |
| 4.00 | 0.069 | 0.103 | 0.175 | 0.251 | 0.343 |
| 6.00 | 0.067 | 0.100 | 0.184 | 0.269 | 0.360 |
| 8.00 | 0.072 | 0.108 | 0.175 | 0.263 | 0.373 |
| 10.00 | 0.068 | 0.103 | 0.168 | 0.284 | 0.366 |
| 12.00 | 0.069 | 0.111 | 0.175 | 0.279 | 0.373 |
| 14.00 | 0.072 | 0.113 | 0.166 | 0.286 | 0.375 |
| 16.00 | 0.057 | 0.109 | 0.193 | 0.312 | 0.356 |

The mean squared displacement of Co, in Å²:

| Time (ps) | 300 K | 450 K | 575 K | 700 K | 850 K |
| --- | --- | --- | --- | --- | --- |
| 0.05 | 0.023 | 0.035 | 0.046 | 0.056 | 0.068 |
| 0.10 | 0.052 | 0.079 | 0.107 | 0.129 | 0.158 |
| 0.15 | 0.068 | 0.104 | 0.148 | 0.177 | 0.215 |
| 0.25 | 0.078 | 0.128 | 0.192 | 0.246 | 0.289 |
| 0.45 | 0.088 | 0.140 | 0.234 | 0.315 | 0.359 |
| 0.75 | 0.087 | 0.141 | 0.255 | 0.345 | 0.394 |
| 1.35 | 0.076 | 0.136 | 0.268 | 0.363 | 0.379 |
| 2.30 | 0.085 | 0.129 | 0.270 | 0.363 | 0.416 |
| 4.00 | 0.079 | 0.130 | 0.297 | 0.369 | 0.425 |
| 6.00 | 0.076 | 0.132 | 0.298 | 0.394 | 0.448 |
| 8.00 | 0.085 | 0.133 | 0.291 | 0.414 | 0.430 |
| 10.00 | 0.073 | 0.144 | 0.247 | 0.381 | 0.469 |
| 12.00 | 0.076 | 0.142 | 0.298 | 0.443 | 0.413 |
| 14.00 | 0.088 | 0.132 | 0.274 | 0.402 | 0.420 |
| 16.00 | 0.067 | 0.138 | 0.267 | 0.400 | 0.427 |

The mean squared displacement of Sb, in Å²:

| Time (ps) | 300 K | 450 K | 575 K | 700 K | 850 K |
| --- | --- | --- | --- | --- | --- |
| 0.05 | 0.010 | 0.015 | 0.020 | 0.025 | 0.029 |
| 0.10 | 0.029 | 0.042 | 0.055 | 0.069 | 0.082 |
| 0.15 | 0.054 | 0.079 | 0.104 | 0.133 | 0.158 |
| 0.25 | 0.093 | 0.136 | 0.184 | 0.247 | 0.303 |
| 0.45 | 0.111 | 0.158 | 0.217 | 0.336 | 0.449 |
| 0.75 | 0.085 | 0.125 | 0.182 | 0.305 | 0.446 |
| 1.35 | 0.096 | 0.142 | 0.200 | 0.294 | 0.424 |
| 2.30 | 0.097 | 0.123 | 0.190 | 0.278 | 0.462 |
| 4.00 | 0.084 | 0.124 | 0.195 | 0.296 | 0.472 |
| 6.00 | 0.095 | 0.120 | 0.202 | 0.279 | 0.484 |
| 8.00 | 0.093 | 0.131 | 0.180 | 0.312 | 0.538 |
| 10.00 | 0.091 | 0.139 | 0.176 | 0.300 | 0.485 |
| 12.00 | 0.093 | 0.142 | 0.209 | 0.278 | 0.491 |
| 14.00 | 0.086 | 0.141 | 0.163 | 0.287 | 0.471 |
| 16.00 | 0.075 | 0.157 | 0.191 | 0.363 | 0.514 |

The mean squared displacement of Yb, in Å²:

| Time (ps) | 300 K | 450 K | 575 K | 700 K | 850 K |
| --- | --- | --- | --- | --- | --- |
| 0.05 | 0.010 | 0.014 | 0.019 | 0.022 | 0.028 |
| 0.10 | 0.028 | 0.039 | 0.053 | 0.063 | 0.078 |
| 0.15 | 0.042 | 0.058 | 0.082 | 0.097 | 0.120 |
| 0.25 | 0.057 | 0.076 | 0.115 | 0.144 | 0.175 |
| 0.45 | 0.067 | 0.085 | 0.139 | 0.200 | 0.234 |
| 0.75 | 0.077 | 0.089 | 0.151 | 0.234 | 0.265 |
| 1.35 | 0.052 | 0.078 | 0.141 | 0.221 | 0.253 |
| 2.30 | 0.063 | 0.078 | 0.134 | 0.217 | 0.253 |
| 4.00 | 0.059 | 0.077 | 0.141 | 0.220 | 0.271 |
| 6.00 | 0.060 | 0.073 | 0.141 | 0.258 | 0.303 |
| 8.00 | 0.066 | 0.071 | 0.146 | 0.244 | 0.297 |
| 10.00 | 0.059 | 0.079 | 0.115 | 0.247 | 0.280 |
| 12.00 | 0.065 | 0.073 | 0.130 | 0.238 | 0.281 |
| 14.00 | 0.057 | 0.084 | 0.130 | 0.232 | 0.251 |
| 16.00 | 0.051 | 0.065 | 0.148 | 0.269 | 0.279 |

The mean squared displacement of Au, in Å²:

| Time (ps) | 300 K | 450 K | 575 K | 700 K | 850 K |
| --- | --- | --- | --- | --- | --- |
| 0.05 | 0.009 | 0.013 | 0.017 | 0.021 | 0.026 |
| 0.10 | 0.028 | 0.042 | 0.056 | 0.069 | 0.087 |
| 0.15 | 0.051 | 0.077 | 0.102 | 0.128 | 0.164 |
| 0.25 | 0.089 | 0.134 | 0.183 | 0.238 | 0.316 |
| 0.45 | 0.098 | 0.156 | 0.236 | 0.347 | 0.509 |
| 0.75 | 0.074 | 0.125 | 0.206 | 0.355 | 0.579 |
| 1.35 | 0.068 | 0.129 | 0.226 | 0.369 | 0.666 |
| 2.30 | 0.073 | 0.136 | 0.260 | 0.412 | 0.863 |
| 4.00 | 0.082 | 0.139 | 0.291 | 0.495 | 1.093 |
| 6.00 | 0.066 | 0.136 | 0.301 | 0.551 | 1.295 |
| 8.00 | 0.074 | 0.137 | 0.319 | 0.549 | 1.479 |
| 10.00 | 0.069 | 0.134 | 0.379 | 0.556 | 1.686 |
| 12.00 | 0.076 | 0.157 | 0.398 | 0.605 | 1.887 |
| 14.00 | 0.072 | 0.166 | 0.468 | 0.680 | 1.939 |
| 16.00 | 0.061 | 0.132 | 0.449 | 0.578 | 2.100 |

U is the variance of an atom's position along one direction, for the atoms that kept to one site, with their mean position over each picosecond within 1 Å of it, and B = 8π²U is the thermal factor that diffraction would measure. Their errors are from the scatter among copies of one site, and from how far the run was off its temperature, and are doubled, since the copies don't move independently. The counts and the furthest move compare an atom's mean position in the last picosecond with that in the first, so they leave out vibration and fast turning. D is a sixth of the slope of the mean squared displacement, between a tenth and four tenths of the run. It is resolved if it's over three times its error, from resampling the atoms, and ten atoms went beyond 2 Å, or if it's over twice its error and five went beyond 6 Å. The element then diffuses if two went beyond 6 Å, and otherwise D is an upper limit. Short of that, it changes place if any atom went beyond 2 Å, and strays if over a quarter of its atoms didn't keep to one site. Otherwise it vibrates, off its site if half its atoms ended over 0.5 Å from any.

| T (K) | Element | Atoms | Kept one site | Median from a site (Å) | U (Å²) | B (Å²) | Over 2 Å | Over 6 Å | Furthest (Å) | D (cm²/s) | Verdict |
| --- | --- | --- | --- | --- | --- | --- | --- | --- | --- | --- | --- |
| 300 | F | 288 | 288 | 0.09 | 0.0226 ± 0.0005 | 1.78 ± 0.04 | 0 | 0 | 0.4 | not resolved | vibrates |
| 300 | Ti | 48 | 48 | 0.07 | 0.0112 ± 0.0003 | 0.89 ± 0.02 | 0 | 0 | 0.2 | not resolved | vibrates |
| 300 | Co | 8 | 8 | 0.06 | 0.0127 ± 0.0006 | 1.00 ± 0.05 | 0 | 0 | 0.2 | not resolved | vibrates |
| 300 | Sb | 8 | 8 | 0.07 | 0.0140 ± 0.0007 | 1.11 ± 0.06 | 0 | 0 | 0.2 | not resolved | vibrates |
| 300 | Yb | 8 | 8 | 0.07 | 0.0098 ± 0.0005 | 0.77 ± 0.04 | 0 | 0 | 0.1 | not resolved | vibrates |
| 300 | Au | 8 | 8 | 0.08 | 0.0121 ± 0.0006 | 0.95 ± 0.05 | 0 | 0 | 0.1 | not resolved | vibrates |
| 450 | F | 288 | 288 | 0.16 | 0.0359 ± 0.0009 | 2.84 ± 0.07 | 0 | 0 | 0.6 | not resolved | vibrates |
| 450 | Ti | 48 | 48 | 0.12 | 0.0171 ± 0.0008 | 1.35 ± 0.06 | 0 | 0 | 0.5 | not resolved | vibrates |
| 450 | Co | 8 | 8 | 0.15 | 0.0220 ± 0.0032 | 1.74 ± 0.26 | 0 | 0 | 0.2 | not resolved | vibrates |
| 450 | Sb | 8 | 8 | 0.15 | 0.0213 ± 0.0021 | 1.68 ± 0.16 | 0 | 0 | 0.2 | not resolved | vibrates |
| 450 | Yb | 8 | 8 | 0.09 | 0.0129 ± 0.0007 | 1.02 ± 0.05 | 0 | 0 | 0.2 | not resolved | vibrates |
| 450 | Au | 8 | 7 | 0.12 | 0.0183 ± 0.0020 | 1.45 ± 0.16 | 0 | 0 | 1.8 | not resolved | vibrates |
| 575 | F | 288 | 276 | 0.30 | 0.0561 ± 0.0021 | 4.43 ± 0.16 | 0 | 0 | 1.4 | not resolved | vibrates |
| 575 | Ti | 48 | 48 | 0.26 | 0.0295 ± 0.0016 | 2.33 ± 0.13 | 0 | 0 | 1.0 | not resolved | vibrates |
| 575 | Co | 8 | 6 | 0.40 | 0.0463 ± 0.0154 | 3.65 ± 1.22 | 0 | 0 | 1.1 | not resolved | vibrates |
| 575 | Sb | 8 | 8 | 0.32 | 0.0329 ± 0.0041 | 2.60 ± 0.32 | 0 | 0 | 0.8 | not resolved | vibrates |
| 575 | Yb | 8 | 8 | 0.13 | 0.0233 ± 0.0015 | 1.84 ± 0.12 | 0 | 0 | 0.4 | not resolved | vibrates |
| 575 | Au | 8 | 6 | 0.29 | 0.0290 ± 0.0025 | 2.29 ± 0.19 | 0 | 0 | 1.8 | not resolved | vibrates |
| 700 | F | 288 | 227 | 0.32 | 0.0736 ± 0.0030 | 5.81 ± 0.24 | 20 | 0 | 3.6 | at most 1.35e-7 ± 3.57e-8 | changes place |
| 700 | Ti | 48 | 46 | 0.27 | 0.0413 ± 0.0030 | 3.26 ± 0.24 | 0 | 0 | 1.6 | not resolved | vibrates |
| 700 | Co | 8 | 8 | 0.31 | 0.0636 ± 0.0094 | 5.02 ± 0.74 | 0 | 0 | 0.8 | not resolved | vibrates |
| 700 | Sb | 8 | 8 | 0.43 | 0.0499 ± 0.0049 | 3.94 ± 0.38 | 0 | 0 | 0.5 | not resolved | vibrates |
| 700 | Yb | 8 | 7 | 0.30 | 0.0395 ± 0.0059 | 3.12 ± 0.47 | 0 | 0 | 0.4 | not resolved | vibrates |
| 700 | Au | 8 | 3 | 0.66 | none | none | 1 | 0 | 2.1 | not resolved | changes place |
| 850 | F | 288 | 171 | 0.38 | 0.0872 ± 0.0035 | 6.88 ± 0.27 | 40 | 0 | 3.9 | at most 5.40e-7 ± 1.01e-7 | changes place |
| 850 | Ti | 48 | 43 | 0.26 | 0.0517 ± 0.0031 | 4.08 ± 0.25 | 0 | 0 | 1.3 | not resolved | vibrates |
| 850 | Co | 8 | 7 | 0.26 | 0.0650 ± 0.0168 | 5.13 ± 1.32 | 0 | 0 | 0.5 | not resolved | vibrates |
| 850 | Sb | 8 | 7 | 0.31 | 0.0739 ± 0.0073 | 5.83 ± 0.58 | 0 | 0 | 0.6 | not resolved | vibrates |
| 850 | Yb | 8 | 8 | 0.32 | 0.0472 ± 0.0045 | 3.73 ± 0.35 | 0 | 0 | 0.5 | not resolved | vibrates |
| 850 | Au | 8 | 1 | 0.52 | none | none | 2 | 0 | 3.5 | not resolved | changes place |

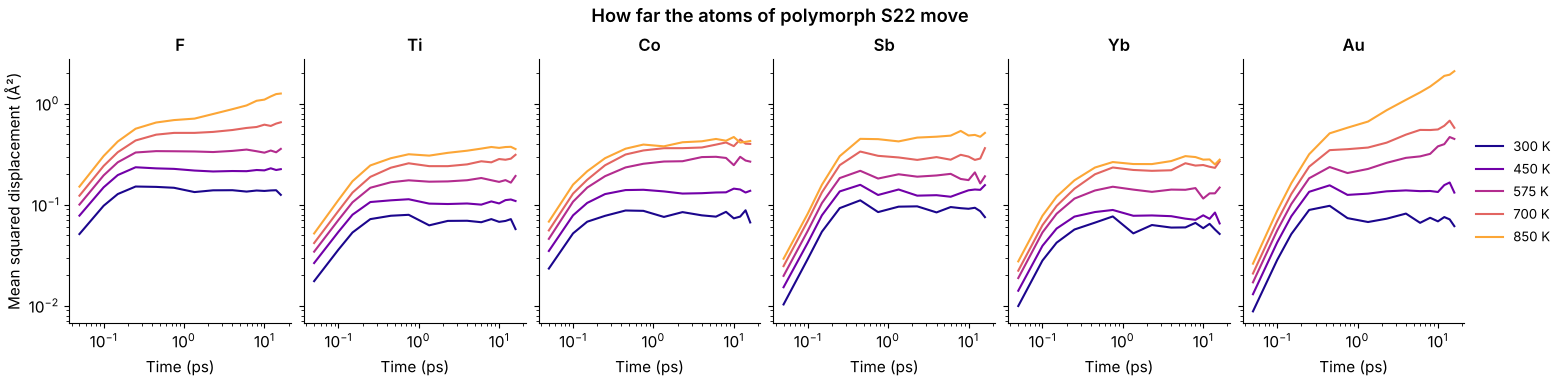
Each element's mean squared displacement against time in polymorph S22, with no defects put in. A level line is bounded motion, such as vibration or a group's turning, and one that keeps rising is hopping, diffusion or the sliding of layers or chains.

### Radial distributions

g(r) is the density of one element's atoms at a distance r from another's, over their mean density. It was gathered in the mean cell in steps of 0.05 Å, and is printed in steps of 0.1 Å from the first that isn't empty.

At 300 K:

| r (Å) | F–F | F–Ti | F–Co | F–Sb | F–Yb | F–Au | Ti–Ti | Ti–Co | Ti–Sb | Ti–Yb | Ti–Au | Co–Co | Co–Sb | Co–Yb | Co–Au | Sb–Sb | Sb–Yb | Sb–Au | Yb–Yb | Yb–Au | Au–Au |
| --- | --- | --- | --- | --- | --- | --- | --- | --- | --- | --- | --- | --- | --- | --- | --- | --- | --- | --- | --- | --- | --- |
| 1.65 | 0 | 0.75 | 0 | 0 | 0 | 0 | 0 | 0 | 0 | 0 | 0 | 0 | 0 | 0 | 0 | 0 | 0 | 0 | 0 | 0 | 0 |
| 1.75 | 0 | 6.30 | 0.01 | 0.31 | 0 | 0 | 0 | 0 | 0 | 0 | 0 | 0 | 0 | 0 | 0 | 0 | 0 | 0 | 0 | 0 | 0 |
| 1.85 | 0 | 8.10 | 1.24 | 14.86 | 0 | 0 | 0 | 0 | 0 | 0 | 0 | 0 | 0 | 0 | 0 | 0 | 0 | 0 | 0 | 0 | 0 |
| 1.95 | 0 | 6.22 | 5.87 | 8.61 | 0 | 0.70 | 0 | 0 | 0 | 0 | 0 | 0 | 0 | 0 | 0 | 0 | 0 | 0 | 0 | 0 | 0 |
| 2.05 | 0 | 1.90 | 5.91 | 0.27 | 1.52 | 6.05 | 0 | 0 | 0 | 0 | 0 | 0 | 0 | 0 | 0 | 0 | 0 | 0 | 0 | 0 | 0 |
| 2.15 | 0 | 0.74 | 4.20 | 0 | 7.45 | 4.91 | 0 | 0 | 0 | 0 | 0 | 0 | 0 | 0 | 0 | 0 | 0 | 0 | 0 | 0 | 0 |
| 2.25 | 0.03 | 0.24 | 1.73 | 0 | 7.74 | 1.15 | 0 | 0 | 0 | 0 | 0 | 0 | 0 | 0 | 0 | 0 | 0 | 0 | 0 | 0 | 0 |
| 2.35 | 0.21 | 0.05 | 0.55 | 0 | 3.64 | 0.19 | 0 | 0 | 0 | 0 | 0 | 0 | 0 | 0 | 0 | 0 | 0 | 0 | 0 | 0 | 0 |
| 2.45 | 1.02 | 0 | 0.26 | 0 | 1.39 | 0.36 | 0 | 0 | 0 | 0 | 0 | 0 | 0 | 0 | 0 | 0 | 0 | 0 | 0 | 0 | 0 |
| 2.55 | 2.89 | 0 | 0.12 | 0 | 0.56 | 0.70 | 0 | 0 | 0 | 0 | 0 | 0 | 0 | 0 | 0 | 0 | 0 | 0 | 0 | 0 | 0 |
| 2.65 | 3.80 | 0 | 0.07 | 0 | 0.20 | 0.48 | 0 | 0 | 0 | 0 | 0 | 0 | 0 | 0 | 0 | 0 | 0 | 0 | 0 | 0 | 0 |
| 2.75 | 3.05 | 0 | 0.02 | 0 | 0.06 | 0.29 | 0 | 0 | 0 | 0 | 0 | 0 | 0 | 0 | 0 | 0 | 0 | 0 | 0 | 0 | 0 |
| 2.85 | 2.01 | 0 | 0.01 | 0 | 0.03 | 0.12 | 0 | 0 | 0 | 0 | 0 | 0 | 0 | 0 | 0 | 0 | 0 | 0 | 0 | 0 | 0 |
| 2.95 | 1.46 | 0 | 0 | 0 | 0 | 0.09 | 0 | 0 | 0 | 0 | 0 | 0 | 0 | 0 | 0 | 0 | 0 | 0 | 0 | 0 | 0 |
| 3.05 | 1.15 | 0.02 | 0.01 | 0 | 0 | 0.07 | 0.13 | 0 | 0 | 0 | 0 | 0 | 0 | 0 | 0 | 0 | 0 | 0 | 0 | 0 | 0 |
| 3.15 | 0.97 | 0.07 | 0.01 | 0.02 | 0 | 0.10 | 1.57 | 0 | 0 | 0 | 0 | 0 | 0 | 0 | 0 | 0 | 0 | 0 | 0 | 0 | 0 |
| 3.25 | 0.80 | 0.26 | 0.04 | 0.07 | 0 | 0.25 | 1.03 | 0 | 0 | 0 | 0 | 0 | 0 | 0 | 0 | 0 | 0 | 0 | 0 | 0 | 0 |
| 3.35 | 0.63 | 0.56 | 0.16 | 0.28 | 0 | 0.28 | 0.08 | 0 | 0 | 0 | 0 | 0 | 0 | 0 | 0 | 0 | 0 | 0 | 0 | 0 | 0 |
| 3.45 | 0.58 | 0.93 | 0.50 | 0.59 | 0.01 | 0.45 | 0 | 0.05 | 0 | 0 | 0.13 | 0 | 0 | 0 | 0 | 0 | 0 | 0 | 0 | 0 | 0 |
| 3.55 | 0.54 | 1.15 | 0.85 | 0.82 | 0.08 | 0.81 | 0.17 | 0.61 | 0 | 0 | 0.61 | 0 | 0 | 0 | 0 | 0 | 0 | 0 | 0 | 0 | 0 |
| 3.65 | 0.78 | 1.22 | 1.47 | 1.05 | 0.40 | 1.16 | 1.73 | 5.06 | 0 | 0 | 2.53 | 0 | 1.24 | 0 | 0 | 0 | 0 | 0 | 0 | 0 | 0 |
| 3.75 | 0.96 | 1.28 | 2.02 | 1.45 | 1.03 | 1.62 | 3.68 | 9.46 | 0 | 0.30 | 7.11 | 0 | 11.89 | 0 | 0 | 0 | 0 | 0 | 0 | 0 | 0 |
| 3.85 | 0.71 | 1.30 | 2.37 | 1.72 | 1.89 | 1.88 | 1.95 | 6.64 | 0 | 5.51 | 10.83 | 0 | 30.48 | 0 | 0 | 0 | 0.17 | 0 | 0 | 0 | 0 |
| 3.95 | 0.59 | 1.42 | 2.19 | 1.71 | 2.55 | 1.84 | 0.44 | 1.63 | 0 | 15.18 | 6.25 | 0 | 20.84 | 0 | 0 | 0 | 3.62 | 0 | 0 | 0 | 0 |
| 4.05 | 0.63 | 1.45 | 1.69 | 1.24 | 2.44 | 1.61 | 0.10 | 0.43 | 0.01 | 11.70 | 1.41 | 0 | 3.86 | 0 | 0 | 0 | 11.48 | 0 | 0 | 0 | 0 |
| 4.15 | 0.70 | 1.37 | 1.38 | 0.83 | 1.92 | 1.22 | 0.29 | 0.12 | 0.06 | 3.67 | 0.25 | 0 | 0.15 | 0 | 0 | 0 | 9.80 | 0 | 0 | 0 | 0 |
| 4.25 | 0.75 | 1.26 | 1.18 | 1.01 | 1.39 | 0.88 | 0.69 | 0.04 | 0.27 | 1.00 | 0 | 0 | 0.07 | 0 | 0 | 0 | 4.71 | 0 | 0 | 0 | 0 |
| 4.35 | 0.78 | 1.22 | 1.32 | 1.32 | 1.13 | 1.01 | 0.86 | 0.03 | 0.83 | 0.16 | 0 | 0 | 0 | 0 | 0 | 0 | 0.54 | 0 | 0 | 0 | 0 |
| 4.45 | 0.80 | 1.36 | 1.45 | 1.51 | 1.22 | 1.41 | 0.89 | 0.03 | 1.24 | 0.01 | 0.01 | 0 | 0 | 0 | 0 | 0 | 0.13 | 0 | 0 | 0 | 0 |
| 4.55 | 0.88 | 1.49 | 1.69 | 1.42 | 1.60 | 1.78 | 0.91 | 0.27 | 1.10 | 0 | 0.03 | 0 | 0 | 0 | 0 | 0 | 0 | 0 | 0 | 0 | 0 |
| 4.65 | 0.97 | 1.45 | 1.57 | 1.11 | 2.03 | 1.59 | 0.89 | 0.59 | 0.69 | 0 | 0.11 | 0 | 0 | 0 | 0 | 0 | 0 | 0 | 0 | 0 | 0 |
| 4.75 | 1.03 | 1.19 | 1.25 | 0.90 | 2.05 | 1.18 | 0.65 | 1.24 | 0.74 | 0.01 | 0.34 | 0 | 0 | 0 | 0 | 0 | 0 | 0 | 0 | 0 | 0 |
| 4.85 | 1.12 | 0.95 | 0.78 | 0.77 | 1.61 | 0.78 | 0.39 | 0.85 | 1.09 | 0.01 | 0.63 | 0 | 0 | 0 | 0 | 0 | 0 | 0 | 0 | 0 | 0 |
| 4.95 | 1.20 | 0.78 | 0.44 | 0.62 | 0.91 | 0.63 | 0.43 | 0.59 | 1.83 | 0.13 | 0.80 | 0 | 0 | 0 | 0 | 0 | 0 | 0 | 0 | 0 | 0 |
| 5.05 | 1.30 | 0.67 | 0.32 | 0.59 | 0.52 | 0.55 | 0.87 | 0.19 | 2.53 | 0.45 | 0.92 | 0 | 0 | 0 | 0 | 0 | 0 | 0 | 0 | 0 | 0 |
| 5.15 | 1.39 | 0.58 | 0.24 | 0.64 | 0.29 | 0.49 | 1.52 | 0.16 | 2.93 | 0.93 | 1.13 | 0.38 | 0 | 0 | 0 | 0.58 | 0 | 0.05 | 0.48 | 0 | 0.19 |
| 5.25 | 1.42 | 0.51 | 0.33 | 0.77 | 0.15 | 0.55 | 2.44 | 0.40 | 3.07 | 0.83 | 1.04 | 2.14 | 0 | 0 | 0 | 2.88 | 0 | 0.09 | 3.25 | 0 | 2.22 |

At 450 K:

| r (Å) | F–F | F–Ti | F–Co | F–Sb | F–Yb | F–Au | Ti–Ti | Ti–Co | Ti–Sb | Ti–Yb | Ti–Au | Co–Co | Co–Sb | Co–Yb | Co–Au | Sb–Sb | Sb–Yb | Sb–Au | Yb–Yb | Yb–Au | Au–Au |
| --- | --- | --- | --- | --- | --- | --- | --- | --- | --- | --- | --- | --- | --- | --- | --- | --- | --- | --- | --- | --- | --- |
| 1.65 | 0 | 1.13 | 0 | 0 | 0 | 0 | 0 | 0 | 0 | 0 | 0 | 0 | 0 | 0 | 0 | 0 | 0 | 0 | 0 | 0 | 0 |
| 1.75 | 0 | 6.56 | 0.07 | 0.88 | 0 | 0 | 0 | 0 | 0 | 0 | 0 | 0 | 0 | 0 | 0 | 0 | 0 | 0 | 0 | 0 | 0 |
| 1.85 | 0 | 7.36 | 1.70 | 14.44 | 0 | 0.01 | 0 | 0 | 0 | 0 | 0 | 0 | 0 | 0 | 0 | 0 | 0 | 0 | 0 | 0 | 0 |
| 1.95 | 0 | 6.10 | 5.56 | 8.42 | 0.07 | 1.35 | 0 | 0 | 0 | 0 | 0 | 0 | 0 | 0 | 0 | 0 | 0 | 0 | 0 | 0 | 0 |
| 2.05 | 0 | 2.28 | 5.80 | 0.68 | 1.83 | 5.18 | 0 | 0 | 0 | 0 | 0 | 0 | 0 | 0 | 0 | 0 | 0 | 0 | 0 | 0 | 0 |
| 2.15 | 0 | 0.78 | 3.44 | 0.02 | 7.54 | 4.10 | 0 | 0 | 0 | 0 | 0 | 0 | 0 | 0 | 0 | 0 | 0 | 0 | 0 | 0 | 0 |
| 2.25 | 0.05 | 0.30 | 1.74 | 0 | 6.85 | 1.44 | 0 | 0 | 0 | 0 | 0 | 0 | 0 | 0 | 0 | 0 | 0 | 0 | 0 | 0 | 0 |
| 2.35 | 0.34 | 0.10 | 0.66 | 0 | 3.66 | 0.36 | 0 | 0 | 0 | 0 | 0 | 0 | 0 | 0 | 0 | 0 | 0 | 0 | 0 | 0 | 0 |
| 2.45 | 1.32 | 0.03 | 0.28 | 0 | 1.66 | 0.36 | 0 | 0 | 0 | 0 | 0 | 0 | 0 | 0 | 0 | 0 | 0 | 0 | 0 | 0 | 0 |
| 2.55 | 2.74 | 0.01 | 0.18 | 0 | 0.67 | 0.39 | 0 | 0 | 0 | 0 | 0 | 0 | 0 | 0 | 0 | 0 | 0 | 0 | 0 | 0 | 0 |
| 2.65 | 3.48 | 0 | 0.12 | 0 | 0.28 | 0.50 | 0 | 0 | 0 | 0 | 0 | 0 | 0 | 0 | 0 | 0 | 0 | 0 | 0 | 0 | 0 |
| 2.75 | 2.86 | 0 | 0.10 | 0 | 0.13 | 0.38 | 0 | 0 | 0 | 0 | 0 | 0 | 0 | 0 | 0 | 0 | 0 | 0 | 0 | 0 | 0 |
| 2.85 | 2.08 | 0 | 0.13 | 0 | 0.04 | 0.31 | 0 | 0 | 0 | 0 | 0 | 0 | 0 | 0 | 0 | 0 | 0 | 0 | 0 | 0 | 0 |
| 2.95 | 1.42 | 0 | 0.02 | 0 | 0.03 | 0.27 | 0 | 0 | 0 | 0 | 0 | 0 | 0 | 0 | 0 | 0 | 0 | 0 | 0 | 0 | 0 |
| 3.05 | 1.12 | 0.02 | 0.09 | 0.01 | 0.03 | 0.27 | 0.30 | 0 | 0 | 0 | 0 | 0 | 0 | 0 | 0 | 0 | 0 | 0 | 0 | 0 | 0 |
| 3.15 | 0.93 | 0.08 | 0.15 | 0.03 | 0.01 | 0.34 | 1.40 | 0 | 0 | 0 | 0.06 | 0 | 0 | 0 | 0 | 0 | 0 | 0 | 0 | 0 | 0 |
| 3.25 | 0.79 | 0.23 | 0.20 | 0.05 | 0 | 0.41 | 0.98 | 0.04 | 0 | 0 | 0.16 | 0 | 0 | 0 | 0 | 0 | 0 | 0 | 0 | 0 | 0 |
| 3.35 | 0.70 | 0.49 | 0.35 | 0.18 | 0.03 | 0.49 | 0.16 | 0.08 | 0 | 0 | 0.56 | 0 | 0 | 0 | 0 | 0 | 0 | 0 | 0 | 0 | 0 |
| 3.45 | 0.59 | 0.77 | 0.55 | 0.52 | 0.06 | 0.62 | 0.04 | 0.38 | 0 | 0 | 0.95 | 0 | 0 | 0 | 0 | 0 | 0 | 0 | 0 | 0 | 0 |
| 3.55 | 0.60 | 1.06 | 0.86 | 0.72 | 0.21 | 0.75 | 0.30 | 1.73 | 0 | 0 | 1.45 | 0 | 0.21 | 0 | 0 | 0 | 0 | 0 | 0 | 0 | 0 |
| 3.65 | 0.83 | 1.24 | 1.29 | 0.95 | 0.52 | 1.10 | 1.59 | 5.23 | 0 | 0.03 | 2.68 | 0 | 3.61 | 0 | 0 | 0 | 0 | 0 | 0 | 0 | 0 |
| 3.75 | 0.95 | 1.29 | 1.64 | 1.32 | 1.11 | 1.39 | 2.80 | 7.33 | 0 | 0.89 | 6.07 | 0 | 13.21 | 0 | 0 | 0 | 0 | 0 | 0 | 0 | 0 |
| 3.85 | 0.77 | 1.38 | 1.92 | 1.56 | 1.65 | 1.56 | 2.21 | 5.32 | 0 | 5.82 | 7.90 | 0 | 23.77 | 0 | 0 | 0 | 0.79 | 0 | 0 | 0 | 0 |
| 3.95 | 0.65 | 1.37 | 2.05 | 1.56 | 2.15 | 1.56 | 0.82 | 2.07 | 0 | 12.70 | 5.57 | 0 | 19.90 | 0 | 0 | 0 | 4.26 | 0 | 0 | 0 | 0 |
| 4.05 | 0.67 | 1.38 | 1.85 | 1.33 | 2.05 | 1.33 | 0.31 | 0.71 | 0 | 11.95 | 2.25 | 0 | 6.95 | 0 | 0 | 0 | 8.10 | 0 | 0 | 0 | 0 |
| 4.15 | 0.70 | 1.36 | 1.57 | 1.13 | 1.94 | 1.13 | 0.15 | 0.42 | 0.06 | 5.02 | 0.58 | 0 | 1.45 | 0 | 0 | 0 | 9.26 | 0 | 0 | 0 | 0 |
| 4.25 | 0.74 | 1.34 | 1.44 | 1.19 | 1.52 | 1.06 | 0.36 | 0.34 | 0.07 | 1.25 | 0.19 | 0 | 0.29 | 0 | 0 | 0 | 5.14 | 0 | 0 | 0 | 0 |
| 4.35 | 0.75 | 1.37 | 1.45 | 1.32 | 1.41 | 1.21 | 0.65 | 0.24 | 0.41 | 0.31 | 0.14 | 0 | 0.07 | 0 | 0 | 0 | 1.87 | 0 | 0 | 0 | 0 |
| 4.45 | 0.79 | 1.41 | 1.51 | 1.36 | 1.44 | 1.46 | 1.01 | 0.23 | 0.74 | 0.02 | 0.29 | 0 | 0 | 0 | 0 | 0 | 0.53 | 0 | 0 | 0 | 0 |
| 4.55 | 0.88 | 1.46 | 1.52 | 1.22 | 1.75 | 1.54 | 0.96 | 0.34 | 1.04 | 0.03 | 0.26 | 0 | 0 | 0 | 0 | 0 | 0.57 | 0 | 0 | 0 | 0 |
| 4.65 | 0.96 | 1.38 | 1.46 | 1.14 | 1.89 | 1.39 | 0.99 | 0.48 | 0.94 | 0 | 0.45 | 0 | 0 | 0 | 0 | 0 | 0.06 | 0 | 0 | 0 | 0 |
| 4.75 | 1.01 | 1.16 | 1.10 | 0.99 | 1.92 | 1.22 | 0.68 | 0.60 | 1.01 | 0.01 | 0.71 | 0 | 0 | 0 | 0 | 0 | 0 | 0.06 | 0 | 0 | 0 |
| 4.85 | 1.12 | 0.95 | 0.87 | 0.85 | 1.48 | 0.85 | 0.59 | 0.89 | 1.31 | 0.06 | 0.58 | 0 | 0 | 0 | 0 | 0 | 0 | 0 | 0 | 0 | 0 |
| 4.95 | 1.21 | 0.77 | 0.55 | 0.64 | 1.03 | 0.71 | 0.65 | 0.67 | 1.78 | 0.14 | 0.73 | 0.11 | 0 | 0 | 0 | 0.21 | 0 | 0.21 | 0 | 0 | 0.11 |
| 5.05 | 1.28 | 0.65 | 0.40 | 0.68 | 0.62 | 0.62 | 0.89 | 0.56 | 2.31 | 0.40 | 0.90 | 0.10 | 0 | 0 | 0 | 0.72 | 0 | 0.46 | 0.20 | 0 | 0.51 |
| 5.15 | 1.33 | 0.59 | 0.32 | 0.70 | 0.36 | 0.61 | 1.71 | 0.42 | 2.78 | 0.61 | 0.94 | 0.59 | 0 | 0 | 0 | 1.37 | 0 | 0.54 | 0.49 | 0.05 | 1.38 |
| 5.25 | 1.36 | 0.58 | 0.44 | 0.75 | 0.24 | 0.71 | 2.40 | 0.60 | 3.04 | 0.73 | 0.86 | 3.49 | 0 | 0 | 0 | 3.69 | 0 | 0.52 | 3.77 | 0.09 | 3.22 |

At 575 K:

| r (Å) | F–F | F–Ti | F–Co | F–Sb | F–Yb | F–Au | Ti–Ti | Ti–Co | Ti–Sb | Ti–Yb | Ti–Au | Co–Co | Co–Sb | Co–Yb | Co–Au | Sb–Sb | Sb–Yb | Sb–Au | Yb–Yb | Yb–Au | Au–Au |
| --- | --- | --- | --- | --- | --- | --- | --- | --- | --- | --- | --- | --- | --- | --- | --- | --- | --- | --- | --- | --- | --- |
| 1.65 | 0 | 1.20 | 0 | 0 | 0 | 0 | 0 | 0 | 0 | 0 | 0 | 0 | 0 | 0 | 0 | 0 | 0 | 0 | 0 | 0 | 0 |
| 1.75 | 0 | 6.64 | 0.09 | 1.27 | 0 | 0 | 0 | 0 | 0 | 0 | 0 | 0 | 0 | 0 | 0 | 0 | 0 | 0 | 0 | 0 | 0 |
| 1.85 | 0 | 7.40 | 2.02 | 13.75 | 0 | 0.04 | 0 | 0 | 0 | 0 | 0 | 0 | 0 | 0 | 0 | 0 | 0 | 0 | 0 | 0 | 0 |
| 1.95 | 0 | 5.76 | 5.86 | 8.53 | 0.07 | 1.97 | 0 | 0 | 0 | 0 | 0 | 0 | 0 | 0 | 0 | 0 | 0 | 0 | 0 | 0 | 0 |
| 2.05 | 0 | 2.53 | 5.37 | 1.06 | 2.31 | 4.71 | 0 | 0 | 0 | 0 | 0 | 0 | 0 | 0 | 0 | 0 | 0 | 0 | 0 | 0 | 0 |
| 2.15 | 0 | 0.87 | 3.22 | 0.03 | 6.90 | 3.63 | 0 | 0 | 0 | 0 | 0 | 0 | 0 | 0 | 0 | 0 | 0 | 0 | 0 | 0 | 0 |
| 2.25 | 0.09 | 0.30 | 1.42 | 0 | 6.63 | 1.45 | 0 | 0 | 0 | 0 | 0 | 0 | 0 | 0 | 0 | 0 | 0 | 0 | 0 | 0 | 0 |
| 2.35 | 0.48 | 0.08 | 0.53 | 0 | 3.72 | 0.51 | 0 | 0 | 0 | 0 | 0 | 0 | 0 | 0 | 0 | 0 | 0 | 0 | 0 | 0 | 0 |
| 2.45 | 1.41 | 0.04 | 0.29 | 0 | 1.58 | 0.29 | 0 | 0 | 0 | 0 | 0 | 0 | 0 | 0 | 0 | 0 | 0 | 0 | 0 | 0 | 0 |
| 2.55 | 2.66 | 0.02 | 0.22 | 0 | 0.70 | 0.41 | 0 | 0 | 0 | 0 | 0 | 0 | 0 | 0 | 0 | 0 | 0 | 0 | 0 | 0 | 0 |
| 2.65 | 3.18 | 0 | 0.11 | 0 | 0.43 | 0.41 | 0 | 0 | 0 | 0 | 0 | 0 | 0 | 0 | 0 | 0 | 0 | 0 | 0 | 0 | 0 |
| 2.75 | 2.81 | 0.01 | 0.15 | 0 | 0.21 | 0.42 | 0 | 0 | 0 | 0 | 0 | 0 | 0 | 0 | 0 | 0 | 0 | 0 | 0 | 0 | 0 |
| 2.85 | 2.04 | 0.01 | 0.12 | 0 | 0.14 | 0.45 | 0 | 0 | 0 | 0 | 0 | 0 | 0 | 0 | 0 | 0 | 0 | 0 | 0 | 0 | 0 |
| 2.95 | 1.48 | 0.01 | 0.11 | 0 | 0.06 | 0.50 | 0 | 0.03 | 0 | 0 | 0 | 0 | 0 | 0 | 0 | 0 | 0 | 0 | 0 | 0 | 0 |
| 3.05 | 1.11 | 0.02 | 0.19 | 0 | 0.06 | 0.39 | 0.30 | 0.19 | 0 | 0 | 0 | 0 | 0 | 0 | 0 | 0 | 0 | 0 | 0 | 0 | 0 |
| 3.15 | 0.91 | 0.07 | 0.26 | 0.03 | 0.02 | 0.54 | 1.14 | 0.15 | 0 | 0 | 0.05 | 0 | 0 | 0 | 0 | 0 | 0 | 0 | 0 | 0 | 0 |
| 3.25 | 0.77 | 0.20 | 0.29 | 0.05 | 0.01 | 0.47 | 1.07 | 0.17 | 0 | 0 | 0.10 | 0 | 0.12 | 0 | 0 | 0 | 0 | 0 | 0 | 0 | 0 |
| 3.35 | 0.70 | 0.43 | 0.47 | 0.17 | 0.05 | 0.63 | 0.34 | 0.16 | 0 | 0 | 0.33 | 0 | 0.35 | 0 | 0 | 0 | 0 | 0 | 0 | 0 | 0 |
| 3.45 | 0.63 | 0.71 | 0.63 | 0.34 | 0.12 | 0.78 | 0.10 | 0.55 | 0 | 0 | 0.92 | 0 | 0.88 | 0 | 0 | 0 | 0 | 0 | 0 | 0 | 0 |
| 3.55 | 0.66 | 0.96 | 0.90 | 0.63 | 0.29 | 0.80 | 0.48 | 2.30 | 0 | 0 | 1.99 | 0 | 1.25 | 0 | 0 | 0 | 0 | 0 | 0 | 0 | 0 |
| 3.65 | 0.86 | 1.17 | 1.29 | 0.89 | 0.64 | 1.04 | 1.62 | 4.30 | 0 | 0.11 | 3.45 | 0 | 7.30 | 0 | 0 | 0 | 0.10 | 0 | 0 | 0 | 0 |
| 3.75 | 0.95 | 1.32 | 1.46 | 1.24 | 1.09 | 1.15 | 2.57 | 5.96 | 0 | 1.20 | 5.39 | 0 | 14.80 | 0 | 0 | 0 | 0.09 | 0 | 0 | 0 | 0 |
| 3.85 | 0.79 | 1.34 | 1.80 | 1.55 | 1.55 | 1.23 | 2.03 | 4.49 | 0 | 5.93 | 6.25 | 0 | 19.79 | 0 | 0 | 0 | 0.62 | 0 | 0 | 0 | 0 |
| 3.95 | 0.70 | 1.37 | 1.77 | 1.52 | 1.88 | 1.36 | 0.84 | 2.17 | 0 | 12.02 | 4.79 | 0 | 15.05 | 0 | 0 | 0 | 2.87 | 0 | 0 | 0 | 0 |
| 4.05 | 0.68 | 1.40 | 1.82 | 1.50 | 1.89 | 1.32 | 0.37 | 0.97 | 0 | 11.31 | 2.81 | 0 | 7.76 | 0 | 0 | 0 | 6.19 | 0 | 0 | 0 | 0 |
| 4.15 | 0.70 | 1.41 | 1.50 | 1.42 | 1.75 | 1.27 | 0.21 | 0.44 | 0.05 | 5.26 | 1.42 | 0 | 1.92 | 0 | 0 | 0 | 6.60 | 0.08 | 0 | 0 | 0 |
| 4.25 | 0.73 | 1.42 | 1.59 | 1.27 | 1.51 | 1.23 | 0.21 | 0.38 | 0.12 | 1.77 | 0.95 | 0 | 0.59 | 0 | 0 | 0 | 5.84 | 0 | 0 | 0 | 0 |
| 4.35 | 0.75 | 1.44 | 1.47 | 1.26 | 1.43 | 1.26 | 0.40 | 0.43 | 0.15 | 0.44 | 0.75 | 0 | 0.28 | 0 | 0 | 0 | 3.98 | 0 | 0 | 0 | 0 |
| 4.45 | 0.81 | 1.50 | 1.56 | 1.25 | 1.60 | 1.44 | 0.69 | 0.44 | 0.46 | 0.17 | 0.63 | 0 | 0.13 | 0 | 0 | 0 | 1.67 | 0 | 0 | 0 | 0 |
| 4.55 | 0.87 | 1.45 | 1.55 | 1.22 | 1.72 | 1.44 | 0.77 | 0.36 | 0.68 | 0.06 | 0.49 | 0 | 0.19 | 0 | 0 | 0 | 1.28 | 0 | 0 | 0 | 0.25 |
| 4.65 | 0.95 | 1.30 | 1.27 | 1.04 | 2.05 | 1.37 | 0.85 | 0.52 | 1.00 | 0.05 | 0.57 | 0 | 0.06 | 0 | 0 | 0 | 0.37 | 0.12 | 0 | 0 | 0.37 |
| 4.75 | 1.02 | 1.10 | 1.20 | 0.96 | 1.84 | 1.08 | 0.89 | 0.61 | 1.00 | 0.04 | 0.56 | 0 | 0 | 0 | 0.06 | 0 | 0.18 | 0 | 0 | 0 | 0.93 |
| 4.85 | 1.10 | 0.93 | 0.86 | 0.86 | 1.46 | 0.90 | 1.03 | 0.80 | 1.50 | 0.08 | 0.62 | 0 | 0.06 | 0 | 0.28 | 0.11 | 0.11 | 0.11 | 0 | 0 | 1.68 |
| 4.95 | 1.22 | 0.75 | 0.61 | 0.79 | 1.08 | 0.71 | 1.12 | 0.86 | 2.10 | 0.20 | 0.58 | 0.22 | 0 | 0 | 0.27 | 0.21 | 0.05 | 0.21 | 0.11 | 0 | 2.26 |
| 5.05 | 1.27 | 0.66 | 0.41 | 0.75 | 0.70 | 0.63 | 1.40 | 0.93 | 2.47 | 0.46 | 0.91 | 0.21 | 0.10 | 0 | 0.51 | 0.83 | 0 | 0.31 | 0.62 | 0 | 2.49 |
| 5.15 | 1.33 | 0.59 | 0.35 | 0.74 | 0.41 | 0.70 | 1.85 | 0.78 | 2.74 | 0.46 | 0.80 | 2.58 | 0.05 | 0 | 0.50 | 2.88 | 0 | 0.30 | 1.49 | 0.05 | 1.79 |
| 5.25 | 1.33 | 0.60 | 0.51 | 0.80 | 0.36 | 0.76 | 2.39 | 0.73 | 2.83 | 0.62 | 0.89 | 4.12 | 0 | 0 | 0.72 | 4.51 | 0 | 0.34 | 3.73 | 0.48 | 3.16 |

At 700 K:

| r (Å) | F–F | F–Ti | F–Co | F–Sb | F–Yb | F–Au | Ti–Ti | Ti–Co | Ti–Sb | Ti–Yb | Ti–Au | Co–Co | Co–Sb | Co–Yb | Co–Au | Sb–Sb | Sb–Yb | Sb–Au | Yb–Yb | Yb–Au | Au–Au |
| --- | --- | --- | --- | --- | --- | --- | --- | --- | --- | --- | --- | --- | --- | --- | --- | --- | --- | --- | --- | --- | --- |
| 1.55 | 0 | 0.01 | 0 | 0 | 0 | 0 | 0 | 0 | 0 | 0 | 0 | 0 | 0 | 0 | 0 | 0 | 0 | 0 | 0 | 0 | 0 |
| 1.65 | 0 | 1.55 | 0 | 0 | 0 | 0 | 0 | 0 | 0 | 0 | 0 | 0 | 0 | 0 | 0 | 0 | 0 | 0 | 0 | 0 | 0 |
| 1.75 | 0 | 6.80 | 0.13 | 1.74 | 0 | 0 | 0 | 0 | 0 | 0 | 0 | 0 | 0 | 0 | 0 | 0 | 0 | 0 | 0 | 0 | 0 |
| 1.85 | 0 | 7.10 | 1.73 | 13.47 | 0 | 0.13 | 0 | 0 | 0 | 0 | 0 | 0 | 0 | 0 | 0 | 0 | 0 | 0 | 0 | 0 | 0 |
| 1.95 | 0 | 5.76 | 5.72 | 8.47 | 0.29 | 1.88 | 0 | 0 | 0 | 0 | 0 | 0 | 0 | 0 | 0 | 0 | 0 | 0 | 0 | 0 | 0 |
| 2.05 | 0 | 2.48 | 5.56 | 1.46 | 3.09 | 4.20 | 0 | 0 | 0 | 0 | 0 | 0 | 0 | 0 | 0 | 0 | 0 | 0 | 0 | 0 | 0 |
| 2.15 | 0.02 | 0.99 | 3.24 | 0.12 | 7.13 | 3.63 | 0 | 0 | 0 | 0 | 0 | 0 | 0 | 0 | 0 | 0 | 0 | 0 | 0 | 0 | 0 |
| 2.25 | 0.15 | 0.35 | 1.74 | 0 | 6.19 | 1.79 | 0 | 0 | 0 | 0 | 0 | 0 | 0 | 0 | 0 | 0 | 0 | 0 | 0 | 0 | 0 |
| 2.35 | 0.61 | 0.13 | 0.76 | 0 | 3.12 | 0.73 | 0 | 0 | 0 | 0 | 0 | 0 | 0 | 0 | 0 | 0 | 0 | 0 | 0 | 0 | 0 |
| 2.45 | 1.54 | 0.07 | 0.33 | 0 | 1.20 | 0.37 | 0 | 0 | 0 | 0 | 0 | 0 | 0 | 0 | 0 | 0 | 0 | 0 | 0 | 0 | 0 |
| 2.55 | 2.57 | 0.05 | 0.24 | 0 | 0.61 | 0.41 | 0 | 0 | 0 | 0 | 0 | 0 | 0 | 0 | 0 | 0 | 0 | 0 | 0 | 0 | 0 |
| 2.65 | 2.96 | 0.02 | 0.21 | 0 | 0.31 | 0.49 | 0 | 0 | 0 | 0 | 0 | 0 | 0 | 0 | 0 | 0 | 0 | 0 | 0 | 0 | 0 |
| 2.75 | 2.62 | 0.02 | 0.17 | 0 | 0.30 | 0.36 | 0 | 0 | 0 | 0 | 0 | 0 | 0 | 0 | 0 | 0 | 0 | 0 | 0 | 0 | 0 |
| 2.85 | 2.06 | 0.02 | 0.14 | 0 | 0.11 | 0.48 | 0 | 0 | 0 | 0 | 0 | 0 | 0 | 0 | 0 | 0 | 0 | 0 | 0 | 0 | 0 |
| 2.95 | 1.47 | 0.03 | 0.17 | 0.01 | 0.13 | 0.52 | 0.02 | 0 | 0 | 0 | 0 | 0 | 0 | 0 | 0 | 0 | 0 | 0 | 0 | 0 | 0 |
| 3.05 | 1.09 | 0.05 | 0.14 | 0.02 | 0.13 | 0.44 | 0.21 | 0 | 0 | 0 | 0 | 0 | 0 | 0 | 0 | 0 | 0 | 0 | 0 | 0 | 0 |
| 3.15 | 0.90 | 0.12 | 0.20 | 0.03 | 0.08 | 0.55 | 0.98 | 0.02 | 0 | 0 | 0.09 | 0 | 0 | 0 | 0 | 0 | 0 | 0 | 0 | 0 | 0 |
| 3.25 | 0.79 | 0.22 | 0.26 | 0.07 | 0.08 | 0.59 | 1.00 | 0.09 | 0 | 0 | 0.38 | 0 | 0.51 | 0 | 0 | 0 | 0 | 0 | 0 | 0 | 0 |
| 3.35 | 0.71 | 0.39 | 0.43 | 0.20 | 0.14 | 0.70 | 0.44 | 0.20 | 0 | 0.02 | 0.78 | 0 | 0.48 | 0 | 0 | 0 | 0 | 0 | 0 | 0 | 0 |
| 3.45 | 0.66 | 0.62 | 0.59 | 0.31 | 0.21 | 0.80 | 0.13 | 0.81 | 0 | 0.13 | 1.51 | 0 | 1.37 | 0 | 0 | 0 | 0 | 0 | 0 | 0 | 0 |
| 3.55 | 0.71 | 0.87 | 0.87 | 0.46 | 0.44 | 0.88 | 0.40 | 1.96 | 0 | 0.07 | 2.29 | 0 | 2.04 | 0 | 0 | 0 | 0 | 0 | 0 | 0 | 0 |
| 3.65 | 0.87 | 1.01 | 1.03 | 0.73 | 0.67 | 1.03 | 1.19 | 3.91 | 0 | 0.25 | 3.41 | 0 | 5.35 | 0 | 0 | 0 | 0 | 0 | 0 | 0 | 0 |
| 3.75 | 0.98 | 1.19 | 1.40 | 0.96 | 1.16 | 0.94 | 2.39 | 5.29 | 0.05 | 2.10 | 4.33 | 0 | 12.77 | 0 | 0 | 0 | 0.10 | 0 | 0 | 0 | 0 |
| 3.85 | 0.85 | 1.34 | 1.59 | 1.17 | 1.49 | 1.11 | 1.98 | 4.98 | 0.14 | 6.27 | 4.29 | 0 | 18.72 | 0 | 0 | 0 | 0.27 | 0 | 0 | 0 | 0 |
| 3.95 | 0.73 | 1.36 | 1.64 | 1.36 | 1.88 | 1.15 | 1.19 | 3.02 | 0.12 | 11.50 | 4.06 | 0 | 17.68 | 0 | 0 | 0 | 0.86 | 0 | 0 | 0 | 0 |
| 4.05 | 0.71 | 1.41 | 1.71 | 1.59 | 1.70 | 1.15 | 0.36 | 1.41 | 0.14 | 11.08 | 3.37 | 0 | 8.29 | 0 | 0 | 0 | 1.73 | 0 | 0 | 0 | 0 |
| 4.15 | 0.71 | 1.44 | 1.69 | 1.54 | 1.61 | 1.19 | 0.23 | 0.83 | 0.20 | 5.12 | 2.06 | 0 | 3.15 | 0 | 0 | 0 | 2.59 | 0 | 0 | 0 | 0 |
| 4.25 | 0.74 | 1.46 | 1.70 | 1.43 | 1.58 | 1.27 | 0.25 | 0.45 | 0.30 | 1.88 | 1.26 | 0 | 1.28 | 0 | 0 | 0 | 3.69 | 0 | 0 | 0 | 0 |
| 4.35 | 0.77 | 1.50 | 1.72 | 1.43 | 1.48 | 1.29 | 0.43 | 0.27 | 0.43 | 0.61 | 0.91 | 0 | 0.57 | 0 | 0 | 0 | 3.08 | 0 | 0 | 0 | 0.14 |
| 4.45 | 0.82 | 1.44 | 1.69 | 1.49 | 1.73 | 1.53 | 0.51 | 0.47 | 0.41 | 0.29 | 0.94 | 0 | 0 | 0 | 0 | 0 | 2.87 | 0 | 0 | 0 | 0 |
| 4.55 | 0.87 | 1.42 | 1.60 | 1.40 | 1.89 | 1.39 | 0.71 | 0.33 | 0.60 | 0.09 | 0.64 | 0 | 0.07 | 0 | 0.13 | 0 | 2.49 | 0 | 0 | 0 | 0 |
| 4.65 | 0.94 | 1.31 | 1.50 | 1.17 | 1.92 | 1.26 | 0.84 | 0.41 | 0.84 | 0.04 | 0.71 | 0 | 0.06 | 0 | 0.25 | 0 | 1.56 | 0.06 | 0 | 0 | 1.00 |
| 4.75 | 1.02 | 1.12 | 1.07 | 1.13 | 1.72 | 1.03 | 1.00 | 0.63 | 0.98 | 0.03 | 0.64 | 0 | 0 | 0 | 0.36 | 0 | 1.81 | 0.06 | 0 | 0 | 0.72 |
| 4.85 | 1.08 | 0.92 | 0.84 | 0.96 | 1.34 | 0.91 | 1.12 | 0.67 | 1.26 | 0.11 | 0.63 | 0 | 0 | 0 | 0.63 | 0 | 1.44 | 0.06 | 0.12 | 0 | 1.95 |
| 4.95 | 1.17 | 0.82 | 0.60 | 0.82 | 0.99 | 0.71 | 1.14 | 0.77 | 1.65 | 0.32 | 0.68 | 0.11 | 0 | 0 | 0.72 | 0.22 | 1.05 | 0.33 | 0.11 | 0 | 1.77 |
| 5.05 | 1.21 | 0.71 | 0.52 | 0.70 | 0.73 | 0.68 | 1.32 | 0.69 | 2.04 | 0.35 | 0.74 | 1.16 | 0 | 0 | 0.80 | 0.95 | 0.80 | 0.42 | 0.74 | 0 | 3.82 |
| 5.15 | 1.26 | 0.66 | 0.50 | 0.70 | 0.51 | 0.68 | 1.76 | 0.66 | 2.50 | 0.31 | 1.11 | 2.65 | 0 | 0 | 0.76 | 2.65 | 0.66 | 0.36 | 1.43 | 0 | 2.96 |
| 5.25 | 1.28 | 0.66 | 0.50 | 0.70 | 0.39 | 0.82 | 2.30 | 0.75 | 2.49 | 0.50 | 0.84 | 5.31 | 0 | 0 | 0.99 | 5.50 | 0.49 | 0.74 | 4.72 | 0.25 | 3.35 |

At 850 K:

| r (Å) | F–F | F–Ti | F–Co | F–Sb | F–Yb | F–Au | Ti–Ti | Ti–Co | Ti–Sb | Ti–Yb | Ti–Au | Co–Co | Co–Sb | Co–Yb | Co–Au | Sb–Sb | Sb–Yb | Sb–Au | Yb–Yb | Yb–Au | Au–Au |
| --- | --- | --- | --- | --- | --- | --- | --- | --- | --- | --- | --- | --- | --- | --- | --- | --- | --- | --- | --- | --- | --- |
| 1.65 | 0 | 1.74 | 0 | 0 | 0 | 0 | 0 | 0 | 0 | 0 | 0 | 0 | 0 | 0 | 0 | 0 | 0 | 0 | 0 | 0 | 0 |
| 1.75 | 0 | 7.06 | 0.31 | 1.94 | 0 | 0 | 0 | 0 | 0 | 0 | 0 | 0 | 0 | 0 | 0 | 0 | 0 | 0 | 0 | 0 | 0 |
| 1.85 | 0 | 6.85 | 2.43 | 13.55 | 0.01 | 0.07 | 0 | 0 | 0 | 0 | 0 | 0 | 0 | 0 | 0 | 0 | 0 | 0 | 0 | 0 | 0 |
| 1.95 | 0 | 5.40 | 5.06 | 8.27 | 0.53 | 1.79 | 0 | 0 | 0 | 0 | 0 | 0 | 0 | 0 | 0 | 0 | 0 | 0 | 0 | 0 | 0 |
| 2.05 | 0 | 2.65 | 4.82 | 1.81 | 3.49 | 4.18 | 0 | 0 | 0 | 0 | 0 | 0 | 0 | 0 | 0 | 0 | 0 | 0 | 0 | 0 | 0 |
| 2.15 | 0.03 | 0.99 | 3.66 | 0.09 | 6.54 | 3.46 | 0 | 0 | 0 | 0 | 0 | 0 | 0 | 0 | 0 | 0 | 0 | 0 | 0 | 0 | 0 |
| 2.25 | 0.23 | 0.40 | 1.91 | 0.02 | 5.77 | 1.88 | 0 | 0 | 0 | 0 | 0 | 0 | 0 | 0 | 0 | 0 | 0 | 0 | 0 | 0 | 0 |
| 2.35 | 0.74 | 0.21 | 0.92 | 0 | 3.27 | 0.88 | 0 | 0 | 0 | 0 | 0 | 0 | 0 | 0 | 0 | 0 | 0 | 0 | 0 | 0 | 0 |
| 2.45 | 1.62 | 0.10 | 0.49 | 0 | 1.17 | 0.54 | 0 | 0 | 0 | 0 | 0 | 0 | 0 | 0 | 0 | 0 | 0 | 0 | 0 | 0 | 0 |
| 2.55 | 2.44 | 0.05 | 0.37 | 0 | 0.57 | 0.45 | 0 | 0 | 0 | 0 | 0 | 0 | 0 | 0 | 0 | 0 | 0 | 0 | 0 | 0 | 0 |
| 2.65 | 2.78 | 0.04 | 0.16 | 0 | 0.26 | 0.50 | 0 | 0 | 0 | 0 | 0 | 0 | 0 | 0 | 0 | 0 | 0 | 0 | 0 | 0 | 0 |
| 2.75 | 2.49 | 0.03 | 0.16 | 0 | 0.14 | 0.48 | 0 | 0 | 0 | 0 | 0 | 0 | 0 | 0 | 0 | 0 | 0 | 0 | 0 | 0 | 0 |
| 2.85 | 1.98 | 0.04 | 0.19 | 0 | 0.12 | 0.53 | 0 | 0.03 | 0 | 0 | 0.09 | 0 | 0 | 0 | 0 | 0 | 0 | 0 | 0 | 0 | 0 |
| 2.95 | 1.51 | 0.04 | 0.12 | 0 | 0.08 | 0.59 | 0.01 | 0.03 | 0 | 0 | 0.05 | 0 | 0 | 0 | 0 | 0 | 0 | 0 | 0 | 0 | 0 |
| 3.05 | 1.14 | 0.08 | 0.19 | 0.01 | 0.08 | 0.56 | 0.09 | 0.05 | 0 | 0 | 0.44 | 0 | 0 | 0 | 0 | 0 | 0 | 0 | 0 | 0 | 0 |
| 3.15 | 0.93 | 0.13 | 0.33 | 0.02 | 0.12 | 0.57 | 0.52 | 0.07 | 0 | 0 | 1.32 | 0 | 0.42 | 0 | 0 | 0 | 0 | 0 | 0 | 0 | 0 |
| 3.25 | 0.80 | 0.22 | 0.30 | 0.05 | 0.11 | 0.63 | 0.80 | 0.26 | 0 | 0.02 | 0.98 | 0 | 0 | 0 | 0 | 0 | 0 | 0 | 0 | 0 | 0 |
| 3.35 | 0.72 | 0.37 | 0.49 | 0.13 | 0.20 | 0.78 | 0.49 | 0.35 | 0 | 0.06 | 1.13 | 0 | 0.37 | 0 | 0 | 0 | 0 | 0 | 0 | 0 | 0 |
| 3.45 | 0.68 | 0.61 | 0.64 | 0.20 | 0.36 | 0.70 | 0.35 | 1.02 | 0 | 0.06 | 1.18 | 0 | 1.27 | 0 | 0 | 0 | 0 | 0 | 0 | 0 | 0 |
| 3.55 | 0.73 | 0.81 | 0.77 | 0.37 | 0.61 | 0.85 | 0.45 | 2.27 | 0 | 0.09 | 1.85 | 0 | 2.62 | 0 | 0 | 0 | 0 | 0 | 0 | 0 | 0 |
| 3.65 | 0.87 | 1.05 | 0.93 | 0.60 | 0.86 | 0.78 | 1.09 | 3.89 | 0 | 0.63 | 2.52 | 0 | 6.30 | 0 | 0 | 0 | 0 | 0.10 | 0 | 0 | 0 |
| 3.75 | 0.95 | 1.19 | 1.25 | 0.74 | 1.10 | 0.97 | 1.92 | 5.10 | 0 | 2.20 | 3.95 | 0 | 12.14 | 0 | 0 | 0 | 0 | 0 | 0 | 0 | 0 |
| 3.85 | 0.85 | 1.29 | 1.41 | 0.96 | 1.45 | 1.00 | 2.06 | 4.93 | 0.02 | 5.97 | 4.53 | 0 | 14.78 | 0 | 0.09 | 0 | 0.28 | 0 | 0 | 0 | 0 |
| 3.95 | 0.76 | 1.35 | 1.47 | 1.22 | 1.58 | 1.12 | 1.44 | 3.35 | 0 | 10.32 | 4.13 | 0 | 14.59 | 0 | 0 | 0 | 0.97 | 0 | 0 | 0 | 0 |
| 4.05 | 0.74 | 1.37 | 1.75 | 1.41 | 1.72 | 1.13 | 0.75 | 1.58 | 0.06 | 10.77 | 2.53 | 0 | 10.19 | 0 | 0 | 0 | 1.51 | 0 | 0 | 0 | 0 |
| 4.15 | 0.77 | 1.41 | 1.79 | 1.52 | 1.55 | 1.12 | 0.49 | 0.72 | 0.04 | 5.74 | 1.59 | 0 | 4.65 | 0 | 0 | 0 | 1.44 | 0 | 0 | 0 | 0.16 |
| 4.25 | 0.78 | 1.47 | 1.80 | 1.58 | 1.63 | 1.17 | 0.40 | 0.42 | 0.01 | 2.31 | 1.04 | 0 | 1.98 | 0 | 0 | 0 | 1.83 | 0.15 | 0 | 0.08 | 0.15 |
| 4.35 | 0.79 | 1.47 | 1.77 | 1.65 | 1.70 | 1.33 | 0.43 | 0.40 | 0.17 | 0.82 | 0.98 | 0 | 1.17 | 0 | 0 | 0 | 1.46 | 0.15 | 0 | 0.07 | 0.14 |
| 4.45 | 0.82 | 1.45 | 1.79 | 1.62 | 1.80 | 1.28 | 0.55 | 0.30 | 0.30 | 0.22 | 0.84 | 0 | 0.21 | 0 | 0 | 0 | 1.46 | 0.35 | 0 | 0 | 0.28 |
| 4.55 | 0.88 | 1.38 | 1.65 | 1.49 | 1.88 | 1.36 | 0.62 | 0.46 | 0.37 | 0.09 | 0.90 | 0 | 0.60 | 0 | 0 | 0 | 1.40 | 0.07 | 0 | 0.13 | 0.13 |
| 4.65 | 0.92 | 1.27 | 1.33 | 1.37 | 1.76 | 1.33 | 0.83 | 0.47 | 0.73 | 0.05 | 0.89 | 0 | 0.44 | 0 | 0.13 | 0.13 | 2.17 | 0.25 | 0 | 0 | 0.38 |
| 4.75 | 0.99 | 1.09 | 1.12 | 1.24 | 1.60 | 1.18 | 0.88 | 0.63 | 0.90 | 0.04 | 0.86 | 0 | 0.12 | 0 | 0.12 | 0.25 | 2.14 | 0.49 | 0 | 0.06 | 0.12 |
| 4.85 | 1.06 | 0.96 | 0.93 | 0.98 | 1.18 | 1.00 | 0.91 | 0.70 | 1.50 | 0.12 | 0.81 | 0.47 | 0.06 | 0 | 0.23 | 0.12 | 1.94 | 0.35 | 0 | 0 | 1.17 |
| 4.95 | 1.13 | 0.83 | 0.75 | 0.92 | 0.97 | 0.87 | 1.20 | 0.64 | 1.81 | 0.16 | 0.72 | 0.67 | 0.11 | 0 | 0.17 | 0.45 | 1.97 | 0.51 | 0.34 | 0.17 | 0.68 |
| 5.05 | 1.19 | 0.74 | 0.62 | 0.71 | 0.75 | 0.89 | 1.57 | 0.76 | 2.20 | 0.32 | 0.81 | 1.94 | 0 | 0 | 0.11 | 1.84 | 1.56 | 0.70 | 0.54 | 0.27 | 0.64 |
| 5.15 | 1.22 | 0.72 | 0.50 | 0.79 | 0.55 | 0.84 | 1.84 | 0.54 | 2.37 | 0.46 | 0.65 | 2.90 | 0.10 | 0 | 0.16 | 1.77 | 2.08 | 0.68 | 2.28 | 1.04 | 1.87 |
| 5.25 | 1.24 | 0.72 | 0.51 | 0.75 | 0.41 | 0.81 | 2.20 | 0.64 | 2.84 | 0.48 | 0.67 | 3.40 | 0 | 0 | 0.05 | 5.20 | 0.95 | 1.00 | 3.39 | 0.95 | 2.49 |
| 5.35 | 1.23 | 0.77 | 0.57 | 0.73 | 0.49 | 0.88 | 2.19 | 0.61 | 2.69 | 0.61 | 0.73 | 5.39 | 0.05 | 0 | 0.34 | 5.68 | 0.92 | 1.06 | 6.54 | 1.20 | 2.02 |

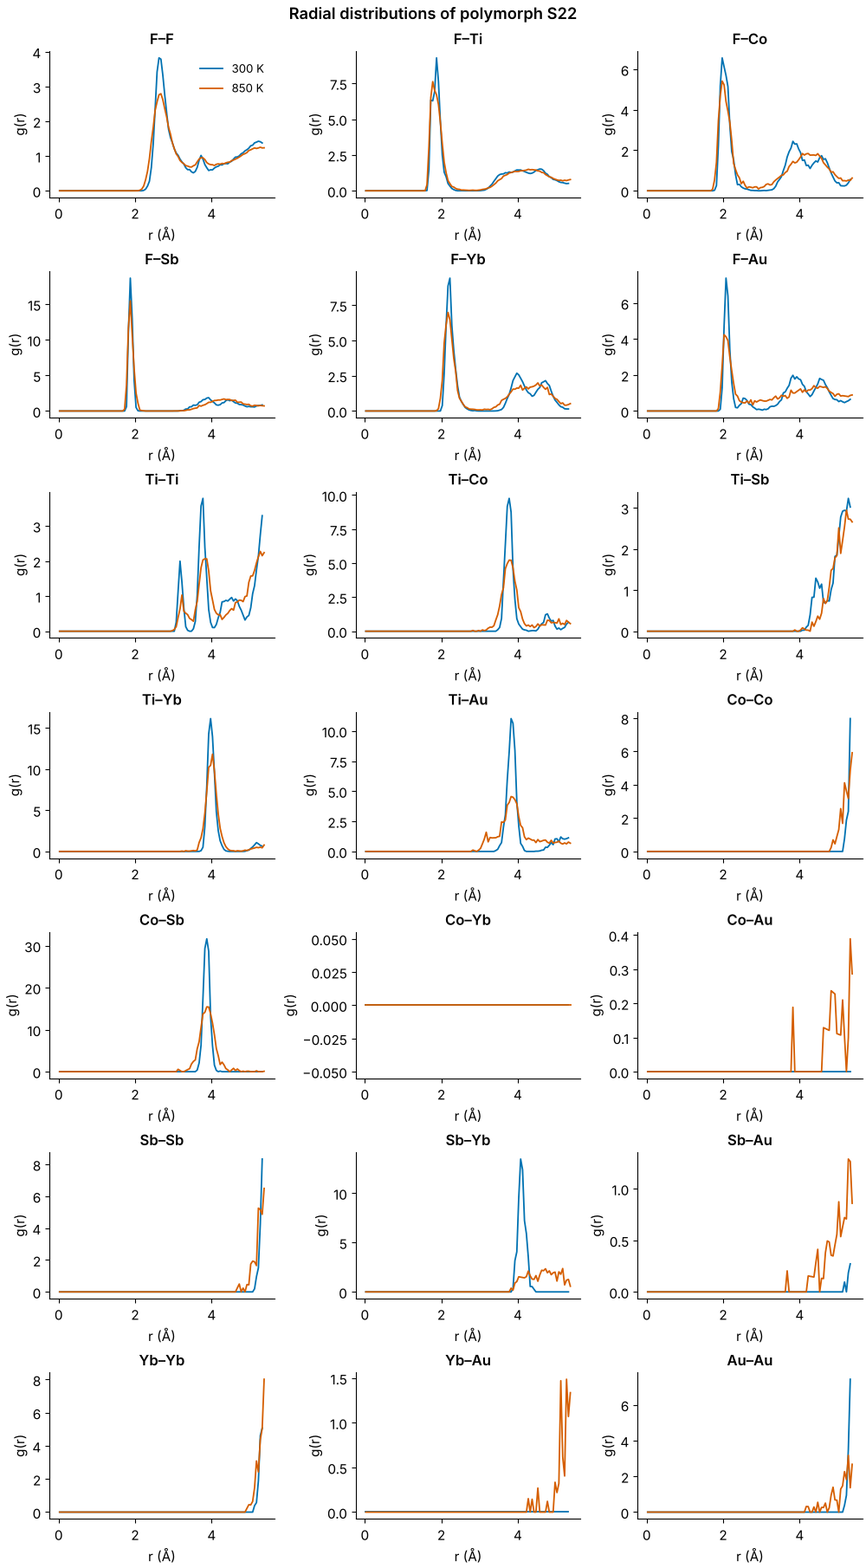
The radial distribution of each pair of elements in polymorph S22, at 300 and 850 K.

The number of neighbours is the integral of 4πr²ρ g(r) out to the minimum after the first peak, on the finer steps. A peak under 0.8 doesn't count, and a pair is left out unless g(r), smoothed, then falls to under 1 and under 0.6 of the peak within the range gathered.

| T (K) | Pair | Peak (Å) | Height | Minimum (Å) | Of the second round the first | Of the first round the second |
| --- | --- | --- | --- | --- | --- | --- |
| 300 | F–F | 2.62 | 3.8 | 3.55 | 10.57 | 10.57 |
| 450 | F–F | 2.62 | 3.5 | 3.50 | 10.08 | 10.08 |
| 575 | F–F | 2.62 | 3.3 | 3.50 | 9.87 | 9.87 |
| 700 | F–F | 2.68 | 3.0 | 3.50 | 9.53 | 9.53 |
| 850 | F–F | 2.68 | 2.8 | 3.45 | 9.06 | 9.06 |
| 300 | F–Ti | 1.88 | 9.3 | 2.75 | 1.00 | 6.00 |
| 450 | F–Ti | 1.88 | 7.9 | 2.75 | 1.00 | 6.00 |
| 575 | F–Ti | 1.88 | 7.8 | 2.75 | 1.00 | 5.99 |
| 700 | F–Ti | 1.88 | 7.3 | 2.85 | 0.99 | 5.96 |
| 850 | F–Ti | 1.78 | 7.6 | 2.75 | 0.99 | 5.91 |
| 300 | F–Co | 1.98 | 6.6 | 2.95 | 0.17 | 6.00 |
| 450 | F–Co | 2.02 | 6.2 | 3.00 | 0.16 | 5.90 |
| 575 | F–Co | 2.02 | 6.0 | 2.90 | 0.16 | 5.66 |
| 700 | F–Co | 1.98 | 6.2 | 3.00 | 0.16 | 5.87 |
| 850 | F–Co | 1.98 | 5.4 | 2.95 | 0.16 | 5.88 |
| 300 | F–Sb | 1.88 | 18.7 | 2.25 | 0.17 | 6.00 |
| 450 | F–Sb | 1.88 | 17.3 | 2.30 | 0.17 | 6.00 |
| 575 | F–Sb | 1.88 | 16.0 | 2.30 | 0.17 | 6.00 |
| 700 | F–Sb | 1.88 | 15.7 | 2.35 | 0.17 | 6.00 |
| 850 | F–Sb | 1.88 | 15.5 | 2.40 | 0.17 | 6.00 |
| 300 | F–Yb | 2.23 | 9.4 | 3.10 | 0.22 | 8.00 |
| 450 | F–Yb | 2.18 | 8.7 | 3.25 | 0.22 | 8.00 |
| 575 | F–Yb | 2.18 | 7.8 | 3.25 | 0.22 | 7.98 |
| 700 | F–Yb | 2.18 | 7.6 | 3.20 | 0.21 | 7.66 |
| 850 | F–Yb | 2.18 | 7.0 | 3.00 | 0.20 | 7.15 |
| 300 | F–Au | 2.08 | 7.4 | 3.05 | 0.14 | 5.04 |
| 450 | F–Au | 2.08 | 5.6 | 2.95 | 0.13 | 4.81 |
| 575 | F–Au | 2.02 | 4.8 | 2.50 | 0.11 | 3.82 |
| 700 | F–Au | 2.08 | 4.5 | 2.55 | 0.11 | 3.89 |
| 850 | F–Au | 2.02 | 4.2 | 2.60 | 0.11 | 3.99 |
| 300 | Ti–Ti | 3.18 | 2.0 | 3.45 | 0.33 | 0.33 |
| 450 | Ti–Ti | 3.18 | 1.6 | 3.45 | 0.33 | 0.33 |
| 575 | Ti–Ti | 3.18 | 1.3 | 3.45 | 0.34 | 0.34 |
| 700 | Ti–Ti | 3.18 | 1.1 | 3.50 | 0.32 | 0.32 |
| 850 | Ti–Ti | 3.83 | 2.1 | 4.30 | 1.66 | 1.66 |
| 300 | Ti–Co | 3.78 | 9.8 | 4.35 | 0.67 | 4.00 |
| 450 | Ti–Co | 3.78 | 7.4 | 4.45 | 0.66 | 3.95 |
| 575 | Ti–Co | 3.73 | 6.0 | 4.25 | 0.59 | 3.53 |
| 700 | Ti–Co | 3.73 | 5.5 | 4.35 | 0.61 | 3.67 |
| 850 | Ti–Co | 3.78 | 5.2 | 4.45 | 0.64 | 3.85 |
| 300 | Ti–Yb | 3.98 | 16.1 | 4.60 | 1.17 | 7.00 |
| 450 | Ti–Yb | 3.98 | 14.1 | 4.70 | 1.17 | 7.00 |
| 575 | Ti–Yb | 3.98 | 13.1 | 4.70 | 1.17 | 7.00 |
| 700 | Ti–Yb | 4.03 | 12.3 | 4.75 | 1.17 | 7.00 |
| 850 | Ti–Yb | 4.03 | 11.8 | 4.75 | 1.15 | 6.88 |
| 300 | Ti–Au | 3.83 | 11.0 | 4.35 | 0.83 | 5.00 |
| 450 | Ti–Au | 3.88 | 8.7 | 4.35 | 0.80 | 4.77 |
| 575 | Ti–Au | 3.83 | 6.5 | 4.60 | 0.86 | 5.17 |
| 700 | Ti–Au | 3.83 | 4.6 | 4.80 | 0.90 | 5.38 |
| 850 | Ti–Au | 3.83 | 4.6 | 5.25 | 1.02 | 6.13 |
| 300 | Co–Sb | 3.88 | 31.6 | 4.40 | 2.00 | 2.00 |
| 450 | Co–Sb | 3.93 | 25.6 | 4.55 | 2.00 | 2.00 |
| 700 | Co–Sb | 3.93 | 21.8 | 4.85 | 2.00 | 2.00 |
| 300 | Sb–Yb | 4.08 | 13.5 | 4.60 | 1.00 | 1.00 |
| 450 | Sb–Yb | 4.12 | 10.4 | 4.85 | 1.00 | 1.00 |
| 575 | Sb–Yb | 4.08 | 7.0 | 5.15 | 1.00 | 1.00 |

### Vibrational spectra

Each element's spectrum is the power of the Fourier transform of its velocities, in overlapping windows of 4 ps, with the frequencies corrected for the time step. For comparison the 1104 harmonic modes of the same box were found at 0 K by finite displacements, up to 24.7 THz, and none is imaginary beyond 0.3i THz. The difference between the two is from expansion and anharmonic motion.

The spectrum of F in 1/THz, smoothed by a Gaussian of σ = 0.30 THz, up to 28.2 THz and without the empty rows:

| THz | Harmonic | 300 K | 450 K | 575 K | 700 K | 850 K |
| --- | --- | --- | --- | --- | --- | --- |
| 0.25 | 0.003 | 0.004 | 0.004 | 0.005 | 0.008 | 0.010 |
| 0.75 | 0.011 | 0.017 | 0.017 | 0.019 | 0.025 | 0.031 |
| 1.25 | 0.030 | 0.035 | 0.036 | 0.042 | 0.046 | 0.054 |
| 1.75 | 0.050 | 0.056 | 0.054 | 0.064 | 0.062 | 0.070 |
| 2.25 | 0.068 | 0.071 | 0.068 | 0.073 | 0.073 | 0.076 |
| 2.75 | 0.077 | 0.074 | 0.078 | 0.075 | 0.076 | 0.076 |
| 3.25 | 0.076 | 0.073 | 0.079 | 0.076 | 0.075 | 0.075 |
| 3.75 | 0.078 | 0.075 | 0.076 | 0.074 | 0.072 | 0.072 |
| 4.25 | 0.073 | 0.074 | 0.073 | 0.071 | 0.069 | 0.070 |
| 4.75 | 0.074 | 0.078 | 0.073 | 0.071 | 0.069 | 0.071 |
| 5.25 | 0.077 | 0.078 | 0.073 | 0.073 | 0.074 | 0.076 |
| 5.75 | 0.076 | 0.080 | 0.077 | 0.078 | 0.077 | 0.075 |
| 6.25 | 0.083 | 0.080 | 0.079 | 0.076 | 0.073 | 0.070 |
| 6.75 | 0.075 | 0.074 | 0.073 | 0.069 | 0.068 | 0.068 |
| 7.25 | 0.071 | 0.070 | 0.066 | 0.065 | 0.068 | 0.067 |
| 7.75 | 0.074 | 0.072 | 0.068 | 0.069 | 0.073 | 0.072 |
| 8.25 | 0.077 | 0.083 | 0.080 | 0.083 | 0.085 | 0.083 |
| 8.75 | 0.096 | 0.095 | 0.093 | 0.090 | 0.089 | 0.088 |
| 9.25 | 0.085 | 0.080 | 0.084 | 0.080 | 0.079 | 0.079 |
| 9.75 | 0.063 | 0.063 | 0.067 | 0.063 | 0.063 | 0.062 |
| 10.25 | 0.053 | 0.050 | 0.051 | 0.050 | 0.049 | 0.047 |
| 10.75 | 0.041 | 0.039 | 0.039 | 0.037 | 0.037 | 0.035 |
| 11.25 | 0.020 | 0.028 | 0.027 | 0.027 | 0.028 | 0.028 |
| 11.75 | 0.022 | 0.021 | 0.021 | 0.022 | 0.023 | 0.023 |
| 12.25 | 0.013 | 0.017 | 0.019 | 0.022 | 0.021 | 0.022 |
| 12.75 | 0.015 | 0.018 | 0.020 | 0.022 | 0.021 | 0.021 |
| 13.25 | 0.020 | 0.020 | 0.021 | 0.022 | 0.021 | 0.022 |
| 13.75 | 0.018 | 0.021 | 0.021 | 0.023 | 0.021 | 0.022 |
| 14.25 | 0.020 | 0.022 | 0.022 | 0.022 | 0.022 | 0.021 |
| 14.75 | 0.024 | 0.022 | 0.022 | 0.022 | 0.022 | 0.021 |
| 15.25 | 0.027 | 0.022 | 0.023 | 0.023 | 0.023 | 0.021 |
| 15.75 | 0.020 | 0.023 | 0.025 | 0.023 | 0.023 | 0.022 |
| 16.25 | 0.026 | 0.025 | 0.025 | 0.023 | 0.023 | 0.022 |
| 16.75 | 0.029 | 0.025 | 0.024 | 0.024 | 0.023 | 0.021 |
| 17.25 | 0.027 | 0.025 | 0.024 | 0.025 | 0.022 | 0.021 |
| 17.75 | 0.025 | 0.025 | 0.023 | 0.023 | 0.021 | 0.020 |
| 18.25 | 0.026 | 0.024 | 0.025 | 0.021 | 0.021 | 0.020 |
| 18.75 | 0.027 | 0.024 | 0.025 | 0.021 | 0.022 | 0.021 |
| 19.25 | 0.027 | 0.023 | 0.024 | 0.021 | 0.022 | 0.023 |
| 19.75 | 0.026 | 0.026 | 0.026 | 0.023 | 0.023 | 0.024 |
| 20.25 | 0.026 | 0.022 | 0.023 | 0.023 | 0.023 | 0.024 |
| 20.75 | 0.019 | 0.018 | 0.018 | 0.020 | 0.021 | 0.022 |
| 21.25 | 0.016 | 0.017 | 0.017 | 0.019 | 0.019 | 0.020 |
| 21.75 | 0.018 | 0.017 | 0.020 | 0.020 | 0.019 | 0.019 |
| 22.25 | 0.016 | 0.015 | 0.019 | 0.019 | 0.020 | 0.019 |
| 22.75 | 0.018 | 0.018 | 0.019 | 0.020 | 0.022 | 0.019 |
| 23.25 | 0.019 | 0.018 | 0.017 | 0.019 | 0.020 | 0.017 |
| 23.75 | 0.017 | 0.017 | 0.016 | 0.017 | 0.015 | 0.014 |
| 24.25 | 0.016 | 0.014 | 0.013 | 0.012 | 0.010 | 0.009 |
| 24.75 | 0.008 | 0.006 | 0.006 | 0.005 | 0.005 | 0.004 |
| 25.25 | 0.001 | 0.001 | 0.002 | 0.002 | 0.002 | 0.002 |
| 25.75 | 0.000 | 0.001 | 0.001 | 0.001 | 0.001 | 0.001 |
| 26.25 | 0.000 | 0.000 | 0.001 | 0.001 | 0.001 | 0.001 |
| 26.75 | 0.000 | 0.000 | 0.000 | 0.001 | 0.001 | 0.001 |
| 27.25 | 0.000 | 0.000 | 0.000 | 0.000 | 0.001 | 0.001 |
| 27.75 | 0.000 | 0.000 | 0.000 | 0.000 | 0.000 | 0.001 |

The spectrum of Ti in 1/THz, smoothed by a Gaussian of σ = 0.30 THz, up to 28.2 THz and without the empty rows:

| THz | Harmonic | 300 K | 450 K | 575 K | 700 K | 850 K |
| --- | --- | --- | --- | --- | --- | --- |
| 0.25 | 0.007 | 0.008 | 0.007 | 0.009 | 0.012 | 0.013 |
| 0.75 | 0.018 | 0.028 | 0.025 | 0.027 | 0.033 | 0.038 |
| 1.25 | 0.040 | 0.046 | 0.047 | 0.054 | 0.055 | 0.063 |
| 1.75 | 0.062 | 0.068 | 0.063 | 0.072 | 0.070 | 0.080 |
| 2.25 | 0.076 | 0.080 | 0.073 | 0.075 | 0.074 | 0.079 |
| 2.75 | 0.077 | 0.072 | 0.073 | 0.069 | 0.069 | 0.070 |
| 3.25 | 0.057 | 0.057 | 0.063 | 0.061 | 0.063 | 0.064 |
| 3.75 | 0.052 | 0.052 | 0.054 | 0.055 | 0.058 | 0.058 |
| 4.25 | 0.048 | 0.051 | 0.051 | 0.051 | 0.051 | 0.052 |
| 4.75 | 0.046 | 0.051 | 0.049 | 0.046 | 0.045 | 0.046 |
| 5.25 | 0.049 | 0.048 | 0.044 | 0.043 | 0.043 | 0.044 |
| 5.75 | 0.047 | 0.050 | 0.046 | 0.044 | 0.043 | 0.042 |
| 6.25 | 0.053 | 0.052 | 0.049 | 0.048 | 0.045 | 0.042 |
| 6.75 | 0.049 | 0.052 | 0.049 | 0.050 | 0.048 | 0.046 |
| 7.25 | 0.049 | 0.051 | 0.051 | 0.051 | 0.052 | 0.049 |
| 7.75 | 0.054 | 0.051 | 0.053 | 0.054 | 0.054 | 0.054 |
| 8.25 | 0.051 | 0.056 | 0.059 | 0.063 | 0.061 | 0.062 |
| 8.75 | 0.065 | 0.069 | 0.069 | 0.072 | 0.070 | 0.073 |
| 9.25 | 0.071 | 0.070 | 0.075 | 0.072 | 0.073 | 0.076 |
| 9.75 | 0.068 | 0.066 | 0.072 | 0.066 | 0.066 | 0.065 |
| 10.25 | 0.065 | 0.061 | 0.058 | 0.054 | 0.053 | 0.053 |
| 10.75 | 0.062 | 0.050 | 0.046 | 0.041 | 0.042 | 0.040 |
| 11.25 | 0.030 | 0.033 | 0.033 | 0.031 | 0.032 | 0.030 |
| 11.75 | 0.025 | 0.021 | 0.023 | 0.024 | 0.024 | 0.024 |
| 12.25 | 0.012 | 0.016 | 0.018 | 0.021 | 0.021 | 0.021 |
| 12.75 | 0.010 | 0.015 | 0.017 | 0.019 | 0.020 | 0.020 |
| 13.25 | 0.013 | 0.016 | 0.018 | 0.020 | 0.021 | 0.020 |
| 13.75 | 0.015 | 0.019 | 0.021 | 0.022 | 0.024 | 0.022 |
| 14.25 | 0.021 | 0.024 | 0.024 | 0.024 | 0.026 | 0.024 |
| 14.75 | 0.026 | 0.027 | 0.028 | 0.028 | 0.030 | 0.025 |
| 15.25 | 0.032 | 0.031 | 0.033 | 0.032 | 0.032 | 0.026 |
| 15.75 | 0.039 | 0.039 | 0.039 | 0.034 | 0.032 | 0.029 |
| 16.25 | 0.047 | 0.041 | 0.039 | 0.033 | 0.031 | 0.030 |
| 16.75 | 0.049 | 0.037 | 0.033 | 0.031 | 0.030 | 0.028 |
| 17.25 | 0.041 | 0.033 | 0.028 | 0.029 | 0.026 | 0.026 |
| 17.75 | 0.034 | 0.031 | 0.027 | 0.026 | 0.024 | 0.025 |
| 18.25 | 0.031 | 0.028 | 0.027 | 0.023 | 0.024 | 0.024 |
| 18.75 | 0.027 | 0.026 | 0.028 | 0.023 | 0.023 | 0.024 |
| 19.25 | 0.029 | 0.027 | 0.027 | 0.023 | 0.022 | 0.024 |
| 19.75 | 0.026 | 0.026 | 0.025 | 0.023 | 0.021 | 0.024 |
| 20.25 | 0.023 | 0.022 | 0.021 | 0.023 | 0.021 | 0.024 |
| 20.75 | 0.020 | 0.020 | 0.019 | 0.024 | 0.022 | 0.025 |
| 21.25 | 0.017 | 0.021 | 0.023 | 0.026 | 0.025 | 0.028 |
| 21.75 | 0.021 | 0.024 | 0.032 | 0.031 | 0.034 | 0.035 |
| 22.25 | 0.032 | 0.031 | 0.039 | 0.039 | 0.045 | 0.041 |
| 22.75 | 0.042 | 0.042 | 0.044 | 0.048 | 0.053 | 0.045 |
| 23.25 | 0.045 | 0.042 | 0.043 | 0.049 | 0.051 | 0.044 |
| 23.75 | 0.043 | 0.046 | 0.044 | 0.046 | 0.042 | 0.038 |
| 24.25 | 0.048 | 0.041 | 0.039 | 0.034 | 0.028 | 0.024 |
| 24.75 | 0.025 | 0.018 | 0.017 | 0.014 | 0.013 | 0.012 |
| 25.25 | 0.002 | 0.003 | 0.004 | 0.004 | 0.005 | 0.006 |
| 25.75 | 0.000 | 0.001 | 0.002 | 0.002 | 0.003 | 0.003 |
| 26.25 | 0.000 | 0.001 | 0.001 | 0.002 | 0.002 | 0.002 |
| 26.75 | 0.000 | 0.001 | 0.001 | 0.001 | 0.002 | 0.002 |
| 27.25 | 0.000 | 0.001 | 0.001 | 0.001 | 0.001 | 0.001 |
| 27.75 | 0.000 | 0.000 | 0.001 | 0.001 | 0.001 | 0.001 |
| 28.25 | 0.000 | 0.000 | 0.001 | 0.001 | 0.001 | 0.001 |

The spectrum of Co in 1/THz, smoothed by a Gaussian of σ = 0.30 THz, up to 28.2 THz and without the empty rows:

| THz | Harmonic | 300 K | 450 K | 575 K | 700 K | 850 K |
| --- | --- | --- | --- | --- | --- | --- |
| 0.25 | 0.008 | 0.009 | 0.010 | 0.017 | 0.022 | 0.020 |
| 0.75 | 0.019 | 0.034 | 0.034 | 0.045 | 0.056 | 0.054 |
| 1.25 | 0.043 | 0.063 | 0.067 | 0.085 | 0.084 | 0.085 |
| 1.75 | 0.061 | 0.091 | 0.090 | 0.109 | 0.098 | 0.105 |
| 2.25 | 0.068 | 0.108 | 0.101 | 0.110 | 0.110 | 0.111 |
| 2.75 | 0.075 | 0.119 | 0.119 | 0.130 | 0.117 | 0.118 |
| 3.25 | 0.124 | 0.155 | 0.154 | 0.158 | 0.127 | 0.129 |
| 3.75 | 0.216 | 0.166 | 0.166 | 0.148 | 0.126 | 0.141 |
| 4.25 | 0.162 | 0.118 | 0.129 | 0.123 | 0.121 | 0.133 |
| 4.75 | 0.110 | 0.102 | 0.107 | 0.110 | 0.128 | 0.131 |
| 5.25 | 0.107 | 0.105 | 0.096 | 0.107 | 0.131 | 0.133 |
| 5.75 | 0.095 | 0.115 | 0.106 | 0.115 | 0.128 | 0.129 |
| 6.25 | 0.125 | 0.128 | 0.125 | 0.110 | 0.117 | 0.105 |
| 6.75 | 0.144 | 0.114 | 0.111 | 0.093 | 0.085 | 0.083 |
| 7.25 | 0.091 | 0.073 | 0.070 | 0.060 | 0.058 | 0.061 |
| 7.75 | 0.056 | 0.045 | 0.046 | 0.041 | 0.045 | 0.046 |
| 8.25 | 0.035 | 0.038 | 0.037 | 0.039 | 0.043 | 0.043 |
| 8.75 | 0.039 | 0.042 | 0.039 | 0.041 | 0.046 | 0.048 |
| 9.25 | 0.042 | 0.046 | 0.047 | 0.047 | 0.056 | 0.053 |
| 9.75 | 0.060 | 0.059 | 0.062 | 0.055 | 0.059 | 0.051 |
| 10.25 | 0.105 | 0.064 | 0.064 | 0.052 | 0.051 | 0.044 |
| 10.75 | 0.064 | 0.064 | 0.058 | 0.040 | 0.042 | 0.032 |
| 11.25 | 0.068 | 0.041 | 0.041 | 0.030 | 0.030 | 0.022 |
| 11.75 | 0.015 | 0.016 | 0.021 | 0.021 | 0.020 | 0.017 |
| 12.25 | 0.002 | 0.009 | 0.012 | 0.015 | 0.014 | 0.013 |
| 12.75 | 0.001 | 0.006 | 0.009 | 0.013 | 0.011 | 0.010 |
| 13.25 | 0.001 | 0.005 | 0.009 | 0.012 | 0.008 | 0.009 |
| 13.75 | 0.001 | 0.008 | 0.009 | 0.011 | 0.007 | 0.008 |
| 14.25 | 0.009 | 0.009 | 0.007 | 0.008 | 0.006 | 0.007 |
| 14.75 | 0.008 | 0.006 | 0.005 | 0.006 | 0.005 | 0.006 |
| 15.25 | 0.004 | 0.004 | 0.005 | 0.005 | 0.005 | 0.006 |
| 15.75 | 0.002 | 0.004 | 0.005 | 0.005 | 0.004 | 0.005 |
| 16.25 | 0.004 | 0.005 | 0.005 | 0.004 | 0.004 | 0.005 |
| 16.75 | 0.006 | 0.004 | 0.004 | 0.004 | 0.004 | 0.004 |
| 17.25 | 0.004 | 0.003 | 0.004 | 0.004 | 0.004 | 0.004 |
| 17.75 | 0.003 | 0.003 | 0.003 | 0.003 | 0.003 | 0.003 |
| 18.25 | 0.002 | 0.002 | 0.003 | 0.003 | 0.003 | 0.003 |
| 18.75 | 0.002 | 0.002 | 0.003 | 0.002 | 0.002 | 0.002 |
| 19.25 | 0.003 | 0.002 | 0.002 | 0.002 | 0.002 | 0.002 |
| 19.75 | 0.002 | 0.002 | 0.002 | 0.002 | 0.002 | 0.002 |
| 20.25 | 0.002 | 0.001 | 0.002 | 0.002 | 0.002 | 0.002 |
| 20.75 | 0.001 | 0.001 | 0.001 | 0.002 | 0.001 | 0.002 |
| 21.25 | 0.000 | 0.001 | 0.001 | 0.001 | 0.001 | 0.001 |
| 21.75 | 0.001 | 0.001 | 0.001 | 0.001 | 0.001 | 0.001 |
| 22.25 | 0.001 | 0.001 | 0.001 | 0.001 | 0.001 | 0.001 |
| 22.75 | 0.000 | 0.001 | 0.001 | 0.001 | 0.001 | 0.001 |
| 23.25 | 0.000 | 0.000 | 0.001 | 0.001 | 0.001 | 0.001 |
| 23.75 | 0.000 | 0.000 | 0.001 | 0.001 | 0.001 | 0.001 |
| 24.25 | 0.000 | 0.000 | 0.000 | 0.000 | 0.001 | 0.000 |

The spectrum of Sb in 1/THz, smoothed by a Gaussian of σ = 0.30 THz, up to 28.2 THz and without the empty rows:

| THz | Harmonic | 300 K | 450 K | 575 K | 700 K | 850 K |
| --- | --- | --- | --- | --- | --- | --- |
| 0.25 | 0.022 | 0.024 | 0.023 | 0.027 | 0.040 | 0.057 |
| 0.75 | 0.087 | 0.105 | 0.110 | 0.111 | 0.153 | 0.176 |
| 1.25 | 0.223 | 0.211 | 0.221 | 0.230 | 0.239 | 0.257 |
| 1.75 | 0.181 | 0.208 | 0.206 | 0.239 | 0.218 | 0.215 |
| 2.25 | 0.166 | 0.197 | 0.182 | 0.188 | 0.159 | 0.132 |
| 2.75 | 0.166 | 0.149 | 0.121 | 0.111 | 0.089 | 0.075 |
| 3.25 | 0.077 | 0.070 | 0.060 | 0.056 | 0.048 | 0.046 |
| 3.75 | 0.051 | 0.043 | 0.038 | 0.033 | 0.031 | 0.029 |
| 4.25 | 0.028 | 0.025 | 0.025 | 0.022 | 0.021 | 0.021 |
| 4.75 | 0.013 | 0.016 | 0.015 | 0.015 | 0.015 | 0.016 |
| 5.25 | 0.011 | 0.014 | 0.013 | 0.015 | 0.013 | 0.014 |
| 5.75 | 0.016 | 0.016 | 0.015 | 0.017 | 0.013 | 0.013 |
| 6.25 | 0.020 | 0.018 | 0.019 | 0.017 | 0.016 | 0.014 |
| 6.75 | 0.026 | 0.022 | 0.022 | 0.020 | 0.021 | 0.016 |
| 7.25 | 0.022 | 0.025 | 0.025 | 0.026 | 0.029 | 0.026 |
| 7.75 | 0.036 | 0.041 | 0.046 | 0.049 | 0.058 | 0.054 |
| 8.25 | 0.096 | 0.102 | 0.107 | 0.103 | 0.111 | 0.108 |
| 8.75 | 0.144 | 0.142 | 0.142 | 0.128 | 0.123 | 0.138 |
| 9.25 | 0.112 | 0.101 | 0.102 | 0.101 | 0.100 | 0.113 |
| 9.75 | 0.053 | 0.053 | 0.055 | 0.055 | 0.052 | 0.052 |
| 10.25 | 0.024 | 0.022 | 0.023 | 0.022 | 0.021 | 0.021 |
| 10.75 | 0.007 | 0.010 | 0.011 | 0.010 | 0.011 | 0.010 |
| 11.25 | 0.005 | 0.005 | 0.006 | 0.006 | 0.006 | 0.006 |
| 11.75 | 0.001 | 0.003 | 0.003 | 0.004 | 0.004 | 0.004 |
| 12.25 | 0.000 | 0.002 | 0.002 | 0.003 | 0.003 | 0.003 |
| 12.75 | 0.000 | 0.001 | 0.002 | 0.002 | 0.003 | 0.003 |
| 13.25 | 0.000 | 0.001 | 0.002 | 0.002 | 0.002 | 0.002 |
| 13.75 | 0.000 | 0.002 | 0.002 | 0.002 | 0.002 | 0.002 |
| 14.25 | 0.001 | 0.002 | 0.002 | 0.002 | 0.002 | 0.003 |
| 14.75 | 0.001 | 0.002 | 0.002 | 0.003 | 0.003 | 0.003 |
| 15.25 | 0.001 | 0.002 | 0.003 | 0.004 | 0.004 | 0.004 |
| 15.75 | 0.002 | 0.005 | 0.006 | 0.006 | 0.005 | 0.005 |
| 16.25 | 0.006 | 0.007 | 0.008 | 0.008 | 0.006 | 0.006 |
| 16.75 | 0.008 | 0.010 | 0.010 | 0.011 | 0.008 | 0.007 |
| 17.25 | 0.014 | 0.017 | 0.016 | 0.014 | 0.009 | 0.007 |
| 17.75 | 0.020 | 0.021 | 0.018 | 0.016 | 0.011 | 0.007 |
| 18.25 | 0.023 | 0.017 | 0.020 | 0.016 | 0.014 | 0.008 |
| 18.75 | 0.016 | 0.012 | 0.020 | 0.015 | 0.018 | 0.013 |
| 19.25 | 0.015 | 0.013 | 0.019 | 0.016 | 0.024 | 0.025 |
| 19.75 | 0.019 | 0.019 | 0.026 | 0.024 | 0.037 | 0.041 |
| 20.25 | 0.024 | 0.031 | 0.042 | 0.039 | 0.056 | 0.058 |
| 20.75 | 0.051 | 0.053 | 0.056 | 0.052 | 0.069 | 0.069 |
| 21.25 | 0.072 | 0.073 | 0.063 | 0.069 | 0.062 | 0.055 |
| 21.75 | 0.092 | 0.060 | 0.055 | 0.054 | 0.035 | 0.023 |
| 22.25 | 0.025 | 0.013 | 0.016 | 0.015 | 0.011 | 0.010 |
| 22.75 | 0.004 | 0.004 | 0.005 | 0.006 | 0.005 | 0.005 |
| 23.25 | 0.002 | 0.003 | 0.003 | 0.004 | 0.004 | 0.003 |
| 23.75 | 0.002 | 0.003 | 0.003 | 0.003 | 0.002 | 0.002 |
| 24.25 | 0.002 | 0.002 | 0.002 | 0.002 | 0.002 | 0.002 |
| 24.75 | 0.001 | 0.001 | 0.001 | 0.001 | 0.001 | 0.001 |
| 25.25 | 0.000 | 0.000 | 0.000 | 0.000 | 0.001 | 0.001 |
| 25.75 | 0.000 | 0.000 | 0.000 | 0.000 | 0.000 | 0.001 |

The spectrum of Yb in 1/THz, smoothed by a Gaussian of σ = 0.30 THz, up to 28.2 THz and without the empty rows:

| THz | Harmonic | 300 K | 450 K | 575 K | 700 K | 850 K |
| --- | --- | --- | --- | --- | --- | --- |
| 0.25 | 0.028 | 0.030 | 0.022 | 0.028 | 0.046 | 0.041 |
| 0.75 | 0.060 | 0.090 | 0.075 | 0.082 | 0.118 | 0.115 |
| 1.25 | 0.113 | 0.127 | 0.133 | 0.157 | 0.167 | 0.180 |
| 1.75 | 0.178 | 0.196 | 0.182 | 0.208 | 0.184 | 0.195 |
| 2.25 | 0.184 | 0.199 | 0.191 | 0.192 | 0.169 | 0.178 |
| 2.75 | 0.187 | 0.163 | 0.162 | 0.158 | 0.161 | 0.153 |
| 3.25 | 0.169 | 0.151 | 0.158 | 0.153 | 0.158 | 0.158 |
| 3.75 | 0.200 | 0.203 | 0.211 | 0.203 | 0.186 | 0.193 |
| 4.25 | 0.223 | 0.227 | 0.236 | 0.229 | 0.196 | 0.199 |
| 4.75 | 0.189 | 0.184 | 0.188 | 0.163 | 0.154 | 0.144 |
| 5.25 | 0.111 | 0.098 | 0.103 | 0.085 | 0.099 | 0.088 |
| 5.75 | 0.045 | 0.051 | 0.055 | 0.055 | 0.062 | 0.056 |
| 6.25 | 0.037 | 0.040 | 0.042 | 0.043 | 0.041 | 0.044 |
| 6.75 | 0.037 | 0.036 | 0.034 | 0.032 | 0.031 | 0.034 |
| 7.25 | 0.032 | 0.028 | 0.027 | 0.026 | 0.025 | 0.026 |
| 7.75 | 0.027 | 0.021 | 0.021 | 0.019 | 0.022 | 0.021 |
| 8.25 | 0.015 | 0.015 | 0.017 | 0.018 | 0.019 | 0.019 |
| 8.75 | 0.014 | 0.015 | 0.017 | 0.021 | 0.020 | 0.020 |
| 9.25 | 0.030 | 0.024 | 0.023 | 0.025 | 0.023 | 0.023 |
| 9.75 | 0.033 | 0.027 | 0.027 | 0.024 | 0.025 | 0.024 |
| 10.25 | 0.027 | 0.022 | 0.020 | 0.019 | 0.021 | 0.019 |
| 10.75 | 0.019 | 0.014 | 0.013 | 0.012 | 0.015 | 0.013 |
| 11.25 | 0.006 | 0.007 | 0.008 | 0.008 | 0.009 | 0.009 |
| 11.75 | 0.001 | 0.003 | 0.005 | 0.005 | 0.006 | 0.006 |
| 12.25 | 0.001 | 0.003 | 0.003 | 0.004 | 0.005 | 0.005 |
| 12.75 | 0.002 | 0.002 | 0.003 | 0.003 | 0.004 | 0.004 |
| 13.25 | 0.001 | 0.002 | 0.002 | 0.003 | 0.003 | 0.003 |
| 13.75 | 0.001 | 0.002 | 0.002 | 0.002 | 0.003 | 0.003 |
| 14.25 | 0.001 | 0.001 | 0.002 | 0.002 | 0.002 | 0.003 |
| 14.75 | 0.001 | 0.001 | 0.001 | 0.001 | 0.002 | 0.002 |
| 15.25 | 0.001 | 0.001 | 0.001 | 0.001 | 0.002 | 0.002 |
| 15.75 | 0.001 | 0.001 | 0.001 | 0.001 | 0.001 | 0.001 |
| 16.25 | 0.001 | 0.001 | 0.001 | 0.001 | 0.001 | 0.001 |
| 16.75 | 0.001 | 0.001 | 0.001 | 0.001 | 0.001 | 0.001 |
| 17.25 | 0.001 | 0.001 | 0.001 | 0.001 | 0.001 | 0.001 |
| 17.75 | 0.001 | 0.001 | 0.001 | 0.001 | 0.001 | 0.001 |
| 18.25 | 0.001 | 0.001 | 0.001 | 0.001 | 0.001 | 0.001 |
| 18.75 | 0.001 | 0.001 | 0.002 | 0.001 | 0.001 | 0.001 |
| 19.25 | 0.001 | 0.001 | 0.001 | 0.001 | 0.001 | 0.001 |
| 19.75 | 0.001 | 0.001 | 0.001 | 0.001 | 0.001 | 0.001 |
| 20.25 | 0.001 | 0.001 | 0.001 | 0.001 | 0.001 | 0.001 |
| 20.75 | 0.000 | 0.000 | 0.000 | 0.000 | 0.001 | 0.001 |
| 21.25 | 0.000 | 0.000 | 0.000 | 0.000 | 0.001 | 0.001 |
| 21.75 | 0.000 | 0.000 | 0.000 | 0.000 | 0.000 | 0.001 |
| 22.25 | 0.000 | 0.000 | 0.000 | 0.000 | 0.000 | 0.001 |

The spectrum of Au in 1/THz, smoothed by a Gaussian of σ = 0.30 THz, up to 28.2 THz and without the empty rows:

| THz | Harmonic | 300 K | 450 K | 575 K | 700 K | 850 K |
| --- | --- | --- | --- | --- | --- | --- |
| 0.25 | 0.029 | 0.031 | 0.035 | 0.040 | 0.075 | 0.115 |
| 0.75 | 0.112 | 0.170 | 0.190 | 0.190 | 0.251 | 0.296 |
| 1.25 | 0.318 | 0.351 | 0.371 | 0.395 | 0.377 | 0.375 |
| 1.75 | 0.423 | 0.388 | 0.355 | 0.354 | 0.317 | 0.305 |
| 2.25 | 0.262 | 0.271 | 0.257 | 0.237 | 0.240 | 0.217 |
| 2.75 | 0.180 | 0.173 | 0.178 | 0.173 | 0.165 | 0.139 |
| 3.25 | 0.127 | 0.108 | 0.105 | 0.113 | 0.110 | 0.098 |
| 3.75 | 0.067 | 0.065 | 0.071 | 0.083 | 0.081 | 0.075 |
| 4.25 | 0.050 | 0.059 | 0.073 | 0.071 | 0.064 | 0.065 |
| 4.75 | 0.065 | 0.063 | 0.071 | 0.058 | 0.054 | 0.058 |
| 5.25 | 0.073 | 0.061 | 0.049 | 0.045 | 0.042 | 0.040 |
| 5.75 | 0.037 | 0.040 | 0.029 | 0.031 | 0.028 | 0.025 |
| 6.25 | 0.021 | 0.024 | 0.020 | 0.022 | 0.019 | 0.018 |
| 6.75 | 0.017 | 0.019 | 0.016 | 0.018 | 0.015 | 0.014 |
| 7.25 | 0.024 | 0.020 | 0.016 | 0.015 | 0.013 | 0.012 |
| 7.75 | 0.017 | 0.017 | 0.014 | 0.013 | 0.011 | 0.011 |
| 8.25 | 0.014 | 0.014 | 0.013 | 0.012 | 0.010 | 0.010 |
| 8.75 | 0.016 | 0.014 | 0.014 | 0.012 | 0.009 | 0.009 |
| 9.25 | 0.019 | 0.016 | 0.016 | 0.013 | 0.011 | 0.009 |
| 9.75 | 0.025 | 0.018 | 0.017 | 0.014 | 0.011 | 0.010 |
| 10.25 | 0.022 | 0.016 | 0.013 | 0.012 | 0.009 | 0.010 |
| 10.75 | 0.023 | 0.015 | 0.012 | 0.010 | 0.009 | 0.009 |
| 11.25 | 0.010 | 0.010 | 0.010 | 0.009 | 0.010 | 0.008 |
| 11.75 | 0.005 | 0.005 | 0.008 | 0.008 | 0.010 | 0.006 |
| 12.25 | 0.001 | 0.003 | 0.006 | 0.007 | 0.008 | 0.005 |
| 12.75 | 0.000 | 0.002 | 0.004 | 0.006 | 0.006 | 0.005 |
| 13.25 | 0.001 | 0.002 | 0.004 | 0.004 | 0.005 | 0.005 |
| 13.75 | 0.002 | 0.002 | 0.004 | 0.004 | 0.004 | 0.004 |
| 14.25 | 0.001 | 0.002 | 0.004 | 0.004 | 0.003 | 0.004 |
| 14.75 | 0.003 | 0.003 | 0.003 | 0.003 | 0.003 | 0.003 |
| 15.25 | 0.005 | 0.002 | 0.003 | 0.003 | 0.003 | 0.002 |
| 15.75 | 0.002 | 0.001 | 0.002 | 0.002 | 0.002 | 0.002 |
| 16.25 | 0.001 | 0.001 | 0.002 | 0.002 | 0.002 | 0.002 |
| 16.75 | 0.001 | 0.001 | 0.001 | 0.002 | 0.002 | 0.002 |
| 17.25 | 0.001 | 0.001 | 0.001 | 0.002 | 0.002 | 0.001 |
| 17.75 | 0.001 | 0.001 | 0.001 | 0.001 | 0.001 | 0.001 |
| 18.25 | 0.001 | 0.001 | 0.002 | 0.001 | 0.001 | 0.001 |
| 18.75 | 0.002 | 0.002 | 0.002 | 0.001 | 0.001 | 0.001 |
| 19.25 | 0.003 | 0.002 | 0.002 | 0.001 | 0.001 | 0.001 |
| 19.75 | 0.001 | 0.001 | 0.001 | 0.001 | 0.001 | 0.001 |
| 20.25 | 0.000 | 0.000 | 0.001 | 0.001 | 0.001 | 0.001 |

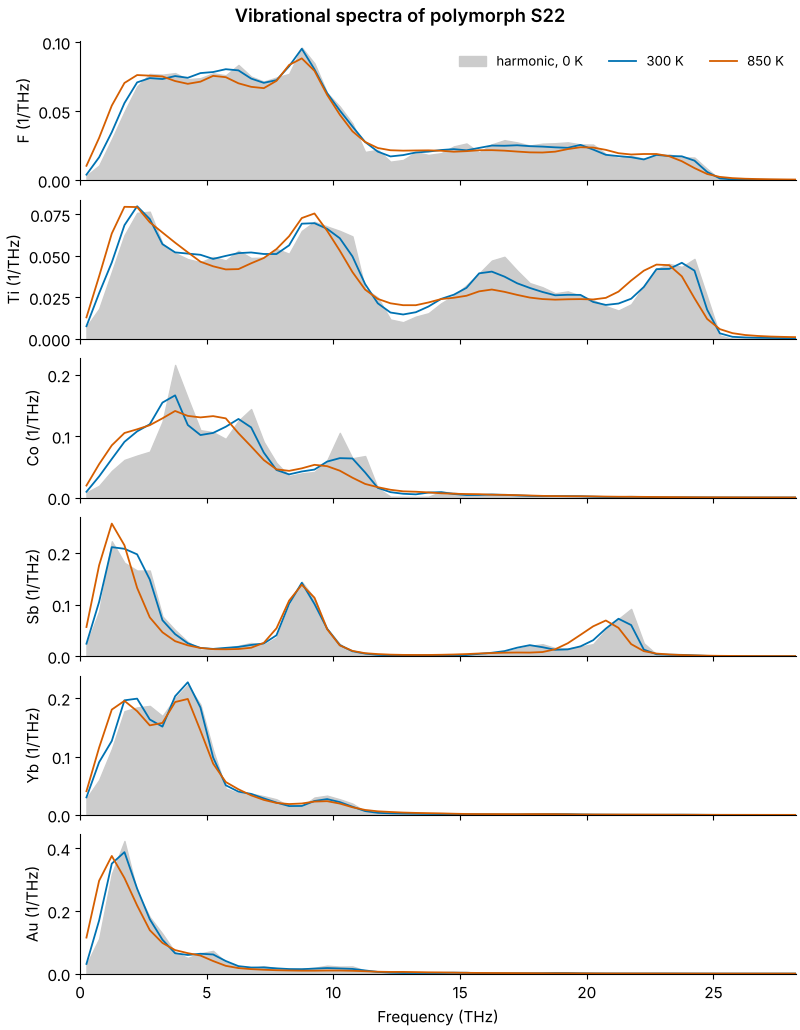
Each element's vibrational spectrum in polymorph S22, from its velocities at 300 and 850 K, over the harmonic spectrum of the same box at 0 K (grey). Each curve has an area of 1.

Each element's mean frequency is the first moment of its spectrum before smoothing, from 0.2 THz to a quarter above the highest harmonic mode. Broad tails count in it, so it can rise while the peaks fall. The table has it in THz, with the error from the scatter between parts of the run, and its change from the harmonic one.

| Element | Harmonic | 300 K | 450 K | 575 K | 700 K | 850 K |
| --- | --- | --- | --- | --- | --- | --- |
| F | 9.47 | 9.31 ± 0.09 (−1.6%) | 9.40 ± 0.04 (−0.7%) | 9.33 ± 0.02 (−1.4%) | 9.27 ± 0.06 (−2.1%) | 9.09 ± 0.07 (−4.1%) |
| Ti | 11.20 | 10.97 ± 0.12 (−2.0%) | 11.10 ± 0.06 (−0.9%) | 11.02 ± 0.04 (−1.6%) | 10.99 ± 0.13 (−1.9%) | 10.72 ± 0.10 (−4.3%) |
| Co | 6.12 | 5.80 ± 0.08 (−5.2%) | 5.87 ± 0.09 (−4.2%) | 5.63 ± 0.13 (−8.0%) | 5.67 ± 0.08 (−7.4%) | 5.57 ± 0.05 (−9.0%) |
| Sb | 7.60 | 7.28 ± 0.17 (−4.2%) | 7.55 ± 0.23 (−0.6%) | 7.35 ± 0.14 (−3.3%) | 7.42 ± 0.28 (−2.4%) | 7.18 ± 0.34 (−5.5%) |
| Yb | 4.04 | 3.94 ± 0.06 (−2.6%) | 4.03 ± 0.07 (−0.3%) | 3.93 ± 0.04 (−2.8%) | 3.93 ± 0.07 (−2.7%) | 3.89 ± 0.13 (−3.7%) |
| Au | 3.21 | 3.07 ± 0.09 (−4.3%) | 3.07 ± 0.05 (−4.2%) | 3.02 ± 0.07 (−5.7%) | 2.88 ± 0.07 (−10.1%) | 2.72 ± 0.05 (−15.2%) |

In the heating the potential warned, for 1% of the configurations, that its answers are less reliable.

In the runs beside the melt the potential warned, for 4% of the configurations, that its answers are less reliable.

In the runs at fixed temperatures the potential warned, for 2% of the configurations, that its answers are less reliable.

## The melt of YbTi6CoSbAuF36

Classical molecular dynamics of the melt in a learned interatomic potential, with diffusion from mean squared displacements and viscosity from the Green–Kubo relation. A melt has no memory of a polymorph, so this holds for the composition. The box holds 368 atoms for 82 ps, so the melt cannot part into two liquids or lose a gas as a real one might, and diffusion in so small a box is somewhat too slow. The nuclei are classical, and the potential has no explicit electrons.

A box of 368 atoms was melted at 1440 K and drawn out into a cube. Copies were run at 1.05, 1.2 and 1.35 times 920 K, from which a slab of polymorph S22 showed signs of melting beside its melt in the runs on the crystal. The melting point may lie well below that. Each settled for 12 ps and was measured for 20 ps at zero pressure, and then ran for 50 ps at its mean volume with a weak thermostat. The time step was 2 fs.

A run is left out if it swelled to over 2.5 times the volume of the crystal at rest, as when something boils off, or if its volume drifted steadily by over 6% from the first three tenths of the measured stretch to the last three. So is any run hotter than one that swelled.

| T (K) | Volume over the crystal's | Drift (%) | Kept |
| --- | --- | --- | --- |
| 970 | 1.49 ± 0.03 | 4.4 | yes |
| 1100 | 1.68 ± 0.06 | 9.2 | no |
| 1240 | 2.13 ± 0.23 | 31.4 | no |

At 970 K the volume still changed by over 3%, so the values there are rough.

### Density and heat capacity

The enthalpy is measured from the crystal at rest, whose volume is 13.81 Å³ per atom. Errors are from five blocks, and are doubled, since a melt's blocks are correlated. The density is 1.66054 × 33.084/V, where 33.084 is the mean atomic mass.

| T set (K) | T found (K) | Enthalpy (meV/atom) | V (Å³/atom) | Density (g/cm³) |
| --- | --- | --- | --- | --- |
| 970 | 961 | 318.0 ± 2.6 | 20.51 ± 0.37 | 2.678 ± 0.048 |

A melt that is still settling, or boiling, shows a drift. These are successive tenths of each measured stretch, as the enthalpy and V.

| Tenth | 970 K |
| --- | --- |
| 1 | 313.1, 19.93 |
| 2 | 317.2, 19.70 |
| 3 | 315.5, 20.23 |
| 4 | 315.6, 20.69 |
| 5 | 330.9, 20.72 |
| 6 | 313.7, 20.63 |
| 7 | 315.6, 20.71 |
| 8 | 319.9, 20.99 |
| 9 | 320.0, 20.67 |
| 10 | 318.9, 20.84 |

### Structure

g(r) is the density of one element's atoms at a distance r from another's, over their mean density. It was gathered in steps of 0.05 Å, and is printed in steps of 0.1 Å from the first that isn't empty.

At 970 K:

| r (Å) | F–F | F–Ti | F–Co | F–Sb | F–Yb | F–Au | Ti–Ti | Ti–Co | Ti–Sb | Ti–Yb | Ti–Au | Co–Co | Co–Sb | Co–Yb | Co–Au | Sb–Sb | Sb–Yb | Sb–Au | Yb–Yb | Yb–Au | Au–Au |
| --- | --- | --- | --- | --- | --- | --- | --- | --- | --- | --- | --- | --- | --- | --- | --- | --- | --- | --- | --- | --- | --- |
| 1.55 | 0 | 0.02 | 0 | 0 | 0 | 0 | 0 | 0 | 0 | 0 | 0 | 0 | 0 | 0 | 0 | 0 | 0 | 0 | 0 | 0 | 0 |
| 1.65 | 0 | 3.45 | 0.01 | 0.02 | 0 | 0 | 0 | 0 | 0 | 0 | 0 | 0 | 0 | 0 | 0 | 0 | 0 | 0 | 0 | 0 | 0 |
| 1.75 | 0 | 12.20 | 0.61 | 3.10 | 0 | 0.21 | 0 | 0 | 0 | 0 | 0 | 0 | 0 | 0 | 0 | 0 | 0 | 0 | 0 | 0 | 0 |
| 1.85 | 0 | 7.27 | 4.49 | 17.24 | 0.04 | 2.03 | 0 | 0 | 0 | 0 | 0 | 0 | 0 | 0 | 0 | 0 | 0 | 0 | 0 | 0 | 0 |
| 1.95 | 0 | 4.34 | 7.15 | 10.84 | 1.15 | 4.55 | 0 | 0 | 0 | 0 | 0 | 0 | 0 | 0 | 0 | 0 | 0 | 0 | 0 | 0 | 0 |
| 2.05 | 0.01 | 2.37 | 6.02 | 2.81 | 5.33 | 3.93 | 0 | 0 | 0 | 0 | 0 | 0 | 0 | 0 | 0 | 0 | 0 | 0 | 0 | 0 | 0 |
| 2.15 | 0.06 | 1.23 | 3.39 | 0.53 | 8.40 | 2.37 | 0 | 0 | 0 | 0 | 0 | 0 | 0 | 0 | 0 | 0 | 0 | 0 | 0 | 0 | 0 |
| 2.25 | 0.33 | 0.55 | 1.76 | 0.16 | 6.59 | 1.24 | 0 | 0 | 0 | 0 | 0 | 0 | 0 | 0 | 0 | 0 | 0 | 0 | 0 | 0 | 0 |
| 2.35 | 0.91 | 0.29 | 1.09 | 0.01 | 3.66 | 0.80 | 0 | 0 | 0 | 0 | 0 | 0 | 0 | 0 | 0 | 0 | 0 | 0 | 0 | 0 | 0 |
| 2.45 | 1.73 | 0.19 | 0.53 | 0.01 | 1.89 | 0.53 | 0 | 0 | 0 | 0 | 0 | 0 | 0 | 0 | 0 | 0 | 0 | 0 | 0 | 0 | 2.23 |
| 2.55 | 2.44 | 0.16 | 0.52 | 0 | 0.92 | 0.48 | 0 | 0 | 0 | 0 | 0 | 0 | 0 | 0 | 0 | 0 | 0 | 0 | 0 | 0 | 4.14 |
| 2.65 | 2.74 | 0.12 | 0.41 | 0 | 0.58 | 0.51 | 0 | 0 | 0 | 0 | 0 | 0 | 0 | 0 | 0 | 0 | 0 | 0 | 0 | 0 | 5.37 |
| 2.75 | 2.59 | 0.11 | 0.32 | 0.01 | 0.35 | 0.53 | 0 | 0.02 | 0 | 0 | 0 | 0 | 0 | 0 | 0 | 0 | 0 | 0 | 0 | 0 | 2.59 |
| 2.85 | 2.18 | 0.13 | 0.36 | 0.01 | 0.31 | 0.69 | 0.03 | 0.15 | 0 | 0 | 0.03 | 0.18 | 0.18 | 0 | 0.28 | 0 | 0 | 0 | 0 | 0 | 2.03 |
| 2.95 | 1.69 | 0.14 | 0.41 | 0.02 | 0.22 | 0.69 | 0.03 | 0.50 | 0 | 0.03 | 0.03 | 0.68 | 0.43 | 0 | 0.95 | 0 | 0 | 0 | 0 | 0 | 1.54 |
| 3.05 | 1.29 | 0.17 | 0.40 | 0.03 | 0.25 | 0.72 | 0.16 | 1.06 | 0 | 0.07 | 0.05 | 0.96 | 1.21 | 0.08 | 2.16 | 0 | 0.08 | 0.08 | 0 | 0.08 | 1.30 |
| 3.15 | 1.04 | 0.23 | 0.53 | 0.07 | 0.28 | 0.74 | 0.43 | 1.41 | 0 | 0.51 | 0.13 | 1.51 | 1.82 | 0.38 | 2.13 | 0 | 0 | 0.07 | 0 | 0 | 0.76 |
| 3.25 | 0.85 | 0.33 | 0.60 | 0.15 | 0.35 | 0.86 | 0.50 | 1.46 | 0 | 0.98 | 0.39 | 2.84 | 2.07 | 0.71 | 1.78 | 0 | 0.14 | 0.28 | 0 | 0.35 | 0.86 |
| 3.35 | 0.79 | 0.42 | 0.65 | 0.27 | 0.42 | 0.96 | 0.48 | 1.71 | 0.01 | 2.05 | 0.54 | 2.81 | 2.20 | 1.67 | 2.00 | 0 | 0.20 | 1.00 | 0.53 | 1.19 | 0.41 |
| 3.45 | 0.72 | 0.54 | 0.77 | 0.43 | 0.48 | 0.85 | 0.39 | 2.24 | 0.05 | 2.09 | 0.67 | 4.41 | 2.09 | 1.76 | 1.01 | 0 | 1.13 | 2.07 | 1.01 | 1.71 | 0.63 |
| 3.55 | 0.79 | 0.68 | 0.97 | 0.48 | 0.62 | 1.00 | 0.56 | 2.98 | 0.09 | 1.86 | 1.20 | 4.40 | 1.97 | 1.72 | 1.73 | 0 | 1.55 | 3.04 | 1.67 | 2.38 | 0.59 |
| 3.65 | 0.87 | 0.80 | 1.01 | 0.70 | 0.71 | 1.01 | 0.96 | 4.08 | 0.26 | 1.81 | 1.50 | 4.62 | 2.87 | 2.08 | 1.51 | 0 | 1.42 | 3.49 | 2.13 | 3.43 | 0.68 |
| 3.75 | 0.94 | 0.91 | 1.15 | 0.78 | 0.99 | 0.95 | 1.59 | 4.75 | 0.60 | 2.43 | 1.68 | 2.24 | 3.74 | 3.58 | 1.76 | 0 | 2.19 | 3.63 | 2.88 | 4.11 | 0.42 |
| 3.85 | 0.87 | 1.01 | 1.17 | 0.92 | 1.11 | 0.99 | 1.76 | 4.02 | 0.69 | 3.74 | 2.11 | 2.74 | 3.75 | 2.74 | 1.52 | 0 | 2.23 | 3.85 | 2.43 | 6.18 | 0.70 |
| 3.95 | 0.81 | 1.10 | 1.18 | 1.05 | 1.19 | 1.05 | 1.48 | 2.34 | 0.95 | 4.76 | 1.81 | 1.16 | 2.51 | 2.46 | 1.16 | 0 | 4.33 | 2.93 | 4.23 | 7.17 | 0.58 |
| 4.05 | 0.76 | 1.18 | 1.28 | 1.09 | 1.35 | 1.10 | 1.01 | 1.21 | 0.82 | 4.53 | 1.51 | 0.46 | 1.61 | 1.75 | 1.06 | 0 | 4.40 | 3.12 | 5.22 | 6.32 | 0.37 |
| 4.15 | 0.78 | 1.22 | 1.46 | 1.19 | 1.33 | 1.21 | 0.77 | 0.90 | 0.68 | 3.00 | 1.49 | 0.26 | 0.61 | 1.01 | 0.52 | 0 | 5.45 | 2.22 | 4.10 | 6.20 | 0.52 |
| 4.25 | 0.79 | 1.25 | 1.51 | 1.32 | 1.48 | 1.24 | 0.62 | 0.68 | 0.59 | 1.47 | 1.20 | 0.16 | 0.67 | 0.79 | 0.38 | 0 | 3.17 | 2.29 | 2.50 | 2.53 | 0.92 |
| 4.35 | 0.80 | 1.31 | 1.51 | 1.26 | 1.50 | 1.32 | 0.63 | 0.53 | 0.50 | 0.85 | 1.07 | 0.08 | 0.48 | 0.80 | 0.47 | 0 | 1.55 | 1.51 | 2.07 | 1.75 | 0.80 |
| 4.45 | 0.83 | 1.27 | 1.59 | 1.30 | 1.68 | 1.32 | 0.63 | 0.56 | 0.67 | 0.48 | 1.11 | 0 | 0.68 | 0.45 | 0.38 | 0 | 0.99 | 1.63 | 1.14 | 0.99 | 0.53 |
| 4.55 | 0.88 | 1.24 | 1.57 | 1.22 | 1.69 | 1.28 | 0.71 | 0.62 | 0.64 | 0.43 | 1.02 | 0 | 0.44 | 0.40 | 0.47 | 0.29 | 0.87 | 1.63 | 0.73 | 0.44 | 0.66 |
| 4.65 | 0.93 | 1.18 | 1.44 | 1.07 | 1.66 | 1.30 | 0.85 | 0.53 | 0.97 | 0.29 | 1.19 | 0.21 | 0.45 | 0.28 | 0.49 | 0.49 | 0.45 | 1.77 | 0.28 | 0.45 | 0.35 |
| 4.75 | 0.98 | 1.08 | 1.28 | 1.10 | 1.59 | 1.32 | 0.93 | 0.66 | 1.13 | 0.34 | 1.13 | 0.20 | 0.33 | 0.87 | 0.50 | 0.47 | 0.70 | 1.70 | 0.20 | 0.33 | 0.60 |
| 4.85 | 1.04 | 1.02 | 1.21 | 1.01 | 1.49 | 1.11 | 1.11 | 0.66 | 1.12 | 0.37 | 1.15 | 0.19 | 0.54 | 0.83 | 0.70 | 0.64 | 0.58 | 1.50 | 0.32 | 0.38 | 0.51 |
| 4.95 | 1.09 | 0.97 | 1.07 | 0.93 | 1.32 | 1.10 | 1.10 | 0.73 | 1.30 | 0.42 | 1.05 | 0.18 | 0.77 | 0.55 | 0.79 | 0.73 | 0.67 | 1.44 | 0.37 | 0.61 | 0.25 |
| 5.05 | 1.13 | 0.89 | 0.96 | 0.90 | 1.11 | 1.07 | 1.20 | 0.70 | 1.35 | 0.41 | 1.00 | 0.24 | 0.62 | 0.59 | 0.68 | 0.76 | 0.77 | 1.77 | 0.77 | 0.56 | 0.47 |
| 5.15 | 1.14 | 0.89 | 0.91 | 0.90 | 0.97 | 1.06 | 1.23 | 0.86 | 1.53 | 0.55 | 1.11 | 0.23 | 0.76 | 0.88 | 0.90 | 1.58 | 0.68 | 1.27 | 0.68 | 0.45 | 0.68 |
| 5.25 | 1.14 | 0.90 | 0.89 | 0.90 | 0.88 | 1.04 | 1.35 | 0.88 | 1.51 | 0.62 | 0.96 | 0.17 | 0.90 | 1.01 | 0.87 | 1.20 | 0.60 | 1.66 | 0.98 | 1.06 | 0.65 |
| 5.35 | 1.13 | 0.90 | 0.91 | 0.85 | 0.85 | 1.05 | 1.34 | 1.03 | 1.55 | 0.70 | 1.05 | 0.63 | 0.81 | 0.87 | 0.84 | 1.10 | 0.71 | 1.55 | 0.53 | 0.76 | 0.47 |
| 5.45 | 1.12 | 0.94 | 0.89 | 0.96 | 0.81 | 1.11 | 1.28 | 1.02 | 1.63 | 0.70 | 1.15 | 0.56 | 0.88 | 0.96 | 0.66 | 1.52 | 1.01 | 1.37 | 0.71 | 0.83 | 0.45 |
| 5.55 | 1.07 | 0.98 | 0.96 | 0.94 | 0.85 | 1.09 | 1.29 | 0.88 | 1.47 | 0.81 | 1.15 | 0.44 | 0.59 | 1.32 | 0.71 | 1.41 | 0.75 | 1.12 | 1.07 | 0.93 | 0.83 |
| 5.65 | 1.06 | 0.99 | 0.97 | 0.94 | 0.95 | 1.05 | 1.25 | 1.00 | 1.39 | 0.90 | 1.02 | 0.47 | 0.66 | 0.90 | 0.87 | 1.27 | 0.92 | 1.25 | 0.90 | 1.18 | 0.52 |
| 5.75 | 1.04 | 1.00 | 0.88 | 1.01 | 1.00 | 1.11 | 1.20 | 0.93 | 1.51 | 0.81 | 1.11 | 0.95 | 0.98 | 1.00 | 0.59 | 1.45 | 1.23 | 1.23 | 1.18 | 1.07 | 0.50 |
| 5.85 | 1.01 | 1.01 | 0.84 | 1.04 | 0.96 | 1.00 | 1.26 | 1.04 | 1.41 | 0.87 | 1.05 | 0.70 | 0.92 | 1.30 | 1.07 | 1.27 | 1.10 | 1.23 | 1.05 | 0.92 | 0.61 |
| 5.95 | 1.01 | 1.00 | 0.85 | 1.07 | 0.93 | 1.04 | 1.18 | 0.96 | 1.30 | 0.79 | 1.01 | 0.68 | 0.98 | 1.25 | 0.53 | 1.02 | 1.21 | 1.08 | 0.76 | 1.27 | 0.59 |

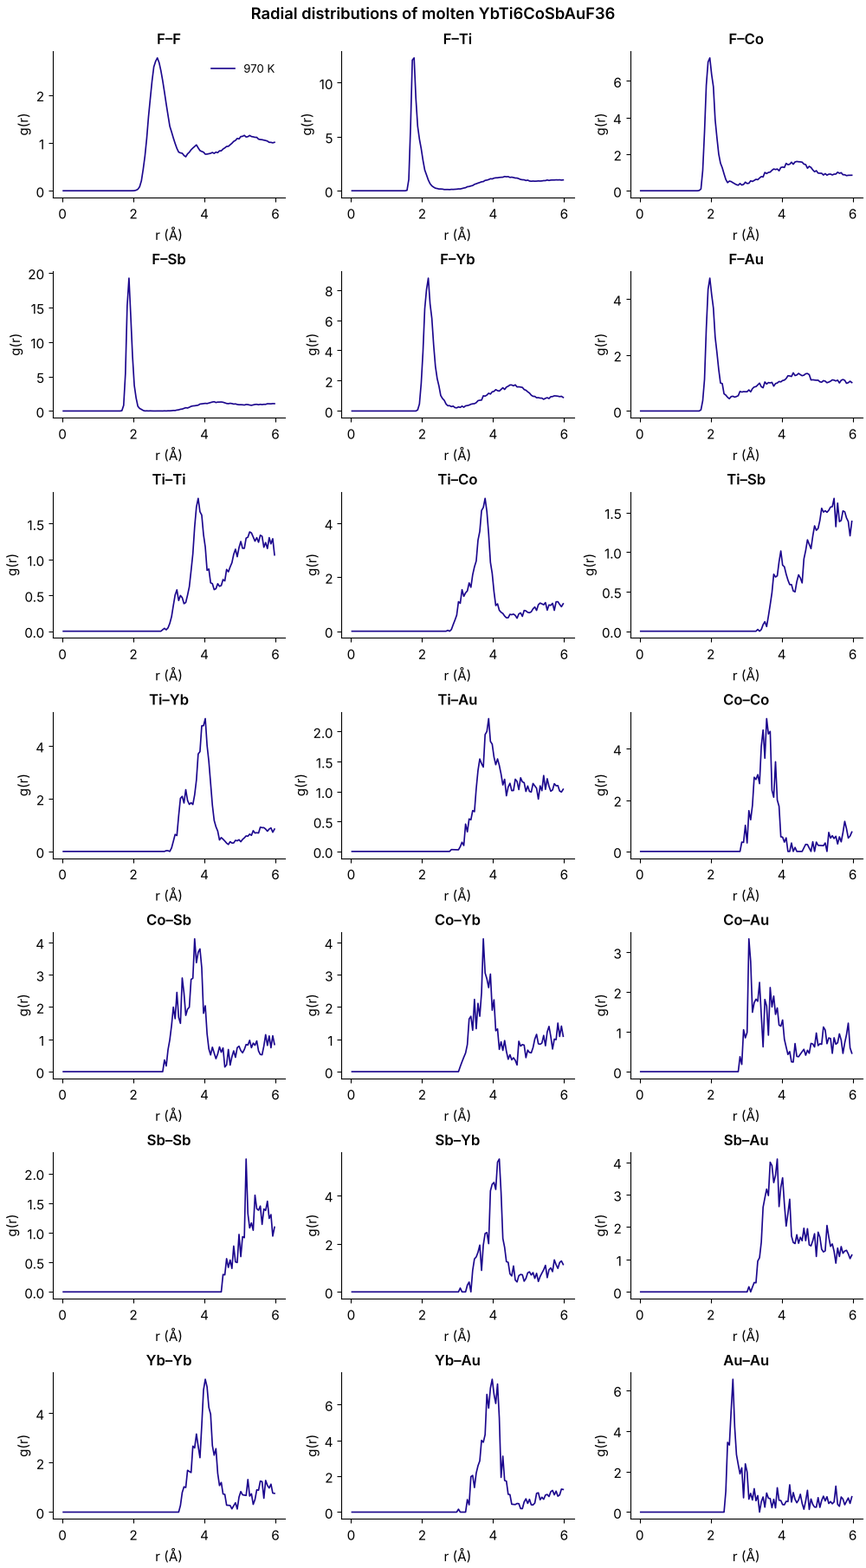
The radial distribution of each pair of elements in molten YbTi6CoSbAuF36, at 970 K.

The number of neighbours is the integral of 4πr²ρ g(r) out to the minimum after the first peak, on the finer steps. A peak under 0.8 doesn't count, and a pair is left out unless g(r), smoothed, then falls to under 1 and under 0.6 of the peak within the range gathered.

| T (K) | Pair | Peak (Å) | Height | Minimum (Å) | Of the second round the first | Of the first round the second |
| --- | --- | --- | --- | --- | --- | --- |
| 970 | F–F | 2.68 | 2.8 | 3.50 | 7.34 | 7.34 |
| 970 | F–Ti | 1.78 | 12.3 | 2.75 | 0.89 | 5.35 |
| 970 | F–Co | 1.98 | 7.3 | 2.80 | 0.15 | 5.38 |
| 970 | F–Sb | 1.88 | 19.2 | 2.65 | 0.17 | 5.99 |
| 970 | F–Yb | 2.18 | 8.8 | 3.00 | 0.20 | 7.09 |
| 970 | F–Au | 1.98 | 4.7 | 2.55 | 0.09 | 3.24 |
| 970 | Ti–Ti | 3.83 | 1.9 | 4.35 | 1.28 | 1.28 |
| 970 | Ti–Co | 3.78 | 4.9 | 4.40 | 0.54 | 3.22 |
| 970 | Ti–Yb | 4.03 | 5.0 | 4.70 | 0.62 | 3.75 |
| 970 | Co–Co | 3.58 | 5.2 | 4.55 | 0.49 | 0.49 |
| 970 | Co–Sb | 3.73 | 4.1 | 4.65 | 0.53 | 0.53 |
| 970 | Co–Yb | 3.73 | 4.1 | 4.60 | 0.43 | 0.43 |
| 970 | Sb–Yb | 4.17 | 5.5 | 4.70 | 0.65 | 0.65 |
| 970 | Yb–Yb | 4.03 | 5.4 | 4.80 | 0.66 | 0.66 |
| 970 | Yb–Au | 3.98 | 7.4 | 4.80 | 0.95 | 0.95 |
| 970 | Au–Au | 2.62 | 6.5 | 3.40 | 0.21 | 0.21 |

### Diffusion

The mean squared displacement of F, in Å²:

| Time (ps) | 970 K |
| --- | --- |
| 0.1 | 0.40 |
| 0.2 | 0.88 |
| 0.3 | 1.35 |
| 0.4 | 1.81 |
| 0.7 | 3.02 |
| 1.2 | 4.64 |
| 1.9 | 6.50 |
| 3.1 | 9.29 |
| 5.0 | 13.50 |
| 7.5 | 18.46 |
| 10.0 | 23.14 |
| 12.5 | 27.81 |
| 15.0 | 32.16 |
| 17.5 | 36.00 |
| 20.0 | 40.12 |

The mean squared displacement of Ti, in Å²:

| Time (ps) | 970 K |
| --- | --- |
| 0.1 | 0.16 |
| 0.2 | 0.43 |
| 0.3 | 0.72 |
| 0.4 | 1.03 |
| 0.7 | 1.92 |
| 1.2 | 3.23 |
| 1.9 | 4.78 |
| 3.1 | 7.26 |
| 5.0 | 11.15 |
| 7.5 | 15.82 |
| 10.0 | 20.53 |
| 12.5 | 24.94 |
| 15.0 | 29.52 |
| 17.5 | 33.37 |
| 20.0 | 37.31 |

The mean squared displacement of Co, in Å²:

| Time (ps) | 970 K |
| --- | --- |
| 0.1 | 0.19 |
| 0.2 | 0.39 |
| 0.3 | 0.57 |
| 0.4 | 0.74 |
| 0.7 | 1.17 |
| 1.2 | 1.80 |
| 1.9 | 2.56 |
| 3.1 | 3.62 |
| 5.0 | 5.34 |
| 7.5 | 6.93 |
| 10.0 | 8.31 |
| 12.5 | 10.14 |
| 15.0 | 11.63 |
| 17.5 | 13.66 |
| 20.0 | 15.58 |

The mean squared displacement of Sb, in Å²:

| Time (ps) | 970 K |
| --- | --- |
| 0.1 | 0.09 |
| 0.2 | 0.28 |
| 0.3 | 0.50 |
| 0.4 | 0.72 |
| 0.7 | 1.34 |
| 1.2 | 2.22 |
| 1.9 | 3.23 |
| 3.1 | 4.97 |
| 5.0 | 8.02 |
| 7.5 | 11.85 |
| 10.0 | 15.08 |
| 12.5 | 18.79 |
| 15.0 | 21.29 |
| 17.5 | 23.55 |
| 20.0 | 24.96 |

The mean squared displacement of Yb, in Å²:

| Time (ps) | 970 K |
| --- | --- |
| 0.1 | 0.09 |
| 0.2 | 0.20 |
| 0.3 | 0.31 |
| 0.4 | 0.41 |
| 0.7 | 0.69 |
| 1.2 | 1.06 |
| 1.9 | 1.48 |
| 3.1 | 2.10 |
| 5.0 | 3.28 |
| 7.5 | 4.63 |
| 10.0 | 6.02 |
| 12.5 | 7.26 |
| 15.0 | 9.27 |
| 17.5 | 10.62 |
| 20.0 | 12.19 |

The mean squared displacement of Au, in Å²:

| Time (ps) | 970 K |
| --- | --- |
| 0.1 | 0.10 |
| 0.2 | 0.29 |
| 0.3 | 0.51 |
| 0.4 | 0.72 |
| 0.7 | 1.27 |
| 1.2 | 2.06 |
| 1.9 | 3.01 |
| 3.1 | 4.65 |
| 5.0 | 7.10 |
| 7.5 | 10.49 |
| 10.0 | 12.75 |
| 12.5 | 14.61 |
| 15.0 | 17.85 |
| 17.5 | 20.08 |
| 20.0 | 22.35 |

D is a sixth of the slope between a tenth and four tenths of the run, with an error from resampling the atoms. The table has it in 10⁻⁵ cm²/s, which is a tenth of an Å²/ps.

| Element | 970 K |
| --- | --- |
| F | 2.95 ± 0.14 |
| Ti | 2.92 ± 0.36 |
| Co | 1.13 ± 0.28 |
| Sb | 1.91 ± 0.49 |
| Yb | 1.00 ± 0.28 |
| Au | 1.67 ± 0.52 |

### Ionic conductivity

If the ions moved independently with their nominal charges, σ would be Σ N q² D / (V kT), which is 16.02 S/cm when q is in e, D in Å²/ps, V in Å³ and kT in eV. At 970 K that is 16.02 × (288 × 1² × 0.2952 + 48 × 4² × 0.2919 + 8 × 3² × 0.1132 + 8 × 3² × 0.1915 + 8 × 3² × 0.0999 + 8 × 3² × 0.1667)/(7548 × 0.0836) = 8.89 S/cm. Ions that are bound in a complex move together and carry less. So the second value uses the growth of the squared total dipole, Σ q r, between 1 and 3 ps, in the place of 6 t Σ N q² D. Its error is from five blocks.

| T (K) | Independent (S/cm) | Dipole's growth over 6 t V (e²/Å ps) | Together (S/cm) |
| --- | --- | --- | --- |
| 970 | 8.89 ± 0.72 | 6.47e-3 ± 1.17e-3 | 1.24 ± 0.22 |

### Viscosity

The viscosity is V/kT times the integral of a shear stress's correlation with itself. Five independent shear stresses were followed, each in two halves of the run, and the error is the standard error of those ten. The table has the integral in mPa s against its upper limit.

| Limit (ps) | 970 K |
| --- | --- |
| 0.2 | 0.71 ± 0.04 |
| 0.4 | 0.91 ± 0.05 |
| 0.6 | 1.03 ± 0.08 |
| 0.8 | 1.19 ± 0.12 |
| 1.0 | 1.26 ± 0.14 |
| 1.2 | 1.38 ± 0.17 |
| 1.4 | 1.52 ± 0.18 |
| 1.6 | 1.59 ± 0.20 |
| 1.8 | 1.62 ± 0.23 |
| 2.0 | 1.71 ± 0.26 |
| 2.2 | 1.82 ± 0.29 |
| 2.4 | 1.86 ± 0.31 |
| 2.6 | 1.89 ± 0.35 |
| 2.8 | 1.96 ± 0.38 |
| 3.0 | 2.07 ± 0.41 |
| 3.2 | 2.11 ± 0.44 |
| 3.4 | 2.20 ± 0.47 |
| 3.6 | 2.29 ± 0.48 |
| 3.8 | 2.31 ± 0.49 |
| 4.0 | 2.35 ± 0.51 |

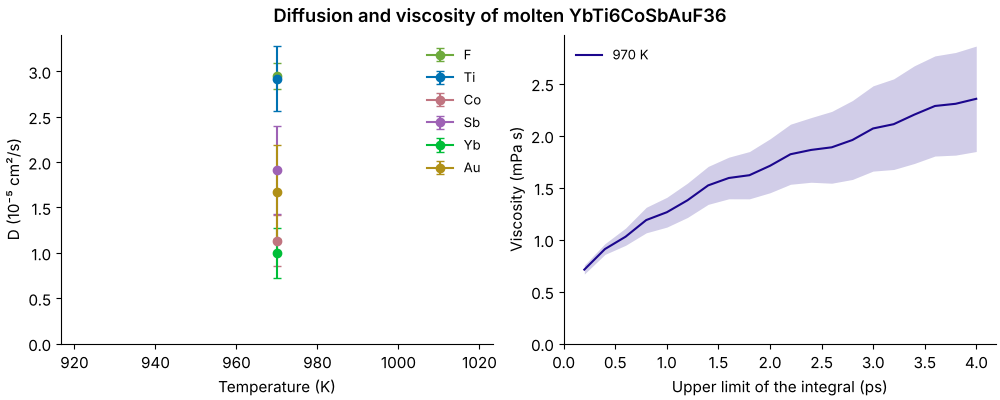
Each element's diffusion coefficient in molten YbTi6CoSbAuF36 at the one temperature that was kept (left), and the Green–Kubo integral of its shear stress with its standard error (right). Its noise grows with the limit, so a viscosity is read from the first stretch that rises by under 15%, if there is one, and leaves out any later drift.

Noise grows with the limit, so the value taken is the mean over the first stretch, from 0.6, 1, 1.4 or 2 ps to twice that, in which the integral rises by under 15%. Half that stretch's change is added to its error in quadrature. Failing such a stretch the last is used, and gives only a lower limit if the rise is larger than the error. At 970 K it is over 2.05 ± 0.51 mPa s, from 2 to 4 ps.

In the runs of the melt the potential warned, for 7% of the configurations, that its answers are less reliable.

